# Simulated properties of VBSO3, polymorph S2 (part 1 of 2)

The nominal charges in VBSO3 are V +5, B +3, S -2 and O -2. A structure search gave the polymorphs and their orderings their names. “The learned potential” is the interatomic potential of that search. PET-MAD and PET-OMat are open learned potentials, and are named wherever they're used. Our DFT code, like VASP, is a plane-wave DFT code. These logs supplement a report on the compound, whose other calculations supply the inputs that aren't derived here.

S2, an ordered state, as relaxed in r²SCAN+rVV10 with no U, in fractional coordinates:
P-1; a 5.980, b 6.351, c 8.405, α 90.7, β 101.4, γ 109.5
V 2i 0.314 0.233 0.182
V 2i 0.492 0.184 0.859
B 2i 0.980 0.753 0.148
B 2i 0.142 0.684 0.818
S 2i 0.543 0.272 0.462
S 2i 0.703 0.916 0.426
O 2i 0.782 0.110 0.826
O 2i 0.384 0.820 0.886
O 2i 0.587 0.465 0.837
O 2i 0.921 0.542 0.197
O 2i 0.798 0.824 0.067
O 2i 0.025 0.221 0.233
V has 5 or 6 S/O at 1.71–2.45 Å (uncounted ones from 2.21); B has 3 O at 1.34–1.41 Å; S–S contacts of 1.97 Å.
By those neighbours, the V polyhedra share corners and edges with one another and form chains; the B polyhedra share corners with one another and form isolated groups. All the bonds between cations and anions together form sheets.

A calculation below may use another cell or other axes, or relax the structure again.

## The Hubbard U of VBSO3, polymorph S2

Semilocal functionals spread the electrons of a partly filled d or f shell too far, because each electron partly repels itself. DFT+U adds a penalty on fractional occupations of that shell, and its strength U has to come from somewhere. Here it is calculated in two ways, in VASP 6.6.1 with r²SCAN.

The structure is polymorph S2. These are its lattice vectors in Å, and its atoms with their fractional coordinates:

```
   5.9795    0.0101    0.0225
  -2.1337    5.9819   -0.0365
  -1.6878   -0.6687    8.2071
1 B 0.9803 0.7530 0.1479
2 B 0.1420 0.6840 0.8184
3 B 0.0197 0.2470 0.8521
4 B 0.8580 0.3160 0.1816
5 O 0.7819 0.1095 0.8258
6 O 0.3843 0.8196 0.8859
7 O 0.2181 0.8905 0.1742
8 O 0.5874 0.4654 0.8370
9 O 0.6157 0.1804 0.1141
10 O 0.9206 0.5423 0.1973
11 O 0.7982 0.8236 0.0668
12 O 0.0254 0.2208 0.2327
13 O 0.2018 0.1764 0.9332
14 O 0.4126 0.5346 0.1630
15 O 0.9746 0.7792 0.7673
16 O 0.0794 0.4577 0.8027
17 S 0.5431 0.2724 0.4623
18 S 0.7027 0.9162 0.4258
19 S 0.4569 0.7276 0.5377
20 S 0.2973 0.0838 0.5742
21 V 0.3144 0.2335 0.1818
22 V 0.4924 0.1841 0.8589
23 V 0.6856 0.7665 0.8182
24 V 0.5076 0.8159 0.1411
```

### The U that matches a hybrid functional

A hybrid functional removes part of the same self-interaction error as a U does, with no parameter for each element. So one way to fix U is to ask at which value r²SCAN+U leaves the same moment on the open shell as HSE06 does. That moment measures how far the shell's electrons are shared with its neighbours. All these runs have the cell of 24 atoms, a 3×2×2 k-mesh and a cutoff of 500 eV, so that they can be compared directly. The U has Dudarev's form, in which it stands for U − J. Every run starts from the orbitals at U = 4 eV, directly or through its neighbours in U, and is restarted if it doesn't settle, sometimes from free atoms. The inputs shown are excerpts, and the cycles shown are the last start's last. HSE06 has PRECFOCK = Fast. In the tables of moments, ion 21 is V, ion 22 is V, ion 23 is V, ion 24 is V.

#### r²SCAN+U at U = 0 eV

```
DAV:  11    -0.248179963273E+03   -0.55607E-04   -0.23597E-03  6152   0.276E-01    0.576E-02
DAV:  12    -0.248179987256E+03   -0.23983E-04   -0.13843E-04  3376   0.108E-01
   1 F= -.24817999E+03 E0= -.24817927E+03  d E =-.142588E-02  mag=     6.0000

 magnetization (x)
# of ion       s       p       d       f       tot
   21        0.006   0.009   1.401   0.000   1.416
   22        0.006   0.008   1.316  -0.000   1.331
   23        0.006   0.009   1.401   0.000   1.416
   24        0.006   0.008   1.316  -0.000   1.331
```

| Spin | Highest filled level (eV) | Lowest empty level (eV) |
| --- | --- | --- |
| 1 | 4.6941 | 4.9494 |
| 2 | 4.1463 | 5.4464 |

The gap is 4.9494 − (4.6941) = 0.2553 eV.

#### r²SCAN+U at U = 2 eV

```
DAV:  13    -0.243104776907E+03   -0.24964E-04   -0.11877E-04  3664   0.110E-01    0.225E-02
DAV:  14    -0.243104792524E+03   -0.15617E-04   -0.49947E-05  2528   0.901E-02
   1 F= -.24310479E+03 E0= -.24310479E+03  d E =-.574568E-08  mag=     6.0000

 magnetization (x)
# of ion       s       p       d       f       tot
   21        0.006   0.009   1.481   0.000   1.497
   22        0.006   0.009   1.324  -0.000   1.339
   23        0.006   0.009   1.481   0.000   1.497
   24        0.006   0.009   1.324  -0.000   1.339
```

| Spin | Highest filled level (eV) | Lowest empty level (eV) |
| --- | --- | --- |
| 1 | 4.5460 | 5.2859 |
| 2 | 4.2127 | 5.5642 |

The gap is 5.2859 − (4.5460) = 0.7399 eV.

#### r²SCAN+U at U = 4 eV

```
ENCUT = 500
LASPH = True
LMAXMIX = 6
EDIFF = 2.4e-05
ISMEAR = 0
SIGMA = 0.1
ISPIN = 2
LDAU = True
LDAUTYPE = 2
LDAUL = -1 -1 -1 2
LDAUU = 0 0 0 4
LDAUJ = 0 0 0 0
METAGGA = R2SCAN
ISTART = 0
ICHARG = 2
```

```
DAV:  39    -0.238379321041E+03   -0.37786E-04   -0.20031E-04  3688   0.153E-01    0.144E-02
DAV:  40    -0.238379332545E+03   -0.11504E-04   -0.19249E-04  2672   0.135E-01
   1 F= -.23837933E+03 E0= -.23837933E+03  d E =-.282698E-08  mag=     6.0002

 magnetization (x)
# of ion       s       p       d       f       tot
   21        0.007   0.010   1.590   0.000   1.607
   22        0.006   0.009   1.299  -0.000   1.314
   23        0.007   0.010   1.590   0.000   1.607
   24        0.006   0.009   1.299  -0.000   1.314
```

| Spin | Highest filled level (eV) | Lowest empty level (eV) |
| --- | --- | --- |
| 1 | 4.4622 | 5.2349 |
| 2 | 4.2396 | 5.6097 |

The gap is 5.2349 − (4.4622) = 0.7727 eV.

#### r²SCAN+U at U = 6 eV

```
DAV:  16    -0.234015594643E+03   -0.45432E-04   -0.23577E-04  4008   0.128E-01    0.160E-02
DAV:  17    -0.234015610135E+03   -0.15493E-04   -0.77128E-05  3160   0.799E-02
   1 F= -.23401561E+03 E0= -.23401561E+03  d E =-.160028E-09  mag=     6.0000

 magnetization (x)
# of ion       s       p       d       f       tot
   21        0.007   0.009   1.683   0.000   1.699
   22        0.007   0.009   1.264  -0.000   1.279
   23        0.007   0.009   1.683   0.000   1.699
   24        0.007   0.009   1.264  -0.000   1.279
```

| Spin | Highest filled level (eV) | Lowest empty level (eV) |
| --- | --- | --- |
| 1 | 4.3691 | 5.2147 |
| 2 | 4.2371 | 5.6166 |

The gap is 5.2147 − (4.3691) = 0.8456 eV.

#### r²SCAN+U at U = 8 eV

```
DAV:  19    -0.229977866834E+03   -0.73936E-04   -0.26378E-04  4976   0.124E-01    0.313E-02
DAV:  20    -0.229977874204E+03   -0.73703E-05   -0.13294E-05  2816   0.608E-02
   1 F= -.22997787E+03 E0= -.22997787E+03  d E =-.493126E-09  mag=     6.0000

 magnetization (x)
# of ion       s       p       d       f       tot
   21        0.006   0.009   1.726   0.000   1.741
   22        0.007   0.009   1.321  -0.000   1.337
   23        0.006   0.009   1.726   0.000   1.741
   24        0.007   0.009   1.321  -0.000   1.337
```

| Spin | Highest filled level (eV) | Lowest empty level (eV) |
| --- | --- | --- |
| 1 | 4.2645 | 5.0796 |
| 2 | 4.1955 | 5.5999 |

The gap is 5.0796 − (4.2645) = 0.8151 eV.

#### r²SCAN+U at U = 10 eV

```
DAV:  38    -0.226357894447E+03   -0.77209E-04   -0.26954E-04  4800   0.129E-01    0.368E-02
DAV:  39    -0.226357896754E+03   -0.23072E-05   -0.12643E-05  2752   0.629E-02
   1 F= -.22635790E+03 E0= -.22635226E+03  d E =-.112831E-01  mag=     6.0009

 magnetization (x)
# of ion       s       p       d       f       tot
   21        0.006   0.009   1.730  -0.000   1.745
   22        0.008   0.011   1.621  -0.001   1.639
   23        0.006   0.009   1.730  -0.000   1.745
   24        0.008   0.011   1.621  -0.001   1.639
```

| Spin | Highest filled level (eV) | Lowest empty level (eV) |
| --- | --- | --- |
| 1 | 4.0632 | 4.1232 |
| 2 | 3.8994 | 5.3468 |

The gap is 4.1232 − (4.0632) = 0.0600 eV.

#### HSE06

```
ENCUT = 500
LASPH = True
LMAXMIX = 6
EDIFF = 9.6e-05
ISMEAR = 0
SIGMA = 0.1
ISPIN = 2
GGA = PE
LHFCALC = True
HFSCREEN = 0.20787
PRECFOCK = Fast
ISTART = 1
ICHARG = 0
```

```
DAV:   7    -0.235377182701E+03    0.16284E-03   -0.95659E-04  4520   0.343E-01    0.365E-01
DAV:   8    -0.235377180847E+03    0.18537E-05   -0.67556E-04  4304   0.261E-01
   1 F= -.23537718E+03 E0= -.23537718E+03  d E =-.359045E-16  mag=     6.0000

 magnetization (x)
# of ion       s       p       d       f       tot
   21        0.005   0.009   1.511   0.000   1.525
   22        0.005   0.008   1.291  -0.000   1.304
   23        0.005   0.009   1.511   0.000   1.525
   24        0.005   0.008   1.291  -0.000   1.304
```

| Spin | Highest filled level (eV) | Lowest empty level (eV) |
| --- | --- | --- |
| 1 | 4.1918 | 5.5858 |
| 2 | 3.7654 | 5.6886 |

The gap is 5.5858 − (4.1918) = 1.3940 eV.

#### Matching

HSE06's gap is 1.3940 eV, and the scan's gaps run from 0.0600 to 0.8456 eV. No two neighbouring runs with a gap and HSE06's spin state lie on either side of it, so the gap fixes no U.

The gap reaches half of HSE06's at U = 0 + 2 × (0.6970 − 0.2553) / (0.7399 − 0.2553) = 1.82 eV. No shell that gets a U is given a lower one, so that the crystal stays clearly an insulator, as it is in HSE06.

V's mean moment is 1.4010 μB in HSE06, and 1.3585 and 1.4025 at U = 0 and 2 eV. So U = 0 + 2 × (1.4010 − 1.3585) / (1.4025 − 1.3585) = 1.93 eV. Atom by atom the same working gives 2.55, 4.46, 2.55, 4.46, and those that match have a standard deviation of 0.95 eV. The moment changes by 0.0220 μB per eV there, so its last printed digit is worth 0.05 eV. In quadrature these give ± 0.95 eV, which is numerical only.

### Linear response

The exact energy is straight between whole numbers of electrons, and a semilocal functional's is curved. DFT+U assumes that the same should hold for one shell. Linear response measures that curvature. The levels of one atom's shell are lowered by a small amount α, and the shell's electrons N are counted. With the density held the answer is χ₀ = dN/dα, which comes from the orbitals mixing anew, and in a metal also from their refilling. Once the density is self-consistent it is χ, which the electrons' repulsion has made smaller. Then U = 1/χ − 1/χ₀. In VASP the shift is LDAUTYPE = 3, whose LDAUU and LDAUJ lower the two spins' levels. It can't be joined with a U, so the state that answers is plain r²SCAN's. A meta-GGA's potential depends on the kinetic-energy density too, so that is held along with the density. The occupation matrices are held with them, which is why the bare count is read from the table of charges. Only the shifted atom's own answer is inverted, and not the matrix over all sites.

#### V (atom 21), in a cell of 24 atoms

The cell is the primitive one, which puts the shifted atom's nearest image 5.98 Å away, and the k-mesh is 3×3×2. The shifted atom is made a species of its own, so these outputs number the ions anew, with it as ion 1. Of the other V, ion 22 lies 3.15 Å from it, ion 23 lies 4.48 Å from it, ion 24 lies 3.27 Å from it.

The main lines of the ground state's input and its cycles, both from its last start if it needed several, the shell's occupation matrix for each spin, and the charges and moments:

```
ENCUT = 500
LASPH = True
LMAXMIX = 6
EDIFF = 4.800000000000001e-07
ISMEAR = 0
SIGMA = 0.03
ISPIN = 2
METAGGA = R2SCAN
LDAU = True
LDAUTYPE = 3
LDAUL = 2 -1 -1 -1 2
LDAUU = 0 0 0 0 0
LDAUJ = 0 0 0 0 0
ISTART = 0
ICHARG = 2
```

```
       N       E                     dE             d eps       ncg     rms          rms(c)
DAV:   1     0.307674202765E+04    0.30767E+04   -0.70513E+04  4880   0.161E+03
DAV:   2     0.330466924234E+03   -0.27463E+04   -0.26038E+04  6264   0.915E+02
DAV:   3    -0.251431305275E+03   -0.58190E+03   -0.53971E+03  7792   0.468E+02
DAV:   4    -0.344281512156E+03   -0.92850E+02   -0.89698E+02  8104   0.244E+02
DAV:   5    -0.354570171356E+03   -0.10289E+02   -0.99374E+01  8152   0.724E+01
DAV:   6    -0.355979832197E+03   -0.14097E+01   -0.13429E+01  8120   0.255E+01    0.500E+01
DAV:   7    -0.250083370098E+03    0.10590E+03   -0.54892E+01  7760   0.864E+01    0.221E+01
DAV:   8    -0.247908474383E+03    0.21749E+01   -0.23717E+01  7880   0.346E+01    0.174E+01
DAV:   9    -0.248080343827E+03   -0.17187E+00   -0.72492E+00  8056   0.222E+01    0.164E+01
DAV:  10    -0.247669199654E+03    0.41114E+00   -0.36941E+00  8152   0.143E+01    0.113E+01
DAV:  11    -0.248063840384E+03   -0.39464E+00   -0.19195E+00  8056   0.100E+01    0.748E+00
DAV:  12    -0.248153889915E+03   -0.90050E-01   -0.61995E-01  8208   0.802E+00    0.405E+00
DAV:  13    -0.248176997968E+03   -0.23108E-01   -0.15892E-01  8240   0.402E+00    0.229E+00
DAV:  14    -0.248228480892E+03   -0.51483E-01   -0.92780E-02  8168   0.315E+00    0.130E+00
DAV:  15    -0.248243792283E+03   -0.15311E-01   -0.48980E-02  8224   0.171E+00    0.111E+00
DAV:  16    -0.248251045533E+03   -0.72532E-02   -0.24887E-02  8200   0.104E+00    0.974E-01
DAV:  17    -0.248261081179E+03   -0.10036E-01   -0.10535E-01  8032   0.200E+00    0.788E-01
DAV:  18    -0.248264564698E+03   -0.34835E-02   -0.22875E-02  8232   0.106E+00    0.585E-01
DAV:  19    -0.248266473972E+03   -0.19093E-02   -0.19546E-02  8240   0.118E+00    0.294E-01
DAV:  20    -0.248268196393E+03   -0.17224E-02   -0.50841E-03  8112   0.539E-01    0.141E-01
DAV:  21    -0.248268667292E+03   -0.47090E-03   -0.13750E-03  8360   0.263E-01    0.823E-02
DAV:  22    -0.248268796381E+03   -0.12909E-03   -0.32707E-04  8248   0.124E-01    0.483E-02
DAV:  23    -0.248268870157E+03   -0.73776E-04   -0.60196E-04  7960   0.124E-01    0.375E-02
DAV:  24    -0.248268919596E+03   -0.49440E-04   -0.63401E-04  7976   0.128E-01    0.304E-02
DAV:  25    -0.248268946502E+03   -0.26906E-04   -0.37100E-04  7816   0.104E-01    0.215E-02
DAV:  26    -0.248268943510E+03    0.29917E-05   -0.47223E-04  7808   0.119E-01    0.154E-02
DAV:  27    -0.248268961335E+03   -0.17825E-04   -0.29163E-05  7912   0.386E-02    0.679E-03
DAV:  28    -0.248268965091E+03   -0.37556E-05   -0.18203E-05  4152   0.250E-02    0.443E-03
DAV:  29    -0.248268966934E+03   -0.18432E-05   -0.31441E-05  5160   0.301E-02    0.358E-03
DAV:  30    -0.248268967513E+03   -0.57899E-06   -0.43368E-06  4448   0.154E-02    0.190E-03
DAV:  31    -0.248268967450E+03    0.62486E-07   -0.30675E-07  3056   0.699E-03
   1 F= -.24826897E+03 E0= -.24826897E+03  d E =-.708996E-11  mag=     6.0000
```

```
spin component  1
  0.2452  0.1336  0.0665 -0.1436 -0.0551
  0.1336  0.5180 -0.0497  0.0832 -0.0151
  0.0665 -0.0497  0.2785 -0.1965 -0.0336
 -0.1436  0.0832 -0.1965  0.6491  0.0994
 -0.0551 -0.0151 -0.0336  0.0994  0.2331
spin component  2
  0.0712 -0.0089 -0.0001  0.0100 -0.0003
 -0.0089  0.0537  0.0052 -0.0048  0.0042
 -0.0001  0.0052  0.1471  0.0450  0.0134
  0.0100 -0.0048  0.0450  0.0706 -0.0215
 -0.0003  0.0042  0.0134 -0.0215  0.1692
```

```
 total charge
# of ion       s       p       d       f       tot
    1        2.074   6.070   2.411   0.028  10.583
   22        2.079   6.074   2.435   0.031  10.618
   23        2.074   6.070   2.411   0.028  10.583
   24        2.079   6.074   2.435   0.031  10.618

 magnetization (x)
# of ion       s       p       d       f       tot
    1        0.006   0.009   1.404   0.000   1.419
   22        0.006   0.008   1.314  -0.000   1.329
   23        0.006   0.009   1.404   0.000   1.419
   24        0.006   0.008   1.314  -0.000   1.329
```

The two traces add to 1.9239 + 0.5118 = 2.4357 d electrons. The table of charges is a slightly different projection, and has 2.411. A run with the density held has this input, and a self-consistent one ICHARG = 1 in place of 11:

```
ENCUT = 500
LASPH = True
LMAXMIX = 6
EDIFF = 4.800000000000001e-07
ISMEAR = 0
SIGMA = 0.03
ISPIN = 2
METAGGA = R2SCAN
LDAU = True
LDAUTYPE = 3
LDAUL = 2 -1 -1 -1 2
LDAUU = 0.1 0.0 0.0 0.0 0.0
LDAUJ = 0.1 0.0 0.0 0.0 0.0
ISTART = 1
ICHARG = 11
```

With the density held, and LDAUU = 0 and LDAUJ = 0, which should give back the ground state:

```
DAV:   5    -0.248268967270E+03   -0.33579E-08   -0.32719E-08  2720   0.295E-03
DAV:   6    -0.248268967273E+03   -0.24338E-08   -0.24666E-08  2720   0.232E-03
   1 F= -.24826897E+03 E0= -.24826897E+03  d E =-.100427E-10  mag=     6.0000

 total charge
# of ion       s       p       d       f       tot
    1        2.074   6.070   2.411   0.028  10.583
   22        2.079   6.074   2.435   0.031  10.618
   23        2.074   6.070   2.411   0.028  10.583
   24        2.079   6.074   2.435   0.031  10.618

 magnetization (x)
# of ion       s       p       d       f       tot
    1        0.006   0.009   1.404   0.000   1.419
   22        0.006   0.008   1.314  -0.000   1.329
   23        0.006   0.009   1.404   0.000   1.419
   24        0.006   0.008   1.315  -0.000   1.329
```

With the density held, and LDAUU = 0.1 and LDAUJ = 0.1:

```
DAV:   5    -0.248514752844E+03   -0.41666E-07   -0.41560E-07  3088   0.820E-03
DAV:   6    -0.248514752872E+03   -0.28065E-07   -0.28123E-07  2720   0.645E-03
   1 F= -.24851475E+03 E0= -.24851475E+03  d E =-.831912E-11  mag=     6.0000

 total charge
# of ion       s       p       d       f       tot
    1        2.074   6.070   2.455   0.028  10.627
   22        2.079   6.074   2.433   0.031  10.616
   23        2.074   6.070   2.409   0.028  10.581
   24        2.079   6.074   2.420   0.031  10.603

 magnetization (x)
# of ion       s       p       d       f       tot
    1        0.006   0.009   1.428   0.000   1.443
   22        0.006   0.008   1.313  -0.000   1.327
   23        0.006   0.009   1.402   0.000   1.417
   24        0.006   0.008   1.300  -0.000   1.314
```

With the density held, and LDAUU = -0.1 and LDAUJ = -0.1:

```
DAV:   5    -0.248027619950E+03   -0.40973E-07   -0.41271E-07  3152   0.815E-03
DAV:   6    -0.248027619978E+03   -0.28078E-07   -0.27910E-07  2768   0.651E-03
   1 F= -.24802762E+03 E0= -.24802762E+03  d E =-.703865E-11  mag=     6.0000

 total charge
# of ion       s       p       d       f       tot
    1        2.074   6.070   2.367   0.028  10.539
   22        2.079   6.074   2.437   0.031  10.620
   23        2.074   6.070   2.413   0.028  10.585
   24        2.079   6.074   2.451   0.031  10.634

 magnetization (x)
# of ion       s       p       d       f       tot
    1        0.006   0.009   1.378   0.000   1.393
   22        0.006   0.008   1.316  -0.000   1.331
   23        0.006   0.009   1.405   0.000   1.420
   24        0.006   0.008   1.330  -0.000   1.344
```

Self-consistent, with LDAUU = 0.1 and LDAUJ = 0.1:

```
DAV:   9    -0.248512965799E+03   -0.18784E-06   -0.64761E-07  2848   0.100E-02    0.184E-03
DAV:  10    -0.248512965998E+03   -0.19899E-06   -0.35244E-07  2736   0.958E-03
   1 F= -.24851297E+03 E0= -.24851297E+03  d E =-.956814E-11  mag=     6.0000

spin component  1
  0.2477  0.1350  0.0668 -0.1441 -0.0554
  0.1350  0.5213 -0.0498  0.0834 -0.0153
  0.0668 -0.0498  0.2793 -0.1963 -0.0335
 -0.1441  0.0834 -0.1963  0.6495  0.0990
 -0.0554 -0.0153 -0.0335  0.0990  0.2336
spin component  2
  0.0714 -0.0090 -0.0001  0.0101 -0.0003
 -0.0090  0.0537  0.0052 -0.0048  0.0042
 -0.0001  0.0052  0.1475  0.0451  0.0134
  0.0101 -0.0048  0.0451  0.0708 -0.0216
 -0.0003  0.0042  0.0134 -0.0216  0.1697
```

The traces are 1.9314 + 0.5131 = 2.4445.

Self-consistent, with LDAUU = -0.1 and LDAUJ = -0.1:

```
DAV:   9    -0.248025837149E+03   -0.54868E-07   -0.83272E-07  2904   0.104E-02    0.216E-03
DAV:  10    -0.248025836979E+03    0.17026E-06   -0.37775E-07  2720   0.106E-02
   1 F= -.24802584E+03 E0= -.24802584E+03  d E =-.336021E-11  mag=     6.0000

spin component  1
  0.2429  0.1323  0.0661 -0.1431 -0.0548
  0.1323  0.5146 -0.0497  0.0831 -0.0148
  0.0661 -0.0497  0.2778 -0.1966 -0.0336
 -0.1431  0.0831 -0.1966  0.6487  0.0997
 -0.0548 -0.0148 -0.0336  0.0997  0.2325
spin component  2
  0.0711 -0.0088 -0.0001  0.0099 -0.0003
 -0.0088  0.0536  0.0052 -0.0048  0.0041
 -0.0001  0.0052  0.1467  0.0448  0.0134
  0.0099 -0.0048  0.0448  0.0703 -0.0215
 -0.0003  0.0041  0.0134 -0.0215  0.1688
```

The traces are 1.9165 + 0.5105 = 2.4270.

With the density held, and LDAUU = 0.05 and LDAUJ = 0.05:

```
DAV:   5    -0.248391307478E+03   -0.62944E-07   -0.62720E-07  2720   0.114E-02
DAV:   6    -0.248391307523E+03   -0.45145E-07   -0.45306E-07  2720   0.836E-03
   1 F= -.24839131E+03 E0= -.24839131E+03  d E =-.660350E-11  mag=     6.0000

 total charge
# of ion       s       p       d       f       tot
    1        2.074   6.070   2.433   0.028  10.605
   22        2.079   6.074   2.434   0.031  10.617
   23        2.074   6.070   2.410   0.028  10.582
   24        2.079   6.074   2.427   0.031  10.611

 magnetization (x)
# of ion       s       p       d       f       tot
    1        0.006   0.009   1.416   0.000   1.431
   22        0.006   0.008   1.314  -0.000   1.328
   23        0.006   0.009   1.403   0.000   1.418
   24        0.006   0.008   1.307  -0.000   1.321
```

With the density held, and LDAUU = -0.05 and LDAUJ = -0.05:

```
DAV:   5    -0.248147736016E+03   -0.63814E-07   -0.63438E-07  2744   0.115E-02
DAV:   6    -0.248147736062E+03   -0.45835E-07   -0.45993E-07  2720   0.833E-03
   1 F= -.24814774E+03 E0= -.24814774E+03  d E =-.376019E-11  mag=     6.0000

 total charge
# of ion       s       p       d       f       tot
    1        2.074   6.070   2.389   0.028  10.561
   22        2.079   6.074   2.436   0.031  10.619
   23        2.074   6.070   2.412   0.028  10.584
   24        2.079   6.074   2.443   0.031  10.626

 magnetization (x)
# of ion       s       p       d       f       tot
    1        0.006   0.009   1.391   0.000   1.406
   22        0.006   0.008   1.315  -0.000   1.330
   23        0.006   0.009   1.404   0.000   1.420
   24        0.006   0.008   1.322  -0.000   1.336
```

Self-consistent, with LDAUU = 0.05 and LDAUJ = 0.05:

```
DAV:   9    -0.248390857968E+03    0.41418E-08   -0.21418E-07  2720   0.681E-03    0.963E-04
DAV:  10    -0.248390858076E+03   -0.10795E-06   -0.14808E-07  2720   0.602E-03
   1 F= -.24839086E+03 E0= -.24839086E+03  d E =-.958803E-11  mag=     6.0000

spin component  1
  0.2465  0.1344  0.0666 -0.1439 -0.0552
  0.1344  0.5196 -0.0498  0.0833 -0.0152
  0.0666 -0.0498  0.2789 -0.1964 -0.0335
 -0.1439  0.0833 -0.1964  0.6493  0.0992
 -0.0552 -0.0152 -0.0335  0.0992  0.2333
spin component  2
  0.0713 -0.0089 -0.0001  0.0100 -0.0003
 -0.0089  0.0537  0.0052 -0.0048  0.0042
 -0.0001  0.0052  0.1473  0.0450  0.0134
  0.0100 -0.0048  0.0450  0.0707 -0.0215
 -0.0003  0.0042  0.0134 -0.0215  0.1694
```

The traces are 1.9276 + 0.5124 = 2.4400.

Self-consistent, with LDAUU = -0.05 and LDAUJ = -0.05:

```
DAV:   9    -0.248147293719E+03   -0.78931E-07   -0.22518E-07  2720   0.692E-03    0.108E-03
DAV:  10    -0.248147293653E+03    0.65487E-07   -0.16112E-07  2720   0.645E-03
   1 F= -.24814729E+03 E0= -.24814729E+03  d E =-.346608E-11  mag=     6.0000

spin component  1
  0.2441  0.1330  0.0663 -0.1434 -0.0549
  0.1330  0.5163 -0.0497  0.0832 -0.0149
  0.0663 -0.0497  0.2782 -0.1966 -0.0336
 -0.1434  0.0832 -0.1966  0.6489  0.0995
 -0.0549 -0.0149 -0.0336  0.0995  0.2328
spin component  2
  0.0711 -0.0089 -0.0001  0.0099 -0.0003
 -0.0089  0.0536  0.0052 -0.0048  0.0042
 -0.0001  0.0052  0.1469  0.0449  0.0134
  0.0099 -0.0048  0.0449  0.0705 -0.0215
 -0.0003  0.0042  0.0134 -0.0215  0.1690
```

The traces are 1.9203 + 0.5111 = 2.4314.

With the density held, and LDAUU = 0.1 and LDAUJ = -0.1:

```
DAV:   5    -0.248412386860E+03   -0.41549E-07   -0.41540E-07  3104   0.823E-03
DAV:   6    -0.248412386889E+03   -0.28394E-07   -0.28111E-07  2752   0.645E-03
   1 F= -.24841239E+03 E0= -.24841239E+03  d E =-.825481E-11  mag=     6.0000

 total charge
# of ion       s       p       d       f       tot
    1        2.074   6.070   2.436   0.028  10.608
   22        2.079   6.074   2.433   0.031  10.616
   23        2.074   6.070   2.409   0.028  10.581
   24        2.079   6.074   2.421   0.031  10.604

 magnetization (x)
# of ion       s       p       d       f       tot
    1        0.006   0.009   1.447   0.000   1.462
   22        0.006   0.008   1.312  -0.000   1.327
   23        0.006   0.009   1.402   0.000   1.417
   24        0.006   0.008   1.300  -0.000   1.314
```

With the density held, and LDAUU = -0.1 and LDAUJ = 0.1:

```
DAV:   5    -0.248129985934E+03   -0.41404E-07   -0.41291E-07  3136   0.812E-03
DAV:   6    -0.248129985962E+03   -0.28220E-07   -0.27921E-07  2736   0.651E-03
   1 F= -.24812999E+03 E0= -.24812999E+03  d E =-.578851E-11  mag=     6.0000

 total charge
# of ion       s       p       d       f       tot
    1        2.074   6.070   2.386   0.028  10.558
   22        2.079   6.074   2.437   0.031  10.620
   23        2.074   6.070   2.413   0.028  10.585
   24        2.079   6.074   2.450   0.031  10.633

 magnetization (x)
# of ion       s       p       d       f       tot
    1        0.006   0.009   1.359   0.000   1.374
   22        0.006   0.008   1.317  -0.000   1.331
   23        0.006   0.009   1.405   0.000   1.421
   24        0.006   0.008   1.330  -0.000   1.345
```

Self-consistent, with LDAUU = 0.1 and LDAUJ = -0.1:

```
DAV:  10    -0.248412449136E+03   -0.73660E-06   -0.16918E-06  3976   0.122E-02    0.229E-03
DAV:  11    -0.248412449375E+03   -0.23813E-06   -0.61731E-07  3128   0.987E-03
   1 F= -.24841245E+03 E0= -.24841245E+03  d E =-.125193E-10  mag=     6.0000

spin component  1
  0.2537  0.1376  0.0674 -0.1447 -0.0560
  0.1376  0.5291 -0.0501  0.0833 -0.0161
  0.0674 -0.0501  0.2812 -0.1956 -0.0333
 -0.1447  0.0833 -0.1956  0.6505  0.0982
 -0.0560 -0.0161 -0.0333  0.0982  0.2350
spin component  2
  0.0676 -0.0085 -0.0001  0.0092 -0.0001
 -0.0085  0.0510  0.0052 -0.0043  0.0042
 -0.0001  0.0052  0.1416  0.0430  0.0129
  0.0092 -0.0043  0.0430  0.0675 -0.0213
 -0.0001  0.0042  0.0129 -0.0213  0.1647
```

The traces are 1.9495 + 0.4924 = 2.4419.

Self-consistent, with LDAUU = -0.1 and LDAUJ = 0.1:

```
DAV:   9    -0.248130111413E+03   -0.60439E-06   -0.24502E-06  3928   0.146E-02    0.547E-03
DAV:  10    -0.248130111548E+03   -0.13463E-06   -0.17826E-06  3488   0.125E-02
   1 F= -.24813011E+03 E0= -.24813011E+03  d E =-.209821E-11  mag=     6.0000

spin component  1
  0.2369  0.1293  0.0656 -0.1425 -0.0541
  0.1293  0.5059 -0.0495  0.0834 -0.0139
  0.0656 -0.0495  0.2759 -0.1973 -0.0337
 -0.1425  0.0834 -0.1973  0.6474  0.1004
 -0.0541 -0.0139 -0.0337  0.1004  0.2311
spin component  2
  0.0752 -0.0093 -0.0001  0.0108 -0.0005
 -0.0093  0.0566  0.0051 -0.0053  0.0041
 -0.0001  0.0051  0.1530  0.0471  0.0139
  0.0108 -0.0053  0.0471  0.0739 -0.0218
 -0.0005  0.0041  0.0139 -0.0218  0.1740
```

The traces are 1.8972 + 0.5327 = 2.4299.

For shifts of ±0.1 eV, χ₀ = (2.455 − 2.367) / 0.2 = 0.44000 and χ = (2.4445 − 2.4270) / 0.2 = 0.08750 electrons per eV. So U = 1/χ − 1/χ₀ = 11.43 − 2.27 = 9.16 eV, which the rounding of the printed numbers leaves uncertain by 0.08.

The energy falls by Nα + χα²/2, so the last cycles' energies give the same quantities by another road: χ₀ = (2 × (-248.2689673) − (-248.5147529) − (-248.0276200)) / 0.1² = 0.44383, and χ = (2 × (-248.2689674) − (-248.5129660) − (-248.0258370)) / 0.1² = 0.08681. From these U = 9.27 eV.

For shifts of ±0.05 eV, χ₀ = (2.433 − 2.389) / 0.1 = 0.44000 and χ = (2.4400 − 2.4314) / 0.1 = 0.08600 electrons per eV. So U = 1/χ − 1/χ₀ = 11.63 − 2.27 = 9.36 eV, which the rounding of the printed numbers leaves uncertain by 0.18.

The energy falls by Nα + χα²/2, so the last cycles' energies give the same quantities by another road: χ₀ = (2 × (-248.2689673) − (-248.3913075) − (-248.1477361)) / 0.05² = 0.44362, and χ = (2 × (-248.2689674) − (-248.3908581) − (-248.1472937)) / 0.05² = 0.08673. From these U = 9.28 eV.

For Hund's J the two spins are counted apart. With the density held they are half the sum and half the difference of the charge and the moment.

| Run | Lowering of ↑ (eV) | Of ↓ (eV) | ↑ electrons | ↓ electrons |
| --- | --- | --- | --- | --- |
| bare | 0.1 | 0.1 | 1.9415 | 0.5135 |
| bare | -0.1 | -0.1 | 1.8725 | 0.4945 |
| bare | 0.1 | -0.1 | 1.9415 | 0.4945 |
| bare | -0.1 | 0.1 | 1.8725 | 0.5135 |
| screened | 0.1 | 0.1 | 1.9314 | 0.5131 |
| screened | -0.1 | -0.1 | 1.9165 | 0.5105 |
| screened | 0.1 | -0.1 | 1.9495 | 0.4924 |
| screened | -0.1 | 0.1 | 1.8972 | 0.5327 |

Half the sum of the two kinds of shift's slopes is the answer to ↑ alone, and half their difference that to ↓ alone. With a row for each spin that answers and a column for each that is shifted, χ₀ = [[0.3450, 0.0000], [0.0000, 0.0950]] and χ = [[0.1680, -0.0935], [-0.0942, 0.1072]]. Then f = χ⁻¹ − χ₀⁻¹ = [[8.75, 10.16], [10.24, 7.72]] eV, and J = (f↑↓ + f↓↑ − f↑↑ − f↓↓) / 4 = 0.98 eV. With no numerical error f↑↓ and f↓↑ would be equal. That formula weighs the two spins equally. Under opposite shifts they really change by a = 0.2615 and b = -0.2015 per eV, and with those weights J = −((f↑↑ − f↓↑)a + (f↑↓ − f↓↓)b) / (2(a − b)) = 0.95 eV. The latter is the one quoted, and moving the printed numbers at random by their rounding moves it by 0.027 eV.

#### V (atom 21), in a cell of 48 atoms

The cell is the primitive one repeated 2×1×1, which puts the shifted atom's nearest image 6.35 Å away, and the k-mesh is 2×3×2. The shifted atom is made a species of its own, so these outputs number the ions anew, with it as ion 1. Of the other V, ion 42 lies 3.15 Å from it, ion 43 lies 4.86 Å from it, ion 44 lies 3.27 Å from it, ion 45 lies 5.98 Å from it, ion 46 lies 5.03 Å from it, ion 47 lies 4.48 Å from it, ion 48 lies 4.6 Å from it.

The main lines of the ground state's input and its cycles, both from its last start if it needed several, the shell's occupation matrix for each spin, and the charges and moments:

```
ENCUT = 500
LASPH = True
LMAXMIX = 6
EDIFF = 9.600000000000001e-07
ISMEAR = 0
SIGMA = 0.03
ISPIN = 2
METAGGA = R2SCAN
LDAU = True
LDAUTYPE = 3
LDAUL = 2 -1 -1 -1 2
LDAUU = 0 0 0 0 0
LDAUJ = 0 0 0 0 0
ISTART = 0
ICHARG = 2
```

```
       N       E                     dE             d eps       ncg     rms          rms(c)
DAV:   1     0.646997327611E+04    0.64700E+04   -0.13798E+05  7720   0.164E+03
DAV:   2     0.884387756412E+03   -0.55856E+04   -0.52717E+04  9600   0.931E+02
DAV:   3    -0.428717762319E+03   -0.13131E+04   -0.12097E+04 12498   0.546E+02
DAV:   4    -0.675398874415E+03   -0.24668E+03   -0.23718E+03 12504   0.313E+02
DAV:   5    -0.706693410446E+03   -0.31295E+02   -0.30312E+02 12768   0.100E+02
DAV:   6    -0.711288465846E+03   -0.45951E+01   -0.44101E+01 12640   0.322E+01    0.706E+01
DAV:   7    -0.499916426150E+03    0.21137E+03   -0.11348E+02 12504   0.878E+01    0.314E+01
DAV:   8    -0.495665741924E+03    0.42507E+01   -0.49813E+01 12696   0.373E+01    0.250E+01
DAV:   9    -0.496175104314E+03   -0.50936E+00   -0.12404E+01 12672   0.244E+01    0.239E+01
DAV:  10    -0.495372278964E+03    0.80283E+00   -0.61603E+00 12872   0.164E+01    0.175E+01
DAV:  11    -0.496305968109E+03   -0.93369E+00   -0.60173E+00 12896   0.136E+01    0.166E+01
DAV:  12    -0.496115080221E+03    0.19089E+00   -0.38105E+00 12816   0.103E+01    0.914E+00
DAV:  13    -0.496321029719E+03   -0.20595E+00   -0.65710E-01 12896   0.707E+00    0.563E+00
DAV:  14    -0.496404925987E+03   -0.83896E-01   -0.34486E-01 13072   0.465E+00    0.305E+00
DAV:  15    -0.496465891834E+03   -0.60966E-01   -0.88626E-02 13048   0.252E+00    0.202E+00
DAV:  16    -0.496502813709E+03   -0.36922E-01   -0.79841E-02 12856   0.198E+00    0.150E+00
DAV:  17    -0.496518920003E+03   -0.16106E-01   -0.40632E-02 13040   0.118E+00    0.120E+00
DAV:  18    -0.496532713966E+03   -0.13794E-01   -0.71717E-02 12904   0.167E+00    0.893E-01
DAV:  19    -0.496536262984E+03   -0.35490E-02   -0.12235E-02 12960   0.757E-01    0.702E-01
DAV:  20    -0.496538720018E+03   -0.24570E-02   -0.17706E-02 12712   0.106E+00    0.340E-01
DAV:  21    -0.496540416380E+03   -0.16964E-02   -0.46846E-03 12896   0.423E-01    0.225E-01
DAV:  22    -0.496541142205E+03   -0.72582E-03   -0.11905E-03 12952   0.262E-01    0.139E-01
DAV:  23    -0.496541430994E+03   -0.28879E-03   -0.83799E-04 12840   0.167E-01    0.892E-02
DAV:  24    -0.496541583805E+03   -0.15281E-03   -0.51815E-04 12936   0.122E-01    0.616E-02
DAV:  25    -0.496541685609E+03   -0.10180E-03   -0.57077E-04 12768   0.110E-01    0.471E-02
DAV:  26    -0.496541744546E+03   -0.58937E-04   -0.50558E-04 12648   0.106E-01    0.355E-02
DAV:  27    -0.496541767848E+03   -0.23302E-04   -0.28878E-04 12528   0.849E-02    0.239E-02
DAV:  28    -0.496541783347E+03   -0.15499E-04   -0.12894E-04 12704   0.560E-02    0.133E-02
DAV:  29    -0.496541791515E+03   -0.81684E-05   -0.94112E-06  8264   0.271E-02    0.722E-03
DAV:  30    -0.496541795582E+03   -0.40667E-05   -0.12063E-05  6368   0.246E-02    0.477E-03
DAV:  31    -0.496541796600E+03   -0.10176E-05   -0.83720E-06  6984   0.151E-02    0.350E-03
DAV:  32    -0.496541796976E+03   -0.37672E-06   -0.29429E-06  5040   0.127E-02
   1 F= -.49654180E+03 E0= -.49654180E+03  d E =-.917799E-11  mag=    12.0000
```

```
spin component  1
  0.2452  0.1337  0.0664 -0.1436 -0.0550
  0.1337  0.5179 -0.0498  0.0832 -0.0150
  0.0664 -0.0498  0.2786 -0.1966 -0.0335
 -0.1436  0.0832 -0.1966  0.6492  0.0994
 -0.0550 -0.0150 -0.0335  0.0994  0.2330
spin component  2
  0.0712 -0.0089 -0.0001  0.0100 -0.0003
 -0.0089  0.0536  0.0052 -0.0048  0.0042
 -0.0001  0.0052  0.1471  0.0450  0.0134
  0.0100 -0.0048  0.0450  0.0706 -0.0215
 -0.0003  0.0042  0.0134 -0.0215  0.1692
```

```
 total charge
# of ion       s       p       d       f       tot
    1        2.074   6.070   2.411   0.028  10.583
   42        2.079   6.074   2.435   0.031  10.618
   43        2.074   6.070   2.411   0.028  10.583
   44        2.079   6.074   2.435   0.031  10.618
   45        2.074   6.070   2.411   0.028  10.583
   46        2.079   6.074   2.435   0.031  10.618
   47        2.074   6.070   2.411   0.028  10.583
   48        2.079   6.074   2.435   0.031  10.618

 magnetization (x)
# of ion       s       p       d       f       tot
    1        0.006   0.009   1.404   0.000   1.419
   42        0.006   0.008   1.315  -0.000   1.329
   43        0.006   0.009   1.404   0.000   1.419
   44        0.006   0.008   1.315  -0.000   1.329
   45        0.006   0.009   1.404   0.000   1.419
   46        0.006   0.008   1.315  -0.000   1.329
   47        0.006   0.009   1.404   0.000   1.419
   48        0.006   0.008   1.315  -0.000   1.329
```

The two traces add to 1.9239 + 0.5117 = 2.4356 d electrons. The table of charges is a slightly different projection, and has 2.411. A run with the density held has this input, and a self-consistent one ICHARG = 1 in place of 11:

```
ENCUT = 500
LASPH = True
LMAXMIX = 6
EDIFF = 9.600000000000001e-07
ISMEAR = 0
SIGMA = 0.03
ISPIN = 2
METAGGA = R2SCAN
LDAU = True
LDAUTYPE = 3
LDAUL = 2 -1 -1 -1 2
LDAUU = 0.1 0.0 0.0 0.0 0.0
LDAUJ = 0.1 0.0 0.0 0.0 0.0
ISTART = 1
ICHARG = 11
```

With the density held, and LDAUU = 0 and LDAUJ = 0, which should give back the ground state:

```
DAV:   5    -0.496541797606E+03   -0.32567E-07   -0.32224E-07  4032   0.517E-03
DAV:   6    -0.496541797630E+03   -0.24298E-07   -0.24292E-07  3960   0.602E-03
   1 F= -.49654180E+03 E0= -.49654180E+03  d E =-.560780E-11  mag=    12.0000

 total charge
# of ion       s       p       d       f       tot
    1        2.074   6.070   2.411   0.028  10.583
   42        2.079   6.074   2.435   0.031  10.618
   43        2.074   6.070   2.411   0.028  10.583
   44        2.079   6.074   2.435   0.031  10.618
   45        2.074   6.070   2.411   0.028  10.583
   46        2.079   6.074   2.435   0.031  10.618
   47        2.074   6.070   2.411   0.028  10.583
   48        2.079   6.074   2.435   0.031  10.618

 magnetization (x)
# of ion       s       p       d       f       tot
    1        0.006   0.009   1.404   0.000   1.419
   42        0.006   0.008   1.314  -0.000   1.329
   43        0.006   0.009   1.404   0.000   1.419
   44        0.006   0.008   1.314  -0.000   1.329
   45        0.006   0.009   1.404   0.000   1.419
   46        0.006   0.008   1.314  -0.000   1.329
   47        0.006   0.009   1.404   0.000   1.419
   48        0.006   0.008   1.314  -0.000   1.329
```

With the density held, and LDAUU = 0.1 and LDAUJ = 0.1:

```
DAV:   5    -0.496787602607E+03   -0.16380E-06   -0.16291E-06  4480   0.126E-02
DAV:   6    -0.496787602728E+03   -0.12058E-06   -0.12052E-06  4072   0.920E-03
   1 F= -.49678760E+03 E0= -.49678760E+03  d E =-.124372E-10  mag=    12.0000

 total charge
# of ion       s       p       d       f       tot
    1        2.074   6.070   2.455   0.028  10.627
   42        2.079   6.074   2.433   0.031  10.616
   43        2.074   6.070   2.410   0.028  10.582
   44        2.079   6.074   2.420   0.031  10.603
   45        2.074   6.070   2.411   0.028  10.583
   46        2.079   6.074   2.435   0.031  10.618
   47        2.074   6.070   2.411   0.028  10.583
   48        2.079   6.074   2.435   0.031  10.618

 magnetization (x)
# of ion       s       p       d       f       tot
    1        0.006   0.009   1.429   0.000   1.444
   42        0.006   0.008   1.313  -0.000   1.327
   43        0.006   0.009   1.402   0.000   1.417
   44        0.006   0.008   1.300  -0.000   1.314
   45        0.006   0.009   1.403   0.000   1.418
   46        0.006   0.008   1.314  -0.000   1.329
   47        0.006   0.009   1.403   0.000   1.418
   48        0.006   0.008   1.314  -0.000   1.329
```

With the density held, and LDAUU = -0.1 and LDAUJ = -0.1:

```
DAV:   5    -0.496300451355E+03   -0.16114E-06   -0.16092E-06  4584   0.126E-02
DAV:   6    -0.496300451472E+03   -0.11730E-06   -0.11830E-06  4136   0.915E-03
   1 F= -.49630045E+03 E0= -.49630045E+03  d E =-.132798E-10  mag=    12.0000

 total charge
# of ion       s       p       d       f       tot
    1        2.074   6.070   2.367   0.028  10.539
   42        2.079   6.074   2.437   0.031  10.620
   43        2.074   6.070   2.413   0.028  10.585
   44        2.079   6.074   2.451   0.031  10.634
   45        2.074   6.070   2.412   0.028  10.584
   46        2.079   6.074   2.435   0.031  10.618
   47        2.074   6.070   2.412   0.028  10.584
   48        2.079   6.074   2.435   0.031  10.618

 magnetization (x)
# of ion       s       p       d       f       tot
    1        0.006   0.009   1.378   0.000   1.393
   42        0.006   0.008   1.316  -0.000   1.330
   43        0.006   0.009   1.405   0.000   1.420
   44        0.006   0.008   1.329  -0.000   1.344
   45        0.006   0.009   1.404   0.000   1.419
   46        0.006   0.008   1.315  -0.000   1.329
   47        0.006   0.009   1.404   0.000   1.419
   48        0.006   0.008   1.315  -0.000   1.329
```

Self-consistent, with LDAUU = 0.1 and LDAUJ = 0.1:

```
DAV:   9    -0.496785796233E+03   -0.17959E-06   -0.80516E-07  4104   0.867E-03    0.218E-03
DAV:  10    -0.496785796530E+03   -0.29776E-06   -0.56358E-07  4040   0.805E-03
   1 F= -.49678580E+03 E0= -.49678580E+03  d E =-.106311E-10  mag=    12.0000

spin component  1
  0.2478  0.1350  0.0669 -0.1443 -0.0554
  0.1350  0.5213 -0.0498  0.0835 -0.0153
  0.0669 -0.0498  0.2792 -0.1963 -0.0335
 -0.1443  0.0835 -0.1963  0.6494  0.0990
 -0.0554 -0.0153 -0.0335  0.0990  0.2336
spin component  2
  0.0713 -0.0090 -0.0001  0.0101 -0.0003
 -0.0090  0.0537  0.0052 -0.0048  0.0042
 -0.0001  0.0052  0.1475  0.0451  0.0134
  0.0101 -0.0048  0.0451  0.0708 -0.0216
 -0.0003  0.0042  0.0134 -0.0216  0.1697
```

The traces are 1.9313 + 0.5130 = 2.4443.

Self-consistent, with LDAUU = -0.1 and LDAUJ = -0.1:

```
DAV:   9    -0.496298665861E+03   -0.19430E-06   -0.78081E-07  4064   0.876E-03    0.189E-03
DAV:  10    -0.496298665788E+03    0.73756E-07   -0.51086E-07  4032   0.830E-03
   1 F= -.49629867E+03 E0= -.49629867E+03  d E =-.121018E-10  mag=    12.0000

spin component  1
  0.2431  0.1323  0.0662 -0.1434 -0.0548
  0.1323  0.5147 -0.0497  0.0832 -0.0148
  0.0662 -0.0497  0.2778 -0.1966 -0.0336
 -0.1434  0.0832 -0.1966  0.6486  0.0996
 -0.0548 -0.0148 -0.0336  0.0996  0.2324
spin component  2
  0.0711 -0.0088 -0.0001  0.0099 -0.0003
 -0.0088  0.0536  0.0052 -0.0048  0.0042
 -0.0001  0.0052  0.1467  0.0448  0.0134
  0.0099 -0.0048  0.0448  0.0704 -0.0215
 -0.0003  0.0042  0.0134 -0.0215  0.1688
```

The traces are 1.9166 + 0.5106 = 2.4272.

With the density held, and LDAUU = 0.1 and LDAUJ = -0.1:

```
DAV:   5    -0.496685229794E+03   -0.15963E-06   -0.15975E-06  4504   0.125E-02
DAV:   6    -0.496685229911E+03   -0.11730E-06   -0.11752E-06  4104   0.916E-03
   1 F= -.49668523E+03 E0= -.49668523E+03  d E =-.140519E-10  mag=    12.0000

 total charge
# of ion       s       p       d       f       tot
    1        2.074   6.070   2.437   0.028  10.609
   42        2.079   6.074   2.433   0.031  10.617
   43        2.074   6.070   2.410   0.028  10.582
   44        2.079   6.074   2.421   0.031  10.604
   45        2.074   6.070   2.411   0.028  10.583
   46        2.079   6.074   2.435   0.031  10.618
   47        2.074   6.070   2.411   0.028  10.583
   48        2.079   6.074   2.435   0.031  10.618

 magnetization (x)
# of ion       s       p       d       f       tot
    1        0.006   0.009   1.447   0.000   1.462
   42        0.006   0.008   1.313  -0.000   1.327
   43        0.006   0.009   1.402   0.000   1.417
   44        0.006   0.008   1.300  -0.000   1.314
   45        0.006   0.009   1.403   0.000   1.418
   46        0.006   0.008   1.314  -0.000   1.328
   47        0.006   0.009   1.403   0.000   1.418
   48        0.006   0.008   1.314  -0.000   1.329
```

With the density held, and LDAUU = -0.1 and LDAUJ = 0.1:

```
DAV:   5    -0.496402824168E+03   -0.16400E-06   -0.16408E-06  4560   0.128E-02
DAV:   6    -0.496402824289E+03   -0.12181E-06   -0.12131E-06  4104   0.919E-03
   1 F= -.49640282E+03 E0= -.49640282E+03  d E =-.100070E-10  mag=    12.0000

 total charge
# of ion       s       p       d       f       tot
    1        2.074   6.070   2.386   0.028  10.558
   42        2.079   6.074   2.437   0.031  10.620
   43        2.074   6.070   2.413   0.028  10.585
   44        2.079   6.074   2.450   0.031  10.633
   45        2.074   6.070   2.412   0.028  10.584
   46        2.079   6.074   2.435   0.031  10.618
   47        2.074   6.070   2.412   0.028  10.584
   48        2.079   6.074   2.435   0.031  10.618

 magnetization (x)
# of ion       s       p       d       f       tot
    1        0.006   0.009   1.359   0.000   1.374
   42        0.006   0.008   1.316  -0.000   1.331
   43        0.006   0.009   1.405   0.000   1.420
   44        0.006   0.008   1.330  -0.000   1.344
   45        0.006   0.009   1.404   0.000   1.419
   46        0.006   0.008   1.315  -0.000   1.329
   47        0.006   0.009   1.404   0.000   1.419
   48        0.006   0.008   1.315  -0.000   1.329
```

Self-consistent, with LDAUU = 0.1 and LDAUJ = -0.1:

```
DAV:   9    -0.496685278097E+03   -0.47565E-06   -0.16601E-06  5176   0.121E-02    0.533E-03
DAV:  10    -0.496685278910E+03   -0.81355E-06   -0.16569E-06  5120   0.104E-02
   1 F= -.49668528E+03 E0= -.49668528E+03  d E =-.115786E-10  mag=    12.0000

spin component  1
  0.2538  0.1375  0.0675 -0.1449 -0.0560
  0.1375  0.5291 -0.0501  0.0834 -0.0160
  0.0675 -0.0501  0.2811 -0.1955 -0.0333
 -0.1449  0.0834 -0.1955  0.6505  0.0982
 -0.0560 -0.0160 -0.0333  0.0982  0.2349
spin component  2
  0.0676 -0.0085 -0.0001  0.0093 -0.0001
 -0.0085  0.0510  0.0052 -0.0044  0.0042
 -0.0001  0.0052  0.1416  0.0430  0.0129
  0.0093 -0.0044  0.0430  0.0675 -0.0213
 -0.0001  0.0042  0.0129 -0.0213  0.1647
```

The traces are 1.9494 + 0.4924 = 2.4418.

Self-consistent, with LDAUU = -0.1 and LDAUJ = 0.1:

```
DAV:   9    -0.496402943105E+03   -0.63137E-06   -0.14105E-06  4960   0.127E-02    0.547E-03
DAV:  10    -0.496402943250E+03   -0.14404E-06   -0.17898E-06  4744   0.109E-02
   1 F= -.49640294E+03 E0= -.49640294E+03  d E =-.638756E-11  mag=    12.0000

spin component  1
  0.2371  0.1293  0.0656 -0.1428 -0.0541
  0.1293  0.5060 -0.0495  0.0834 -0.0139
  0.0656 -0.0495  0.2758 -0.1972 -0.0337
 -0.1428  0.0834 -0.1972  0.6473  0.1004
 -0.0541 -0.0139 -0.0337  0.1004  0.2310
spin component  2
  0.0752 -0.0093 -0.0001  0.0108 -0.0005
 -0.0093  0.0566  0.0051 -0.0053  0.0041
 -0.0001  0.0051  0.1530  0.0471  0.0139
  0.0108 -0.0053  0.0471  0.0739 -0.0218
 -0.0005  0.0041  0.0139 -0.0218  0.1740
```

The traces are 1.8972 + 0.5327 = 2.4299.

For shifts of ±0.1 eV, χ₀ = (2.455 − 2.367) / 0.2 = 0.44000 and χ = (2.4443 − 2.4272) / 0.2 = 0.08550 electrons per eV. So U = 1/χ − 1/χ₀ = 11.70 − 2.27 = 9.42 eV, which the rounding of the printed numbers leaves uncertain by 0.09.

The energy falls by Nα + χα²/2, so the last cycles' energies give the same quantities by another road: χ₀ = (2 × (-496.5417976) − (-496.7876027) − (-496.3004515)) / 0.1² = 0.44589, and χ = (2 × (-496.5417970) − (-496.7857965) − (-496.2986658)) / 0.1² = 0.08684. From these U = 9.27 eV.

For Hund's J the two spins are counted apart. With the density held they are half the sum and half the difference of the charge and the moment.

| Run | Lowering of ↑ (eV) | Of ↓ (eV) | ↑ electrons | ↓ electrons |
| --- | --- | --- | --- | --- |
| bare | 0.1 | 0.1 | 1.9420 | 0.5130 |
| bare | -0.1 | -0.1 | 1.8725 | 0.4945 |
| bare | 0.1 | -0.1 | 1.9420 | 0.4950 |
| bare | -0.1 | 0.1 | 1.8725 | 0.5135 |
| screened | 0.1 | 0.1 | 1.9313 | 0.5130 |
| screened | -0.1 | -0.1 | 1.9166 | 0.5106 |
| screened | 0.1 | -0.1 | 1.9494 | 0.4924 |
| screened | -0.1 | 0.1 | 1.8972 | 0.5327 |

Half the sum of the two kinds of shift's slopes is the answer to ↑ alone, and half their difference that to ↓ alone. With a row for each spin that answers and a column for each that is shifted, χ₀ = [[0.3475, 0.0000], [0.0000, 0.0925]] and χ = [[0.1672, -0.0938], [-0.0947, 0.1067]]. Then f = χ⁻¹ − χ₀⁻¹ = [[9.02, 10.45], [10.56, 7.83]] eV, and J = (f↑↓ + f↓↑ − f↑↑ − f↓↓) / 4 = 1.04 eV. With no numerical error f↑↓ and f↓↑ would be equal. That formula weighs the two spins equally. Under opposite shifts they really change by a = 0.2610 and b = -0.2015 per eV, and with those weights J = −((f↑↑ − f↓↑)a + (f↑↓ − f↓↓)b) / (2(a − b)) = 1.00 eV. The latter is the one quoted, and moving the printed numbers at random by their rounding moves it by 0.028 eV.

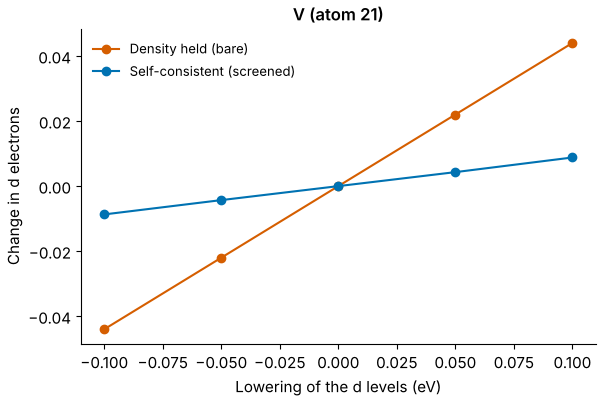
The electrons that one atom's shell gains as its levels are lowered, in the cell of 24 atoms. U is the inverse slope of the screened line less that of the bare one.

#### Results of the linear response

V (atom 21) has U = 9.42 eV in the cell of 48 atoms, from the counts. Its errors are 0.09 eV from the printed digits, 0.15 eV from the difference between counts and energies, 0.01 eV from halving the shift (by the energies), 0.27 eV from the change from the smaller cell, or 0.32 eV in quadrature. Its J is 1.00 ± 0.07 eV, with 0.03 from the printed digits, 0.03 from the weighting of the spins, 0.06 from the cell.

### The U that is adopted

All of this crystal's polymorphs share one U for each element, so that their results can be compared. It was fixed on polymorph S7, and is rounded to 0.1 eV. V takes the U that matches HSE06's moment, since a d shell's sharing of electrons with its neighbours sets bond lengths and magnetic couplings.

| Element | U (eV) | Fixed by |
| --- | --- | --- |
| V | 1.9 | HSE06's moment |

That U was fixed without the runs above, on state S7 of polymorph S7, which gave this scan.

A hybrid functional removes part of the same self-interaction error as a U does, with no parameter for each element. So one way to fix U is to ask at which value r²SCAN+U leaves the same moment on the open shell as HSE06 does. That moment measures how far the shell's electrons are shared with its neighbours. All these runs have the cell of 24 atoms, a 3×2×2 k-mesh and a cutoff of 500 eV, so that they can be compared directly. The U has Dudarev's form, in which it stands for U − J. Every run starts from the orbitals at U = 4 eV, directly or through its neighbours in U, and is restarted if it doesn't settle, sometimes from free atoms. The inputs shown are excerpts, and the cycles shown are the last start's last. HSE06 has PRECFOCK = Fast. In the tables of moments, ion 21 is V, ion 22 is V, ion 23 is V, ion 24 is V.

#### r²SCAN+U at U = 0 eV, in state S7

```
DAV:  12    -0.248179434990E+03   -0.25356E-04   -0.15064E-04  3352   0.109E-01    0.426E-02
DAV:  13    -0.248179450909E+03   -0.15919E-04   -0.52125E-05  3096   0.103E-01
   1 F= -.24817945E+03 E0= -.24817874E+03  d E =-.141712E-02  mag=     6.0000

 magnetization (x)
# of ion       s       p       d       f       tot
   21        0.006   0.009   1.402   0.000   1.417
   22        0.006   0.008   1.315  -0.000   1.329
   23        0.006   0.009   1.402   0.000   1.417
   24        0.006   0.008   1.315  -0.000   1.329
```

| Spin | Highest filled level (eV) | Lowest empty level (eV) |
| --- | --- | --- |
| 1 | 4.6936 | 4.9493 |
| 2 | 4.1461 | 5.4423 |

The gap is 4.9493 − (4.6936) = 0.2557 eV.

#### r²SCAN+U at U = 2 eV, in state S7

```
DAV:  12    -0.243104416342E+03   -0.29633E-04   -0.99041E-05  3040   0.104E-01    0.285E-02
DAV:  13    -0.243104437501E+03   -0.21159E-04   -0.10995E-04  3544   0.107E-01
   1 F= -.24310444E+03 E0= -.24310444E+03  d E =-.554955E-08  mag=     6.0000

 magnetization (x)
# of ion       s       p       d       f       tot
   21        0.006   0.009   1.483   0.000   1.499
   22        0.006   0.009   1.322  -0.000   1.336
   23        0.006   0.009   1.483   0.000   1.499
   24        0.006   0.009   1.322  -0.000   1.336
```

| Spin | Highest filled level (eV) | Lowest empty level (eV) |
| --- | --- | --- |
| 1 | 4.5449 | 5.2857 |
| 2 | 4.2106 | 5.5579 |

The gap is 5.2857 − (4.5449) = 0.7408 eV.

#### r²SCAN+U at U = 4 eV, in state S7

```
ENCUT = 500
LASPH = True
LMAXMIX = 6
EDIFF = 2.4e-05
ISMEAR = 0
SIGMA = 0.1
ISPIN = 2
LDAU = True
LDAUTYPE = 2
LDAUL = -1 -1 -1 2
LDAUU = 0 0 0 4
LDAUJ = 0 0 0 0
METAGGA = R2SCAN
ISTART = 0
ICHARG = 2
```

```
DAV:  40    -0.238380061715E+03   -0.30718E-04   -0.15118E-04  3128   0.157E-01    0.121E-02
DAV:  41    -0.238380068037E+03   -0.63217E-05   -0.11415E-04  2696   0.127E-01
   1 F= -.23838007E+03 E0= -.23838007E+03  d E =-.233386E-08  mag=     6.0001

 magnetization (x)
# of ion       s       p       d       f       tot
   21        0.007   0.010   1.593   0.000   1.609
   22        0.006   0.009   1.296  -0.000   1.311
   23        0.007   0.010   1.593   0.000   1.609
   24        0.006   0.009   1.296  -0.000   1.311
```

| Spin | Highest filled level (eV) | Lowest empty level (eV) |
| --- | --- | --- |
| 1 | 4.4607 | 5.2389 |
| 2 | 4.2378 | 5.6032 |

The gap is 5.2389 − (4.4607) = 0.7782 eV.

#### r²SCAN+U at U = 6 eV, in state S7

```
DAV:  16    -0.234017450945E+03   -0.39164E-04   -0.19797E-04  3832   0.132E-01    0.150E-02
DAV:  17    -0.234017467715E+03   -0.16770E-04   -0.99630E-05  3368   0.811E-02
   1 F= -.23401747E+03 E0= -.23401747E+03  d E =-.109505E-09  mag=     6.0000

 magnetization (x)
# of ion       s       p       d       f       tot
   21        0.007   0.009   1.685   0.000   1.701
   22        0.007   0.009   1.260  -0.000   1.274
   23        0.007   0.009   1.685   0.000   1.701
   24        0.007   0.009   1.260  -0.000   1.274
```

| Spin | Highest filled level (eV) | Lowest empty level (eV) |
| --- | --- | --- |
| 1 | 4.3677 | 5.2219 |
| 2 | 4.2366 | 5.6107 |

The gap is 5.2219 − (4.3677) = 0.8542 eV.

#### r²SCAN+U at U = 8 eV, in state S7

```
DAV:  31    -0.229979865029E+03   -0.39753E-04   -0.21263E-04  3896   0.117E-01    0.968E-03
DAV:  32    -0.229979876334E+03   -0.11305E-04   -0.12056E-04  3336   0.175E-01
   1 F= -.22997988E+03 E0= -.22997988E+03  d E =-.948182E-08  mag=     6.0000

 magnetization (x)
# of ion       s       p       d       f       tot
   21        0.006   0.009   1.722   0.000   1.738
   22        0.007   0.009   1.346  -0.000   1.363
   23        0.006   0.009   1.722   0.000   1.738
   24        0.007   0.009   1.346  -0.000   1.363
```

| Spin | Highest filled level (eV) | Lowest empty level (eV) |
| --- | --- | --- |
| 1 | 4.2509 | 4.9949 |
| 2 | 4.1773 | 5.5818 |

The gap is 4.9949 − (4.2509) = 0.7440 eV.

#### r²SCAN+U at U = 10 eV, in state S7

```
DAV:  36    -0.226354612211E+03   -0.65348E-04   -0.35676E-04  4024   0.256E-01    0.194E-02
DAV:  37    -0.226354635762E+03   -0.23551E-04   -0.16637E-04  3624   0.776E-02
   1 F= -.22635464E+03 E0= -.22634961E+03  d E =-.100428E-01  mag=     6.0007

 magnetization (x)
# of ion       s       p       d       f       tot
   21        0.006   0.009   1.731  -0.000   1.746
   22        0.008   0.011   1.615  -0.001   1.633
   23        0.006   0.009   1.731  -0.000   1.746
   24        0.008   0.011   1.615  -0.001   1.633
```

| Spin | Highest filled level (eV) | Lowest empty level (eV) |
| --- | --- | --- |
| 1 | 4.0615 | 4.1381 |
| 2 | 3.9036 | 5.3467 |

The gap is 4.1381 − (4.0615) = 0.0766 eV.

#### HSE06, in state S7

```
ENCUT = 500
LASPH = True
LMAXMIX = 6
EDIFF = 9.6e-05
ISMEAR = 0
SIGMA = 0.1
ISPIN = 2
GGA = PE
LHFCALC = True
HFSCREEN = 0.20787
PRECFOCK = Fast
ISTART = 1
ICHARG = 0
```

```
DAV:   7    -0.235378149226E+03    0.15076E-03   -0.98326E-04  4568   0.349E-01    0.368E-01
DAV:   8    -0.235378159831E+03   -0.10605E-04   -0.69816E-04  4312   0.265E-01
   1 F= -.23537816E+03 E0= -.23537816E+03  d E =-.118723E-16  mag=     6.0000

 magnetization (x)
# of ion       s       p       d       f       tot
   21        0.005   0.009   1.513   0.000   1.527
   22        0.005   0.008   1.288  -0.000   1.301
   23        0.005   0.009   1.513   0.000   1.527
   24        0.005   0.008   1.288  -0.000   1.301
```

| Spin | Highest filled level (eV) | Lowest empty level (eV) |
| --- | --- | --- |
| 1 | 4.1911 | 5.5855 |
| 2 | 3.7649 | 5.6823 |

The gap is 5.5855 − (4.1911) = 1.3944 eV.

#### Matching, in state S7

HSE06's gap is 1.3944 eV, and the scan's gaps run from 0.0766 to 0.8542 eV. No two neighbouring runs with a gap and HSE06's spin state lie on either side of it, so the gap fixes no U.

The gap reaches half of HSE06's at U = 0 + 2 × (0.6972 − 0.2557) / (0.7408 − 0.2557) = 1.82 eV. No shell that gets a U is given a lower one, so that the crystal stays clearly an insulator, as it is in HSE06.

V's mean moment is 1.4005 μB in HSE06, and 1.3585 and 1.4025 at U = 0 and 2 eV. So U = 0 + 2 × (1.4005 − 1.3585) / (1.4025 − 1.3585) = 1.91 eV. Atom by atom the same working gives 2.55, 4.44, 2.55, 4.44, and those that match have a standard deviation of 0.95 eV. The moment changes by 0.0220 μB per eV there, so its last printed digit is worth 0.05 eV. In quadrature these give ± 0.95 eV, which is numerical only.

### Wall times of this state's scan and responses

```
VASP, r²SCAN+U at U = 4 eV, begun from free atoms: 24 atoms, 3×2×2 k-mesh, 327 s with any restarts, on 16 CPU cores (AMD EPYC)
VASP, r²SCAN+U at U = 2 eV, begun from another U's orbitals: 24 atoms, 3×2×2 k-mesh, 129 s with any restarts, on 16 CPU cores (AMD EPYC)
VASP, r²SCAN+U at U = 0 eV, begun from another U's orbitals: 24 atoms, 3×2×2 k-mesh, 99 s with any restarts, on 16 CPU cores (AMD EPYC)
VASP, r²SCAN+U at U = 6 eV, begun from another U's orbitals: 24 atoms, 3×2×2 k-mesh, 150 s with any restarts, on 16 CPU cores (AMD EPYC)
VASP, r²SCAN+U at U = 8 eV, begun from another U's orbitals: 24 atoms, 3×2×2 k-mesh, 179 s with any restarts, on 16 CPU cores (AMD EPYC)
VASP, r²SCAN+U at U = 10 eV, begun from another U's orbitals: 24 atoms, 3×2×2 k-mesh, 303 s with any restarts, on 16 CPU cores (AMD EPYC)
VASP, HSE06, begun from r²SCAN+U's orbitals: 24 atoms, 3×2×2 k-mesh, 2127 s with any restarts, on 16 CPU cores (AMD EPYC)
VASP, r²SCAN's ground state, from free atoms: 24 atoms, 3×3×2 k-mesh, 398 s with any restarts, on 16 CPU cores (Intel(R) Xeon(R) Processor @ 2.80GHz)
VASP, r²SCAN, with the density held, after a shift of 0 eV on atom 21: 24 atoms, 3×3×2 k-mesh, 43 s with any restarts, on 16 CPU cores (Intel(R) Xeon(R) Processor @ 2.80GHz)
VASP, r²SCAN, with the density held, after a shift of 0.1 eV on atom 21: 24 atoms, 3×3×2 k-mesh, 57 s with any restarts, on 16 CPU cores (Intel(R) Xeon(R) Processor @ 2.80GHz)
VASP, r²SCAN, with the density held, after a shift of -0.1 eV on atom 21: 24 atoms, 3×3×2 k-mesh, 56 s with any restarts, on 16 CPU cores (Intel(R) Xeon(R) Processor @ 2.80GHz)
VASP, r²SCAN, self-consistent, after a shift of 0.1 eV on atom 21: 24 atoms, 3×3×2 k-mesh, 131 s with any restarts, on 16 CPU cores (Intel(R) Xeon(R) Processor @ 2.80GHz)
VASP, r²SCAN, self-consistent, after a shift of -0.1 eV on atom 21: 24 atoms, 3×3×2 k-mesh, 121 s with any restarts, on 16 CPU cores (Intel(R) Xeon(R) Processor @ 2.80GHz)
VASP, r²SCAN, with the density held, after a shift of 0.05 eV on atom 21: 24 atoms, 3×3×2 k-mesh, 51 s with any restarts, on 16 CPU cores (Intel(R) Xeon(R) Processor @ 2.80GHz)
VASP, r²SCAN, with the density held, after a shift of -0.05 eV on atom 21: 24 atoms, 3×3×2 k-mesh, 48 s with any restarts, on 16 CPU cores (Intel(R) Xeon(R) Processor @ 2.80GHz)
VASP, r²SCAN, self-consistent, after a shift of 0.05 eV on atom 21: 24 atoms, 3×3×2 k-mesh, 120 s with any restarts, on 16 CPU cores (Intel(R) Xeon(R) Processor @ 2.80GHz)
VASP, r²SCAN, self-consistent, after a shift of -0.05 eV on atom 21: 24 atoms, 3×3×2 k-mesh, 113 s with any restarts, on 16 CPU cores (Intel(R) Xeon(R) Processor @ 2.80GHz)
VASP, r²SCAN, with the density held, after opposite shifts of 0.1 eV on atom 21: 24 atoms, 3×3×2 k-mesh, 55 s with any restarts, on 16 CPU cores (Intel(R) Xeon(R) Processor @ 2.80GHz)
VASP, r²SCAN, with the density held, after opposite shifts of -0.1 eV on atom 21: 24 atoms, 3×3×2 k-mesh, 55 s with any restarts, on 16 CPU cores (Intel(R) Xeon(R) Processor @ 2.80GHz)
VASP, r²SCAN, self-consistent, after opposite shifts of 0.1 eV on atom 21: 24 atoms, 3×3×2 k-mesh, 140 s with any restarts, on 16 CPU cores (Intel(R) Xeon(R) Processor @ 2.80GHz)
VASP, r²SCAN, self-consistent, after opposite shifts of -0.1 eV on atom 21: 24 atoms, 3×3×2 k-mesh, 131 s with any restarts, on 16 CPU cores (Intel(R) Xeon(R) Processor @ 2.80GHz)
VASP, r²SCAN's ground state, from free atoms: 48 atoms, 2×3×2 k-mesh, 1438 s with any restarts, on 16 CPU cores (AMD EPYC)
VASP, r²SCAN, with the density held, after a shift of 0 eV on atom 21: 48 atoms, 2×3×2 k-mesh, 177 s with any restarts, on 16 CPU cores (AMD EPYC)
VASP, r²SCAN, with the density held, after a shift of 0.1 eV on atom 21: 48 atoms, 2×3×2 k-mesh, 215 s with any restarts, on 16 CPU cores (AMD EPYC)
VASP, r²SCAN, with the density held, after a shift of -0.1 eV on atom 21: 48 atoms, 2×3×2 k-mesh, 212 s with any restarts, on 16 CPU cores (AMD EPYC)
VASP, r²SCAN, self-consistent, after a shift of 0.1 eV on atom 21: 48 atoms, 2×3×2 k-mesh, 384 s with any restarts, on 16 CPU cores (AMD EPYC)
VASP, r²SCAN, self-consistent, after a shift of -0.1 eV on atom 21: 48 atoms, 2×3×2 k-mesh, 374 s with any restarts, on 16 CPU cores (AMD EPYC)
VASP, r²SCAN, with the density held, after opposite shifts of 0.1 eV on atom 21: 48 atoms, 2×3×2 k-mesh, 207 s with any restarts, on 16 CPU cores (AMD EPYC)
VASP, r²SCAN, with the density held, after opposite shifts of -0.1 eV on atom 21: 48 atoms, 2×3×2 k-mesh, 201 s with any restarts, on 16 CPU cores (AMD EPYC)
VASP, r²SCAN, self-consistent, after opposite shifts of 0.1 eV on atom 21: 48 atoms, 2×3×2 k-mesh, 433 s with any restarts, on 16 CPU cores (AMD EPYC)
VASP, r²SCAN, self-consistent, after opposite shifts of -0.1 eV on atom 21: 48 atoms, 2×3×2 k-mesh, 441 s with any restarts, on 16 CPU cores (AMD EPYC)
```

### Limits

The open shells' moments start parallel. That need not be the lowest spin order, so gaps in another order or on another k-mesh will differ. There is no spin–orbit coupling, and the atoms are held where r²SCAN+rVV10 put them. The runs leave out rVV10. A U belongs to the projectors on which it acts, here those of VASP's V_sv_GW, and doesn't carry over to another code or another PAW file. Only the atoms named were shifted. Any other kind of site may answer differently, which the errors leave out. A matched U is a fit to HSE06, and the linear response's is a curvature of r²SCAN's energy, so the two need not agree, and neither's error covers their difference. The adopted U was fixed earlier, on state S7 of polymorph S7, and can differ from this state's.

## Charges and bonding of VBSO3 in polymorph S2

It is one ordered structure, in space group P-1.

Bader's analysis divides space at the surfaces across which the electron density has no gradient, so that each nucleus has a basin. The basins were found in the density of all electrons, rebuilt from the projector-augmented waves, with the weights of Yu and Trinkle in critic2. The smooth valence density was then added up in them, since a grid can't resolve the cusps at the nuclei.

The cell has 24 atoms, and these vectors in Å, which fix the axes x, y and z and all fractional coordinates: a₁ = (5.9795, 0.0101, 0.0225); a₂ = (-2.1337, 5.9819, -0.0365); a₃ = (-1.6878, -0.6687, 8.2071). The density is that of r²SCAN+rVV10 in VASP at 600 eV, on a 4×4×3 mesh of k-points, and is tabulated on a grid of 90×96×128 points. A Hubbard U − J of 1.9 eV on the d shell of V is added, as calculated in VASP for this composition, chosen within the range tried to match HSE06's moment, and the structure is kept as it was relaxed, without a U and with the relaxation's own spins. The spins are in the lowest collinear order that was found for a cell of 24 atoms, with opposed sublattices.

```
       N       E                     dE             d eps       ncg     rms          rms(c)
DAV:   1     0.362767917987E+04    0.36277E+04   -0.76153E+04 11848   0.195E+03
DAV:   2     0.476088994335E+03   -0.31516E+04   -0.30221E+04 17424   0.116E+03
DAV:   3    -0.201879611610E+03   -0.67797E+03   -0.63299E+03 20062   0.601E+02
DAV:   4    -0.327772246215E+03   -0.12589E+03   -0.12100E+03 20984   0.302E+02
DAV:   5    -0.344311834828E+03   -0.16540E+02   -0.16011E+02 20280   0.845E+01
DAV:   6    -0.347159783007E+03   -0.28479E+01   -0.27300E+01 20976   0.341E+01    0.496E+01
DAV:   7    -0.238428959967E+03    0.10873E+03   -0.57550E+01 19536   0.944E+01    0.224E+01
DAV:   8    -0.237245078788E+03    0.11839E+01   -0.35824E+01 19976   0.485E+01    0.204E+01
DAV:   9    -0.238056117733E+03   -0.81104E+00   -0.52751E+00 19560   0.298E+01    0.169E+01
DAV:  10    -0.238309909011E+03   -0.25379E+00   -0.23667E+00 20560   0.172E+01    0.120E+01
DAV:  11    -0.238856158067E+03   -0.54625E+00   -0.27121E+00 20376   0.162E+01    0.747E+00
DAV:  12    -0.239035702227E+03   -0.17954E+00   -0.53332E-01 20432   0.895E+00    0.451E+00
DAV:  13    -0.239078605173E+03   -0.42903E-01   -0.27761E-01 20704   0.662E+00    0.206E+00
DAV:  14    -0.239132651378E+03   -0.54046E-01   -0.91500E-02 20072   0.438E+00    0.115E+00
DAV:  15    -0.239154524496E+03   -0.21873E-01   -0.38122E-02 20728   0.206E+00    0.984E-01
DAV:  16    -0.239165003146E+03   -0.10479E-01   -0.80053E-03 20576   0.103E+00    0.885E-01
DAV:  17    -0.239189300862E+03   -0.24298E-01   -0.21243E-02 20352   0.241E+00    0.758E-01
DAV:  18    -0.239204850956E+03   -0.15550E-01   -0.14890E-02 20800   0.160E+00    0.678E-01
DAV:  19    -0.239224571255E+03   -0.19720E-01   -0.18803E-02 20168   0.232E+00    0.539E-01
DAV:  20    -0.239240170167E+03   -0.15599E-01   -0.26923E-02 20792   0.245E+00    0.445E-01
DAV:  21    -0.239244822890E+03   -0.46527E-02   -0.57504E-03 20336   0.887E-01    0.356E-01
DAV:  22    -0.239255903201E+03   -0.11080E-01   -0.32561E-02 20256   0.314E+00    0.354E-01
DAV:  23    -0.239259641554E+03   -0.37384E-02   -0.71448E-03 20544   0.666E-01    0.258E-01
DAV:  24    -0.239264097183E+03   -0.44556E-02   -0.10201E-02 19680   0.170E+00    0.206E-01
DAV:  25    -0.239266130918E+03   -0.20337E-02   -0.79300E-03 20616   0.111E+00    0.185E-01
DAV:  26    -0.239267097930E+03   -0.96701E-03   -0.12653E-03 20376   0.479E-01    0.101E-01
DAV:  27    -0.239267623543E+03   -0.52561E-03   -0.24658E-03 19752   0.853E-01    0.107E-01
DAV:  28    -0.239267936613E+03   -0.31307E-03   -0.82073E-04 20400   0.345E-01    0.634E-02
DAV:  29    -0.239268181981E+03   -0.24537E-03   -0.12414E-03 19712   0.582E-01    0.547E-02
DAV:  30    -0.239268295108E+03   -0.11313E-03   -0.46825E-04 15344   0.242E-01    0.319E-02
DAV:  31    -0.239268327244E+03   -0.32136E-04   -0.11683E-04 16600   0.125E-01    0.297E-02
DAV:  32    -0.239268356399E+03   -0.29155E-04   -0.42646E-05 11840   0.129E-01    0.208E-02
DAV:  33    -0.239268375056E+03   -0.18657E-04   -0.30136E-05 11872   0.847E-02    0.143E-02
DAV:  34    -0.239268378805E+03   -0.37491E-05   -0.30369E-05 10256   0.132E-01
   1 F= -.23926838E+03 E0= -.23926838E+03  d E =-.108005E-22  mag=    -0.0000
```

This is critic2's table, with the atoms in order of atomic number. Volumes are in bohr³, each of 0.14818 Å³. The last column has the valence electrons in each basin, and the columns cp, ncp and mult, which label the sites, aren't used. Nor are Pop and Lap, the sums of the whole density and its Laplacian, which the cusps spoil.

```
* Integrated atomic properties
# Integrable properties 1 to 4
# Id   cp   ncp   Name  Z   mult     Volume            Pop             Lap          electrons
  1    1    1      B    5   --   1.05458462E+01  2.58473097E+00  1.74219364E-02  5.86411113E-01
  2    2    2      B    5   --   1.06661817E+01  2.58862888E+00  4.19531349E-01  5.94524200E-01
  3    3    1      B    5   --   1.05457423E+01  2.58472890E+00  1.74201578E-02  5.86414186E-01
  4    4    2      B    5   --   1.06661016E+01  2.58862618E+00  4.19528063E-01  5.94516953E-01
  5    5    3      O    8   --   8.78637566E+01  9.43892721E+00 -5.60139182E-01  7.47244436E+00
  6    6    4      O    8   --   7.93597470E+01  9.45838795E+00  1.63255044E+00  7.49314619E+00
  7    7    3      O    8   --   8.78633321E+01  9.43891435E+00 -5.60060306E-01  7.47246400E+00
  8    8    5      O    8   --   8.84642912E+01  9.01013053E+00 -3.12636804E-01  6.98975518E+00
  9    9    4      O    8   --   7.93600921E+01  9.45841334E+00  1.63182183E+00  7.49316625E+00
  10   10   6      O    8   --   1.11371505E+02  9.66333122E+00 -1.45136117E-01  7.63099866E+00
  11   11   7      O    8   --   8.02860440E+01  9.44126696E+00 -9.78244876E-01  7.44438620E+00
  12   12   8      O    8   --   9.83693211E+01  9.41543442E+00  1.33653917E+00  7.40660390E+00
  13   13   7      O    8   --   8.02863507E+01  9.44129227E+00 -9.78318760E-01  7.44439174E+00
  14   14   5      O    8   --   8.84642008E+01  9.01009260E+00 -3.12579312E-01  6.98976252E+00
  15   15   8      O    8   --   9.83701496E+01  9.41546529E+00  1.33658035E+00  7.40658381E+00
  16   16   6      O    8   --   1.11371275E+02  9.66333197E+00 -1.45096862E-01  7.63096551E+00
  17   17   9      S    16  --   1.62384520E+02  1.66677772E+01 -1.20417559E-02  6.24657824E+00
  18   18   10     S    16  --   1.55387679E+02  1.60175130E+01  5.35649009E-02  6.21371510E+00
  19   19   9      S    16  --   1.62384155E+02  1.66677593E+01 -1.19837926E-02  6.24656990E+00
  20   20   10     S    16  --   1.55387997E+02  1.60175354E+01  5.35817836E-02  6.21373678E+00
  21   21   11     V    23  --   5.31768847E+01  2.04749296E+01 -2.34058766E+00  1.09666370E+01
  22   22   12     V    23  --   5.36120534E+01  2.04137562E+01  8.89867594E-01  1.09548126E+01
  23   23   11     V    23  --   5.31765230E+01  2.04748629E+01 -2.34143041E+00  1.09666180E+01
  24   24   12     V    23  --   5.36119869E+01  2.04137637E+01  8.89848248E-01  1.09547962E+01
------------------------------------------------------------------------------------------------
  Sum                            1.98297574E+03  2.70349600E+02 -3.68893804E-12  1.59999998E+02
```

critic2 took 3.0 s, reading the grids included, with 16 threads (AMD EPYC).

The basins hold 160.000 of the cell's 160 valence electrons, and fill 293.85 of its 293.85 Å³. An atom's charge is the valence count that the calculation gives it, less the electrons N in its basin. Its radius is that of a sphere of the basin's volume.

The moments are sums of VASP's spin density in soft-edged spheres round the atoms, as large as can be without overlapping (radii O 0.61 Å, V 0.78 Å). They miss the spin between the spheres, so they can lie below VASP's projected moments.

| Site | Atoms | Fractional position | Valence | N | Charge (e) | Volume (Å³) | Radius (Å) | Moment in a sphere (μB) |
| --- | --- | --- | --- | --- | --- | --- | --- | --- |
| V1 | 2 | 0.314 0.233 0.182 | 13 | 10.967 | +2.033 | 7.88 | 1.23 | +1.16, -1.16 |
| V2 | 2 | 0.492 0.184 0.859 | 13 | 10.955 | +2.045 | 7.94 | 1.24 | -1.03, +1.03 |
| B1 | 2 | 0.980 0.753 0.148 | 3 | 0.586 | +2.414 | 1.56 | 0.72 | 0.00, 0.00 |
| B2 | 2 | 0.142 0.684 0.818 | 3 | 0.595 | +2.405 | 1.58 | 0.72 | 0.00, 0.00 |
| S1 | 2 | 0.543 0.272 0.462 | 6 | 6.247 | -0.247 | 24.06 | 1.79 | -0.05, +0.05 |
| S2 | 2 | 0.703 0.916 0.426 | 6 | 6.214 | -0.214 | 23.03 | 1.76 | -0.04, +0.04 |
| O1 | 2 | 0.782 0.110 0.826 | 6 | 7.472 | -1.472 | 13.02 | 1.46 | 0.00, 0.00 |
| O2 | 2 | 0.384 0.820 0.886 | 6 | 7.493 | -1.493 | 11.76 | 1.41 | +0.01, -0.01 |
| O3 | 2 | 0.587 0.465 0.837 | 6 | 6.990 | -0.990 | 13.11 | 1.46 | +0.17, -0.17 |
| O4 | 2 | 0.921 0.542 0.197 | 6 | 7.631 | -1.631 | 16.50 | 1.58 | 0.00, 0.00 |
| O5 | 2 | 0.798 0.824 0.067 | 6 | 7.444 | -1.444 | 11.90 | 1.42 | -0.01, +0.01 |
| O6 | 2 | 0.025 0.221 0.233 | 6 | 7.407 | -1.407 | 14.58 | 1.52 | -0.01, +0.01 |

For an error bar the charges were found again in r²SCAN+U with lighter settings: 500 eV, a 2×2×1 mesh, a grid of 72×80×100 points and no rVV10.

```
* Integrated atomic properties
# Integrable properties 1 to 4
# Id   cp   ncp   Name  Z   mult     Volume            Pop             Lap          electrons
  1    1    1      B    5   --   1.10141913E+01  2.59179507E+00  2.78392919E-02  6.05636362E-01
  2    2    2      B    5   --   1.12184445E+01  2.60813834E+00 -5.36494048E-02  6.15402936E-01
  3    3    1      B    5   --   1.10141913E+01  2.59179507E+00  2.78392919E-02  6.05636362E-01
  4    4    2      B    5   --   1.12184445E+01  2.60813834E+00 -5.36494048E-02  6.15402936E-01
  5    5    3      O    8   --   8.77560094E+01  9.39090953E+00  4.88170645E-01  7.46589496E+00
  6    6    4      O    8   --   7.91452384E+01  9.41217990E+00 -2.41177101E-01  7.48586624E+00
  7    7    3      O    8   --   8.77560094E+01  9.39090953E+00  4.88170645E-01  7.46589496E+00
  8    8    5      O    8   --   8.85976306E+01  8.95135824E+00 -4.55789648E-01  6.98510364E+00
  9    9    4      O    8   --   7.91452384E+01  9.41217990E+00 -2.41177101E-01  7.48586624E+00
  10   10   6      O    8   --   1.11398779E+02  9.57498292E+00  1.80382964E-01  7.62024073E+00
  11   11   7      O    8   --   8.00739827E+01  9.38296827E+00  2.84590512E-01  7.43657578E+00
  12   12   8      O    8   --   9.81123886E+01  9.37975481E+00  1.10537033E+00  7.39722202E+00
  13   13   7      O    8   --   8.00739827E+01  9.38296827E+00  2.84590512E-01  7.43657578E+00
  14   14   5      O    8   --   8.85976306E+01  8.95135824E+00 -4.55789648E-01  6.98510364E+00
  15   15   8      O    8   --   9.81123886E+01  9.37975481E+00  1.10537033E+00  7.39722202E+00
  16   16   6      O    8   --   1.11398779E+02  9.57498292E+00  1.80382964E-01  7.62024073E+00
  17   17   9      S    16  --   1.62235500E+02  1.66445802E+01  2.68708092E-01  6.24334851E+00
  18   18   10     S    16  --   1.54940275E+02  1.55212782E+01 -2.48899852E-01  6.21040035E+00
  19   19   9      S    16  --   1.62235500E+02  1.66445802E+01  2.68708092E-01  6.24334851E+00
  20   20   10     S    16  --   1.54940275E+02  1.55212782E+01 -2.48899852E-01  6.21040035E+00
  21   21   11     V    23  --   5.32313844E+01  2.02552200E+01 -2.81247309E-01  1.09690430E+01
  22   22   12     V    23  --   5.37640433E+01  2.01316001E+01 -1.07429852E+00  1.09652641E+01
  23   23   11     V    23  --   5.32313844E+01  2.02552200E+01 -2.81247309E-01  1.09690430E+01
  24   24   12     V    23  --   5.37640433E+01  2.01316001E+01 -1.07429852E+00  1.09652641E+01
------------------------------------------------------------------------------------------------
  Sum                            1.98297574E+03  2.67689531E+02 -9.49684775E-13  1.59999997E+02
```

critic2 took 1.4 s, reading the grids included, with 16 threads (AMD EPYC).

Then they were found with those settings in the hybrid HSE06, with no U.

```
       N       E                     dE             d eps       ncg     rms          rms(c)
DAV:   1    -0.235677530112E+03   -0.23568E+03   -0.26174E+00  2320   0.194E+01    0.152E+00
DAV:   2    -0.235711880505E+03   -0.34350E-01   -0.25419E-01  2936   0.559E+00    0.128E+00
DAV:   3    -0.235707889229E+03    0.39913E-02   -0.43927E-02  2916   0.212E+00    0.102E+00
DAV:   4    -0.235707048094E+03    0.84113E-03   -0.13799E-02  2784   0.110E+00    0.750E-01
DAV:   5    -0.235706546604E+03    0.50149E-03   -0.28236E-03  1848   0.551E-01    0.570E-01
DAV:   6    -0.235706120661E+03    0.42594E-03   -0.13711E-03  1400   0.452E-01    0.432E-01
DAV:   7    -0.235705883317E+03    0.23734E-03   -0.11321E-03  1256   0.419E-01    0.327E-01
DAV:   8    -0.235705803748E+03    0.79569E-04   -0.88602E-04  1200   0.416E-01    0.247E-01
DAV:   9    -0.235705792806E+03    0.10942E-04   -0.65197E-04  1112   0.384E-01    0.189E-01
DAV:  10    -0.235705813838E+03   -0.21032E-04   -0.51577E-04  1104   0.381E-01    0.147E-01
DAV:  11    -0.235705853489E+03   -0.39651E-04   -0.49632E-04  1072   0.345E-01    0.116E-01
DAV:  12    -0.235705898648E+03   -0.45159E-04   -0.43941E-04  1072   0.340E-01    0.936E-02
DAV:  13    -0.235705941216E+03   -0.42568E-04   -0.37223E-04  1072   0.303E-01    0.769E-02
DAV:  14    -0.235705978957E+03   -0.37742E-04   -0.31116E-04  1072   0.294E-01
   1 F= -.23570598E+03 E0= -.23570598E+03  d E =-.394505E-56  mag=    -0.0000
```

```
* Integrated atomic properties
# Integrable properties 1 to 4
# Id   cp   ncp   Name  Z   mult     Volume            Pop             Lap          electrons
  1    1    1      B    5   --   1.12691605E+01  2.60653521E+00  2.85836565E-02  6.20285556E-01
  2    2    2      B    5   --   1.14585525E+01  2.62283467E+00 -5.60527261E-02  6.30014721E-01
  3    3    1      B    5   --   1.12691604E+01  2.60653522E+00  2.85835272E-02  6.20285589E-01
  4    4    2      B    5   --   1.14585574E+01  2.62283477E+00 -5.60522005E-02  6.30014629E-01
  5    5    3      O    8   --   8.75971566E+01  9.39096633E+00  4.85485691E-01  7.46568105E+00
  6    6    4      O    8   --   7.89895867E+01  9.41211383E+00 -2.52283795E-01  7.48556958E+00
  7    7    3      O    8   --   8.75971650E+01  9.39096608E+00  4.85485926E-01  7.46568124E+00
  8    8    5      O    8   --   8.83920387E+01  8.94433018E+00 -4.58418373E-01  6.97803872E+00
  9    9    4      O    8   --   7.89895870E+01  9.41211381E+00 -2.52286928E-01  7.48556942E+00
  10   10   6      O    8   --   1.11409854E+02  9.56979890E+00  1.88081916E-01  7.61510180E+00
  11   11   7      O    8   --   7.98933855E+01  9.38172178E+00  2.75356253E-01  7.43511698E+00
  12   12   8      O    8   --   9.81837708E+01  9.38600315E+00  1.05458949E+00  7.40320238E+00
  13   13   7      O    8   --   7.98933855E+01  9.38172153E+00  2.75357589E-01  7.43511718E+00
  14   14   5      O    8   --   8.83920706E+01  8.94433044E+00 -4.58417275E-01  6.97804074E+00
  15   15   8      O    8   --   9.81837860E+01  9.38600340E+00  1.05458878E+00  7.40320316E+00
  16   16   6      O    8   --   1.11409853E+02  9.56979901E+00  1.88083281E-01  7.61510175E+00
  17   17   9      S    16  --   1.61962611E+02  1.66335490E+01  2.65922901E-01  6.23264517E+00
  18   18   10     S    16  --   1.54648392E+02  1.55118675E+01 -2.47410793E-01  6.20130582E+00
  19   19   9      S    16  --   1.61962633E+02  1.66335500E+01  2.65936702E-01  6.23264592E+00
  20   20   10     S    16  --   1.54648405E+02  1.55118680E+01 -2.47411996E-01  6.20130644E+00
  21   21   11     V    23  --   5.37140988E+01  2.02680398E+01 -2.31460746E-01  1.09823394E+01
  22   22   12     V    23  --   5.39692092E+01  2.01171067E+01 -1.05239632E+00  1.09506948E+01
  23   23   11     V    23  --   5.37141069E+01  2.02680399E+01 -2.31466168E-01  1.09823401E+01
  24   24   12     V    23  --   5.39692099E+01  2.01171065E+01 -1.05239838E+00  1.09506950E+01
------------------------------------------------------------------------------------------------
  Sum                            1.98297574E+03  2.67689736E+02 -1.85940152E-12  1.59999997E+02
```

The error bar is the root of the sum of the squares of the two changes in each element's mean. It covers the settings and the choice between these two functionals, and not the choice of how to divide space.

| Element | First run (e) | Lighter settings (e) | HSE06 (e) | ± |
| --- | --- | --- | --- | --- |
| V | +2.039 | +2.033 | +2.034 | 0.006 |
| B | +2.410 | +2.389 | +2.375 | 0.025 |
| S | -0.230 | -0.227 | -0.217 | 0.010 |
| O | -1.406 | -1.398 | -1.397 | 0.008 |

Hirshfeld's rule divides space otherwise. It shares the density at each point among the atoms in proportion to their free, neutral densities, and usually gives smaller charges. Here it was applied to the smooth valence density of the first run.

```
* Integrated atomic properties
# Integrable properties 1 to 4
# Id   cp   ncp   Name  Z   mult     Volume            Pop             Lap          electrons
  1    1    1      B    5   --   7.29473538E+01  4.69453605E+00  4.11866121E+00  2.71964858E+00
  2    2    2      B    5   --   7.49453181E+01  4.70699581E+00  4.09378675E+00  2.73610498E+00
  3    3    1      B    5   --   7.29473538E+01  4.69454273E+00  4.11865502E+00  2.71964440E+00
  4    4    2      B    5   --   7.49453181E+01  4.70698959E+00  4.09378771E+00  2.73611458E+00
  5    5    3      O    8   --   5.15711458E+01  8.23084121E+00 -2.78586472E+00  6.25903931E+00
  6    6    4      O    8   --   4.71377509E+01  8.20695296E+00 -2.97780529E+00  6.23785704E+00
  7    7    3      O    8   --   5.15711458E+01  8.23084260E+00 -2.78583645E+00  6.25905555E+00
  8    8    5      O    8   --   5.72670356E+01  8.28676522E+00 -1.94930232E+00  6.26913870E+00
  9    9    4      O    8   --   4.71377509E+01  8.20697071E+00 -2.97782010E+00  6.23785713E+00
  10   10   6      O    8   --   6.06821381E+01  8.23747534E+00 -2.97938580E+00  6.19011884E+00
  11   11   7      O    8   --   4.86353284E+01  8.25446138E+00 -2.73865051E+00  6.25265368E+00
  12   12   8      O    8   --   5.88608828E+01  8.29377651E+00 -2.46174328E+00  6.27811160E+00
  13   13   7      O    8   --   4.86353284E+01  8.25446995E+00 -2.73867786E+00  6.25264771E+00
  14   14   5      O    8   --   5.72670356E+01  8.28673685E+00 -1.94925343E+00  6.26913702E+00
  15   15   8      O    8   --   5.88608828E+01  8.29379429E+00 -2.46175425E+00  6.27810146E+00
  16   16   6      O    8   --   6.06821381E+01  8.23747324E+00 -2.97938281E+00  6.19010694E+00
  17   17   9      S    16  --   1.45007255E+02  1.63872542E+01 -3.03314466E-01  5.97160896E+00
  18   18   10     S    16  --   1.40299343E+02  1.57661215E+01 -2.22258459E-01  5.96813611E+00
  19   19   9      S    16  --   1.45007255E+02  1.63872427E+01 -3.03301209E-01  5.97160387E+00
  20   20   10     S    16  --   1.40299343E+02  1.57661364E+01 -2.22268578E-01  5.96814644E+00
  21   21   11     V    23  --   1.19099960E+02  2.20916867E+01  4.14937135E+00  1.25709660E+01
  22   22   12     V    23  --   1.15034357E+02  2.20179449E+01  4.05647429E+00  1.25466284E+01
  23   23   11     V    23  --   1.19099960E+02  2.20916374E+01  4.14942212E+00  1.25709476E+01
  24   24   12     V    23  --   1.15034357E+02  2.20179521E+01  4.05646108E+00  1.25466235E+01
------------------------------------------------------------------------------------------------
  Sum                            1.98297574E+03  2.70349600E+02  5.25917088E-11  1.59999998E+02
```

critic2 took 6.2 s, reading the grids included, with 16 threads (AMD EPYC).

| Element | Valence | Mean N | Hirshfeld charge (e) | Bader charge (e) |
| --- | --- | --- | --- | --- |
| V | 13 | 12.559 | +0.441 | +2.039 |
| B | 3 | 2.728 | +0.272 | +2.410 |
| S | 6 | 5.970 | +0.030 | -0.230 |
| O | 6 | 6.248 | -0.248 | -1.406 |

The nominal charges are oxidation states that were assumed with the composition, and not calculated, so they need not be this structure's. Against them the mean Bader charges are V +2.04 for +5 (41%), B +2.41 for +3 (80%), S -0.23 for -2 (12%) and O -1.41 for -2 (70%).

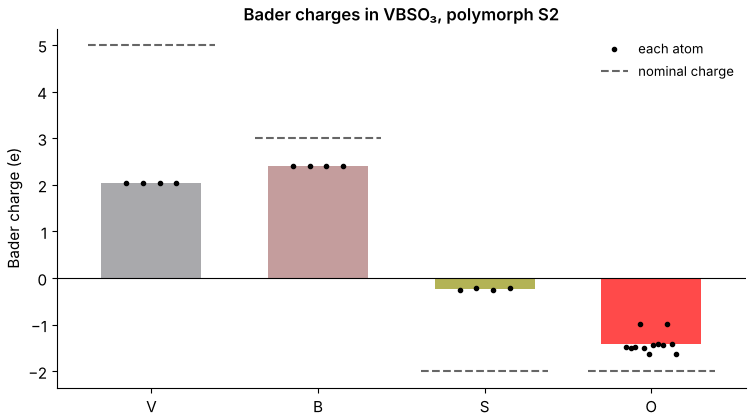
The Bader charge of each atom (dots) and each element's mean (bars), with the assumed nominal charges (dashed).

Neighbours are pairs with no third atom in the sphere that they span, and within 1.2 times either atom's nearest distance, with each distance scaled by the two covalent radii. A contact with under a fifth of the density of the densest one between the same elements is left out, as is one whose line dips twice. Along each pair's straight line the density of all electrons was interpolated, and its least value found. That lies close to the bond critical point of an unbent bond. It is low where closed shells touch, and higher where electrons are shared. Its place divides the distance into two radii.

| Pair | Distance (Å) | In the cell | Least density (e/Å³) | First radius (Å) | Second radius (Å) |
| --- | --- | --- | --- | --- | --- |
| B2–O6 | 1.339 | 2 | 1.545 | 0.44 | 0.90 |
| B2–O4 | 1.357 | 2 | 1.379 | 0.45 | 0.91 |
| B1–O4 | 1.358 | 2 | 1.378 | 0.45 | 0.91 |
| B1–O1 | 1.369 | 2 | 1.423 | 0.45 | 0.92 |
| B1–O5 | 1.376 | 2 | 1.410 | 0.45 | 0.92 |
| B2–O2 | 1.411 | 2 | 1.283 | 0.47 | 0.95 |
| S1–S2 | 1.969 | 2 | 1.183 | 0.98 | 0.98 |
| V2–O3 | 1.709 | 2 | 1.288 | 0.87 | 0.84 |
| V1–O3 | 1.822 | 2 | 0.914 | 0.91 | 0.91 |
| V1–O6 | 1.838 | 2 | 0.876 | 0.92 | 0.92 |
| V2–O5 | 1.945 | 2 | 0.679 | 0.95 | 0.99 |
| V2–O1 | 2.009 | 2 | 0.571 | 0.98 | 1.02 |
| V1–O5 | 2.053 | 2 | 0.501 | 1.01 | 1.05 |
| V1–O1 | 2.055 | 2 | 0.511 | 1.01 | 1.05 |
| V1–O2 | 2.118 | 2 | 0.428 | 1.02 | 1.10 |
| V2–O2 | 2.129 | 2 | 0.423 | 1.02 | 1.11 |
| V2–O2 | 2.214 | 2 | 0.351 | 1.06 | 1.15 |
| V2–S2 | 2.420 | 2 | 0.466 | 1.06 | 1.36 |
| V1–S1 | 2.445 | 2 | 0.421 | 1.08 | 1.37 |

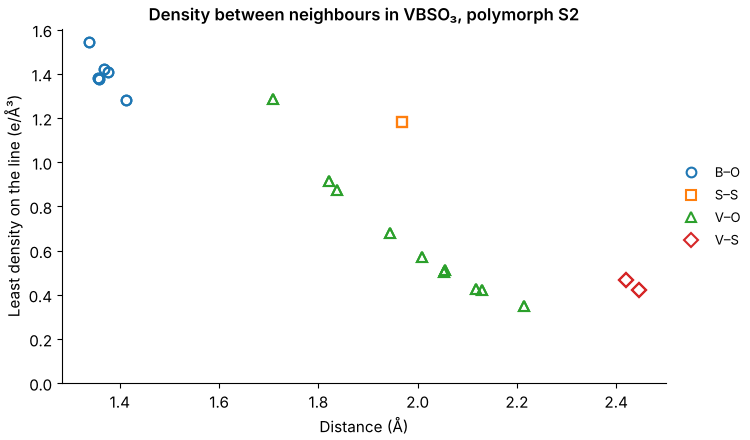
The least electron density on the straight line between each pair of neighbours, against their distance.

This is the density in e/Å³ along the densest contact of each pair of elements, against the share of the way from the first atom to the second.

| Share | B–O, 1.34 Å | S–S, 1.97 Å | V–O, 1.71 Å | V–S, 2.42 Å |
| --- | --- | --- | --- | --- |
| 0.15 | 12.9 | 18.1 | 20.6 | 11.4 |
| 0.20 | 4.65 | 4.78 | 12.2 | 6.72 |
| 0.25 | 2.24 | 1.97 | 8.95 | 3.2 |
| 0.30 | 1.61 | 1.46 | 5.75 | 1.47 |
| 0.35 | 1.56 | 1.33 | 3.46 | 0.761 |
| 0.40 | 1.71 | 1.25 | 2.14 | 0.513 |
| 0.45 | 1.96 | 1.2 | 1.5 | 0.466 |
| 0.50 | 2.29 | 1.18 | 1.29 | 0.514 |
| 0.55 | 2.71 | 1.2 | 1.39 | 0.624 |
| 0.60 | 3.27 | 1.25 | 1.73 | 0.792 |
| 0.65 | 3.98 | 1.33 | 2.32 | 1.01 |
| 0.70 | 4.86 | 1.45 | 3.2 | 1.26 |
| 0.75 | 5.87 | 1.96 | 4.42 | 1.51 |
| 0.80 | 7.26 | 4.78 | 5.93 | 2.16 |
| 0.85 | 12.2 | 18.1 | 7.99 | 7.05 |

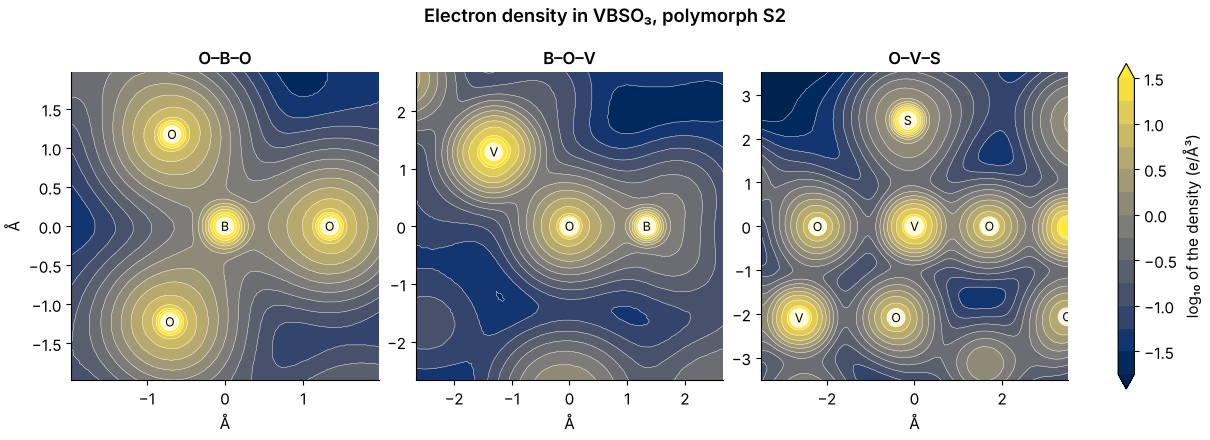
The density of all electrons in planes through O–B–O, B–O–V and O–V–S, with contours a quarter of a decade apart. Atoms within 0.35 Å of a plane are labelled.

The electron localisation function, ELF, is near 1 where electrons pair, 0.5 in a uniform gas, and near 0 between closed shells. It was found from the smooth valence orbitals, as the mean of the two spins', on a grid of 36×40×50 points, so it is only qualitative near a nucleus, and means nothing inside the cores. These are its values along the same lines.

| Share | B–O | S–S | V–O | V–S |
| --- | --- | --- | --- | --- |
| 0.25 | 0.47 | 0.52 | 0.76 | 0.62 |
| 0.30 | 0.67 | 0.68 | 0.73 | 0.41 |
| 0.35 | 0.80 | 0.77 | 0.59 | 0.21 |
| 0.40 | 0.86 | 0.81 | 0.40 | 0.17 |
| 0.45 | 0.88 | 0.82 | 0.24 | 0.36 |
| 0.50 | 0.88 | 0.82 | 0.24 | 0.65 |
| 0.55 | 0.88 | 0.82 | 0.43 | 0.85 |
| 0.60 | 0.86 | 0.81 | 0.66 | 0.92 |
| 0.65 | 0.82 | 0.77 | 0.78 | 0.93 |
| 0.70 | 0.75 | 0.68 | 0.82 | 0.92 |
| 0.75 | 0.64 | 0.52 | 0.80 | 0.89 |

| Pair | Mean ELF where the density is least |
| --- | --- |
| B–O | 0.74 |
| S–S | 0.82 |
| V–O | 0.16 |
| V–S | 0.28 |

Only the outer shell of B counts in this ELF, which raises it beside that element even where a bond is ionic. A high value there doesn't show covalent bonding.

Its maxima above 0.6 that lie over 0.45 Å from every nucleus mark bonding pairs, lone pairs, or the closed outer shell of an anion or a cation. One this close to a heavy atom can lie inside its core. In a void with almost no density the function is unreliable. Those over 0.5 Å beyond the nearest atom's covalent radius aren't listed. This is the highest beside each site.

| Nearest site | ELF | Fractional position | Distance (Å) | Next nearest | Its distance (Å) |
| --- | --- | --- | --- | --- | --- |
| S1 | 0.95 | 0.333 0.625 0.480 | 0.86 | S2 | 2.49 |
| S2 | 0.95 | 0.167 0.025 0.520 | 0.79 | S1 | 2.42 |
| O5 | 0.89 | 0.889 0.800 0.120 | 0.69 | B1 | 0.71 |
| O2 | 0.88 | 0.278 0.750 0.840 | 0.68 | B2 | 0.76 |
| B2 | 0.88 | 0.944 0.275 0.200 | 0.65 | O6 | 0.70 |
| O1 | 0.88 | 0.111 0.825 0.160 | 0.62 | B1 | 0.75 |
| O6 | 0.88 | 0.000 0.125 0.240 | 0.58 | B2 | 1.72 |
| O4 | 0.87 | 0.056 0.350 0.820 | 0.67 | B1 | 0.69 |
| O3 | 0.85 | 0.417 0.450 0.160 | 0.55 | V1 | 1.34 |
| V1 | 0.82 | 0.361 0.250 0.140 | 0.48 | O3 | 1.73 |
| V2 | 0.81 | 0.528 0.775 0.100 | 0.49 | O3 | 1.60 |

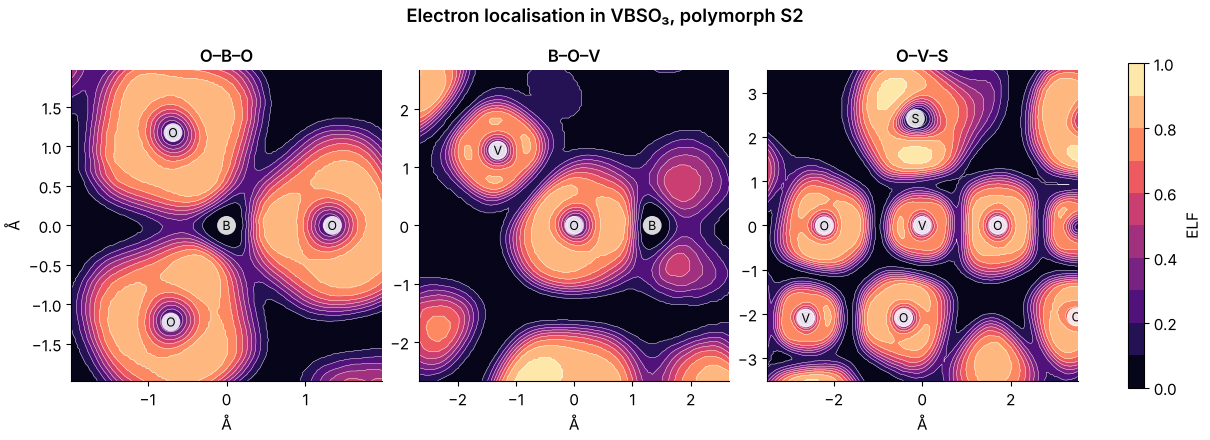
The electron localisation function of the valence electrons in planes through O–B–O, B–O–V and O–V–S. Atoms within 0.35 Å of a plane are labelled, and values inside their cores mean nothing. Any specks or ragged edges where the density is low are numerical noise.

VASP averages an electron's electrostatic energy in the smooth density over a small sphere round each nucleus. Between atoms of one element, a lower energy tends to bind the core electrons more tightly. It isn't a core level, which also feels exchange and correlation, and the true shape of the atom's own shells inside its sphere. So calculated core levels can split by more or less. These are VASP's values in eV, with the atoms in order of atomic number.

```
 average (electrostatic) potential at core
       1 -30.1485       2 -30.0810       3 -30.1486       4 -30.0811       5-120.0946
       6-120.5134       7-120.0941       8-120.4359       9-120.5141      10-120.3692
      11-119.9638      12-119.5280      13-119.9642      14-120.4357      15-119.5280
      16-120.3691      17-140.1842      18-140.2479      19-140.1841      20-140.2480
      21-102.5001      22-103.0430      23-102.5007      24-103.0433
```

| Site | Energy at the core (eV) | Below the element's mean (eV) | Madelung potential of the Bader charges (V) | Of the nominal charges (V) |
| --- | --- | --- | --- | --- |
| V1 | -102.500 | -0.27 | -22.20 | -43.48 |
| V2 | -103.043 | +0.27 | -21.76 | -40.63 |
| B1 | -30.149 | +0.03 | -33.35 | -35.96 |
| B2 | -30.081 | -0.03 | -33.23 | -37.69 |
| S1 | -140.184 | -0.03 | +0.67 | +0.70 |
| S2 | -140.248 | +0.03 | +0.37 | +1.26 |
| O1 | -120.094 | -0.06 | +22.38 | +39.45 |
| O2 | -120.514 | +0.36 | +22.74 | +44.89 |
| O3 | -120.436 | +0.28 | +14.52 | +38.40 |
| O4 | -120.369 | +0.22 | +28.05 | +36.85 |
| O5 | -119.964 | -0.19 | +22.35 | +44.98 |
| O6 | -119.528 | -0.62 | +21.07 | +32.85 |

The Madelung potentials are Ewald sums over point charges at the other nuclei. A higher one binds electrons more tightly, but it leaves out the atom's own charge and the shapes of its neighbours, so it need not follow small shifts. Their energy, E = ½ Σ qV, is -18.30 eV per atom with the Bader charges and -46.68 with the nominal ones.

## Elastic constants of VBSO3, polymorph S2

The elastic tensor says how hard the crystal is to deform in each way, and so whether it is mechanically stable, how stiff a polycrystal or a film of it would be, and how fast sound travels in it. It is found here by straining the cell a little, relaxing the atoms and reading the stress.

### The set-up

The calculations are in VASP, with the projector augmented-wave method, plane waves up to 600 eV and r²SCAN+rVV10 with a Hubbard U of 1.9 eV on V's d shell (fitted to HSE06's moment). The cell has 24 atoms, and its k-mesh is 4×3×3, centred on Γ. There is no spin–orbit coupling. Every distorted cell keeps that mesh and the same Fourier grids, of which the finer is 90×96×128, so that the errors of the grids cancel between cells. VASP calculates one fixed geometry at a time, which is called a point, and a quasi-Newton optimiser outside it moves the atoms between points, with a first guess at the curvatures that it corrects as it goes. The U comes from a separate calculation on this compound, and is held fixed as the cell is strained. No error bar here covers its uncertainty. The spins are in the lowest collinear order that fits this cell. A larger cell may hold a lower one. The cell's moment is 0.00 μB, and the moments within the atoms' spheres are 1.25, -0.85, -1.25, 0.85 μB on V.

The U and these settings move the minimum a little, so the cell was relaxed again, from where an earlier relaxation had ended, and then the atoms alone. The points' volumes were 293.85, 299.76, 296.11, 297.45, 297.11, 296.79, 297.10, 297.21, 297.14, 297.14, 297.14, 297.14, 297.14, 297.14 and 297.14 Å³. The second is a deliberate change, which tests the stress against the energy. A soft crystal's stress depends strongly on where its atoms sit, so the limit on forces is 3 meV/Å, or 6 after eight points. VASP's input for the last of these points was:

```
ENCUT = 600
PREC = Normal
LASPH = True
GGA_COMPAT = False
LMAXMIX = 6
LREAL = False
ISIF = 2
ALGO = Normal
EDIFF = 1.2e-06
NELM = 100
NELMIN = 14
NBANDS = 102
ISMEAR = 0
SIGMA = 0.03
NGXF = 90
NGYF = 96
NGZF = 128
NGX = 40
NGY = 40
NGZ = 54
AMIX = 0.2
AMIX_MAG = 0.6
BMIX_MAG = 0.3
AMIN = 0.03
ISPIN = 2
MAGMOM = 0.0 0.0 0.0 0.0 0.0 0.0 0.0 0.0 0.0 0.0 0.0 0.0 0.0 0.0 0.0 0.0 0.0 0.0 0.0 0.0 1.415 -1.324 -1.415 1.324
LDAU = True
LDAUTYPE = 2
LDAUL = -1 -1 -1 2
LDAUU = 0.0 0.0 0.0 1.9
LDAUJ = 0 0 0 0
METAGGA = R2SCAN
LUSE_VDW = True
IVDW_NL = 2
BPARAM = 11.95
CPARAM = 0.0093
```

At the first point the electrons settled in these cycles, whose columns are the step, the energy in eV, its change, the change of the band energy, the number of evaluations, and the residuals of the orbitals and of the density:

```
DAV:   1     0.362425277593E+04    0.36243E+04   -0.76229E+04  8680   0.196E+03
DAV:   2     0.470451925488E+03   -0.31538E+04   -0.30242E+04 12800   0.116E+03
DAV:   3    -0.200966499113E+03   -0.67142E+03   -0.62642E+03 14638   0.601E+02
DAV:   4    -0.327510505528E+03   -0.12654E+03   -0.12148E+03 15376   0.303E+02
DAV:   5    -0.344179872078E+03   -0.16669E+02   -0.16098E+02 14808   0.835E+01
DAV:   6    -0.347072843667E+03   -0.28930E+01   -0.27712E+01 15360   0.343E+01    0.497E+01
DAV:   7    -0.238452218558E+03    0.10862E+03   -0.57979E+01 14264   0.943E+01    0.225E+01
DAV:   8    -0.237354101243E+03    0.10981E+01   -0.35813E+01 14592   0.487E+01    0.212E+01
DAV:   9    -0.237945617675E+03   -0.59152E+00   -0.52569E+00 14296   0.299E+01    0.172E+01
DAV:  10    -0.238212116140E+03   -0.26650E+00   -0.24454E+00 14976   0.176E+01    0.121E+01
DAV:  11    -0.238802892849E+03   -0.59078E+00   -0.31126E+00 14896   0.175E+01    0.738E+00
DAV:  12    -0.238968194652E+03   -0.16530E+00   -0.61729E-01 15040   0.996E+00    0.459E+00
DAV:  13    -0.239008079525E+03   -0.39885E-01   -0.32143E-01 14936   0.686E+00    0.216E+00
DAV:  14    -0.239072723365E+03   -0.64644E-01   -0.11091E-01 14592   0.461E+00    0.122E+00
DAV:  15    -0.239100325107E+03   -0.27602E-01   -0.39976E-02 15160   0.208E+00    0.106E+00
DAV:  16    -0.239116069824E+03   -0.15745E-01   -0.10547E-02 15176   0.141E+00    0.962E-01
DAV:  17    -0.239144435107E+03   -0.28365E-01   -0.21294E-02 15200   0.227E+00    0.883E-01
DAV:  18    -0.239169884585E+03   -0.25449E-01   -0.20197E-02 15160   0.211E+00    0.770E-01
DAV:  19    -0.239200001381E+03   -0.30117E-01   -0.40858E-02 15112   0.336E+00    0.626E-01
DAV:  20    -0.239211286294E+03   -0.11285E-01   -0.13691E-02 15200   0.122E+00    0.510E-01
DAV:  21    -0.239231083843E+03   -0.19798E-01   -0.29658E-02 14928   0.292E+00    0.391E-01
DAV:  22    -0.239238952023E+03   -0.78682E-02   -0.14414E-02 15296   0.138E+00    0.345E-01
DAV:  23    -0.239243458201E+03   -0.45062E-02   -0.44099E-03 15080   0.107E+00    0.310E-01
DAV:  24    -0.239249589501E+03   -0.61313E-02   -0.29780E-02 14368   0.312E+00    0.311E-01
DAV:  25    -0.239252850281E+03   -0.32608E-02   -0.82485E-03 14952   0.103E+00    0.179E-01
DAV:  26    -0.239254384944E+03   -0.15347E-02   -0.30839E-03 15048   0.850E-01    0.151E-01
DAV:  27    -0.239255633945E+03   -0.12490E-02   -0.38274E-03 15088   0.938E-01    0.116E-01
DAV:  28    -0.239256228176E+03   -0.59423E-03   -0.43856E-03 14888   0.109E+00    0.613E-02
DAV:  29    -0.239256561297E+03   -0.33312E-03   -0.87282E-04 14464   0.236E-01    0.448E-02
DAV:  30    -0.239256620456E+03   -0.59159E-04   -0.33637E-04 14960   0.271E-01    0.306E-02
DAV:  31    -0.239256628692E+03   -0.82365E-05   -0.25385E-04 14208   0.305E-01    0.304E-02
DAV:  32    -0.239256686389E+03   -0.57697E-04   -0.50037E-05 10456   0.146E-01    0.149E-02
DAV:  33    -0.239256702690E+03   -0.16301E-04   -0.46830E-05 12328   0.845E-02    0.130E-02
DAV:  34    -0.239256693112E+03    0.95784E-05   -0.38664E-05  9720   0.122E-01    0.171E-02
DAV:  35    -0.239256709538E+03   -0.16426E-04   -0.22804E-05  8912   0.976E-02    0.101E-02
DAV:  36    -0.239256711443E+03   -0.19048E-05   -0.38733E-05 11120   0.925E-02    0.563E-03
DAV:  37    -0.239256714215E+03   -0.27716E-05   -0.12811E-05 10352   0.469E-02    0.389E-03
DAV:  38    -0.239256714900E+03   -0.68485E-06   -0.21583E-06  6344   0.172E-02
```

For each point the next listing has VASP's last cycle, its energy in eV and its stress, and then the largest force. The stress is in kbar, in the order xx, yy, zz, xy, yz, zx, and is positive in compression. Below, stresses are multiplied by −0.1, to be in GPa and positive in tension, and are put in the order xx, yy, zz, yz, xz, xy.

```
point 1
DAV:  38    -0.239256714900E+03   -0.68485E-06   -0.21583E-06  6344   0.172E-02
   1 F= -.23925671E+03 E0= -.23925671E+03  d E =-.309292E-13  mag=     0.0000
  in kB       4.57629     9.21686     4.86944     0.87040    -0.05550     1.38292
  largest force 459.5 meV/Å
point 2
DAV:  19    -0.239246141490E+03   -0.73778E-06   -0.93055E-07  5560   0.213E-02
   1 F= -.23924614E+03 E0= -.23924614E+03  d E =-.757152E-14  mag=     0.0000
  in kB     -10.70409    -3.57017    -7.84220     0.34165    -0.50594     1.41489
  largest force 460.2 meV/Å
point 3
DAV:  19    -0.239284886801E+03   -0.11233E-05   -0.27327E-06  6432   0.222E-02
   1 F= -.23928489E+03 E0= -.23928489E+03  d E =-.326581E-25  mag=    -0.0000
  in kB      -9.00653    -3.33797   -10.04956     0.21852     0.43737     0.82113
  largest force 273.9 meV/Å
point 4
DAV:  24    -0.239294162697E+03    0.72370E-06   -0.34563E-06  8592   0.283E-02
   1 F= -.23929416E+03 E0= -.23929416E+03  d E =-.139936E-47  mag=     0.0000
  in kB     -10.14236     2.29647   -14.22009    -2.80472    -4.15935    -0.06616
  largest force 472.2 meV/Å
point 5
DAV:  18    -0.239321722783E+03   -0.11194E-05   -0.43286E-06  7672   0.217E-02
   1 F= -.23932172E+03 E0= -.23932172E+03  d E =-.358243E-17  mag=     0.0000
  in kB      -8.56631    -1.22053    -8.31482    -1.24649    -1.67874     0.41182
  largest force 195.7 meV/Å
point 6
DAV:  25    -0.239338617052E+03   -0.15164E-06   -0.13614E-06  6264   0.165E-02
   1 F= -.23933862E+03 E0= -.23933862E+03  d E =-.467868E-33  mag=    -0.0000
  in kB      -6.03690     1.49872    -5.03763    -0.40453    -0.31013     0.46460
  largest force 273.1 meV/Å
point 7
DAV:  17    -0.239340134805E+03   -0.51491E-06   -0.11724E-06  6432   0.169E-02
   1 F= -.23934013E+03 E0= -.23934013E+03  d E =-.496547E-19  mag=     0.0000
  in kB      -6.75045   -10.26660    -5.52173     0.89097     1.05524     0.16601
  largest force 246.8 meV/Å
point 8
DAV:  10    -0.239343713623E+03   -0.11570E-05   -0.68712E-06  8800   0.252E-02
   1 F= -.23934371E+03 E0= -.23934371E+03  d E =-.838815E-24  mag=    -0.0000
  in kB      -6.06094    -6.27577    -6.09940     0.10519    -0.23250    -0.09358
  largest force 27.6 meV/Å
point 9
DAV:  10    -0.239343745068E+03   -0.28038E-06   -0.31017E-06  6864   0.228E-02
   1 F= -.23934375E+03 E0= -.23934375E+03  d E =-.133060E-23  mag=    -0.0000
  in kB      -5.94965    -5.53389    -5.98682    -0.09743     0.07025     0.07122
  largest force 14.0 meV/Å
point 10
DAV:   5    -0.239343747599E+03   -0.63534E-06   -0.68676E-07  4784   0.145E-02
   1 F= -.23934375E+03 E0= -.23934375E+03  d E =-.129319E-23  mag=    -0.0000
  in kB      -5.91315    -5.48094    -5.93391    -0.10251     0.06656     0.07166
  largest force 11.8 meV/Å
point 11
DAV:  11    -0.239343695337E+03    0.12940E-06   -0.15557E-06  4856   0.196E-02
   1 F= -.23934370E+03 E0= -.23934370E+03  d E =-.176633E-23  mag=    -0.0000
  in kB      -6.33660    -6.95460    -6.17209     0.04172     0.09293     0.06503
  largest force 44.7 meV/Å
point 12
DAV:  10    -0.239343799352E+03   -0.75652E-08   -0.97874E-07  4608   0.201E-02
   1 F= -.23934380E+03 E0= -.23934380E+03  d E =-.704747E-23  mag=     0.0000
  in kB      -5.99598    -5.90645    -6.13909    -0.09294    -0.06310     0.08410
  largest force 15.4 meV/Å
point 13
DAV:   7    -0.239343790843E+03   -0.56066E-06   -0.20229E-06  6304   0.184E-02
   1 F= -.23934379E+03 E0= -.23934379E+03  d E =-.707266E-22  mag=    -0.0000
  in kB      -5.92361    -6.13618    -6.07585    -0.14353     0.02694     0.06648
  largest force 14.1 meV/Å
point 14
DAV:  14    -0.239343814160E+03   -0.37995E-07   -0.26947E-07  4308   0.894E-03
   1 F= -.23934381E+03 E0= -.23934381E+03  d E =-.207727E-22  mag=    -0.0000
  in kB      -6.01356    -6.08338    -6.11228    -0.10370    -0.00172     0.05212
  largest force 2.6 meV/Å
point 15
DAV:  14    -0.239343814263E+03    0.17046E-07   -0.37140E-08  3984   0.336E-03
   1 F= -.23934381E+03 E0= -.23934381E+03  d E =-.205128E-22  mag=     0.0000
  in kB      -6.02735    -6.07076    -6.14713    -0.10560    -0.01805     0.04463
  largest force 2.1 meV/Å
```

The last point's cell, and its atoms' positions in Å and forces in eV/Å, follow. The atoms are in the order 4 B, 12 O, 4 S and 4 V.

```
  volume of cell :      297.14
      direct lattice vectors                 reciprocal lattice vectors
     5.980647767 -0.017258253  0.020431207     0.167246481  0.059351654  0.038275492
    -2.141382030  6.043426333 -0.014336549     0.000428474  0.165655281  0.014505589
    -1.628220628 -0.715995617  8.224837216    -0.000414708  0.000141316  0.121513158

 POSITION                                       TOTAL-FORCE (eV/Angst)
 -----------------------------------------------------------------------------------
      4.00617      4.40225      1.21465        -0.000011     -0.000126     -0.000029
     -1.94778      3.55693      6.71827         0.000375     -0.000763      0.000196
     -1.79512      0.90792      7.01628         0.000011      0.000126      0.000029
      4.15883      1.75324      1.51266        -0.000375      0.000763     -0.000196
      3.08971      0.09773      6.80546         0.000284      0.000712     -0.000033
     -0.90445      4.33155      7.29507        -0.000433      0.000161     -0.000072
     -0.87866      5.21244      1.42547        -0.000284     -0.000712      0.000033
      1.15634      2.18407      6.92358         0.000099     -0.000801      0.000598
      3.11550      0.97862      0.93586         0.000433     -0.000161      0.000072
      3.99224      3.10000      1.59328        -0.000003     -0.000433     -0.001022
      2.91630      4.92425      0.56412         0.000312      0.000402      0.000102
     -0.72165      1.18000      1.95400        -0.000110     -0.000298     -0.000140
     -0.70526      0.38593      7.66681        -0.000312     -0.000402     -0.000102
      1.05470      3.12611      1.30735        -0.000099      0.000801     -0.000598
      2.93269      4.13017      6.27694         0.000110      0.000298      0.000140
     -1.78120      2.21017      6.63765         0.000003      0.000433      0.001022
      1.94217      1.29238      3.82883         0.000519     -0.000610      0.000209
      1.53222      5.21520      3.48255        -0.000397      0.000754     -0.000079
      0.26888      4.01779      4.40210        -0.000519      0.000610     -0.000209
      0.67882      0.09498      4.74839         0.000397     -0.000754      0.000079
      1.08724      1.20775      1.50695        -0.000753     -0.001364     -0.001381
      1.15378      0.52916      7.09789         0.001340      0.000567     -0.000087
      1.12380      4.10243      6.72399         0.000753      0.001364      0.001381
      1.05727      4.78101      1.13304        -0.001340     -0.000567      0.000087
 -----------------------------------------------------------------------------------
    total drift:                               -0.000000      0.000000      0.000000
```

This is the unstrained structure of polymorph S2. Reduced by its symmetry, with the conventional cell in Å and degrees and one atom of each site, it is:

```
P-1; a 5.981, b 6.412, c 8.415, α 91.0, β 100.9, γ 109.7
V 2i 0.311 0.222 0.183
V 2i 0.496 0.191 0.862
B 2i 0.978 0.749 0.147
B 2i 0.142 0.686 0.818
S 2i 0.548 0.270 0.465
S 2i 0.699 0.915 0.423
O 2i 0.783 0.116 0.826
O 2i 0.385 0.823 0.887
O 2i 0.588 0.463 0.841
O 2i 0.913 0.538 0.192
O 2i 0.802 0.825 0.068
O 2i 0.024 0.224 0.238
V has 5 or 6 S/O at 1.66–2.48 Å; B has 3 O at 1.33–1.42 Å; S–S contacts of 1.97 Å.
```

Tensors and directions refer to the frame that has x along a. In it the conventional cell's vectors, in Å, are:

```
a = 5.9806 -0.0173 0.0204
b = -2.1414 6.0434 -0.0143
c = -1.6282 -0.7160 8.2248
```

### The strained cells

Hooke's law in Voigt's notation is σ = C ε, where the indices 1 to 6 stand for xx, yy, zz, yz, xz and xy, and a shear is the engineering strain, twice the tensor's entry. The symmetry of this cell leaves 21 independent constants. Each strain gives six stresses, and 6 strains fix them all. Each is taken with both signs, and half the difference of the two stresses is used, which cancels the stress at rest and the term of second order. In each run the first point has the atoms carried along by the strain, and the later ones relax them at a fixed cell. The last geometry is calculated again, from its own orbitals, since the stress settles later than the energy. The forces' change between such repeats is their noise, and can take them a little over the limit.

Strain 1 is ε₁ = 1%.

```
point 1
DAV:  37    -0.239306874361E+03   -0.37148E-06   -0.22403E-06  7224   0.236E-02
   1 F= -.23930687E+03 E0= -.23930687E+03  d E =-.473456E-33  mag=    -0.0000
  in kB     -45.12720   -14.18667   -13.61157    -0.43194     1.28420    -2.60498
  largest force 292.9 meV/Å
point 2
DAV:  19    -0.239324985876E+03   -0.36889E-06   -0.22540E-06  7008   0.187E-02
   1 F= -.23932499E+03 E0= -.23932499E+03  d E =-.112439E-16  mag=    -0.0000
  in kB     -25.53661   -10.46828    -8.65682     0.32250    -0.16798    -1.55391
  largest force 30.9 meV/Å
point 3
DAV:  13    -0.239325454229E+03   -0.18216E-06   -0.16935E-06  5832   0.180E-02
   1 F= -.23932545E+03 E0= -.23932545E+03  d E =-.652290E-21  mag=    -0.0000
  in kB     -25.36409    -8.97066    -8.77213     0.01435    -0.39057    -1.61067
  largest force 19.3 meV/Å
point 4
DAV:  11    -0.239325503743E+03   -0.20907E-07   -0.49412E-06  8032   0.224E-02
   1 F= -.23932550E+03 E0= -.23932550E+03  d E =-.501507E-17  mag=     0.0000
  in kB     -25.38851    -9.73604    -8.81074    -0.00835    -0.19060    -1.61103
  largest force 10.4 meV/Å
point 5
DAV:  14    -0.239325548140E+03    0.93090E-07   -0.68266E-07  4648   0.155E-02
   1 F= -.23932555E+03 E0= -.23932555E+03  d E =-.138234E-18  mag=     0.0000
  in kB     -25.58303    -9.61666    -8.72294     0.09205    -0.21851    -1.68296
  largest force 7.6 meV/Å
point 6
DAV:  14    -0.239325566966E+03   -0.19259E-07   -0.20053E-07  4488   0.770E-03
   1 F= -.23932557E+03 E0= -.23932557E+03  d E =-.127181E-18  mag=    -0.0000
  in kB     -25.55524    -9.67342    -8.78520     0.02512    -0.24826    -1.69338
  largest force 4.5 meV/Å
point 7
DAV:  14    -0.239325572400E+03   -0.20793E-07   -0.19344E-07  4488   0.703E-03
   1 F= -.23932557E+03 E0= -.23932557E+03  d E =-.105616E-18  mag=    -0.0000
  in kB     -25.53726    -9.57275    -8.76927     0.02758    -0.23976    -1.67714
  largest force 2.8 meV/Å
point 8
DAV:  14    -0.239325572580E+03   -0.67885E-08   -0.33367E-08  4254   0.241E-03
   1 F= -.23932557E+03 E0= -.23932557E+03  d E =-.108279E-18  mag=     0.0000
  in kB     -25.52589    -9.56463    -8.74740     0.02929    -0.23488    -1.67442
  largest force 1.5 meV/Å
```

The last point's cell, positions and forces are:

```
  volume of cell :      300.11
      direct lattice vectors                 reciprocal lattice vectors
     6.040454300 -0.017258300  0.020431200     0.165590574  0.059351652  0.038275491
    -2.162795800  6.043426300 -0.014336500     0.000424233  0.165655282  0.014505589
    -1.644502800 -0.715995600  8.224837200    -0.000410602  0.000141315  0.121513158

 POSITION                                       TOTAL-FORCE (eV/Angst)
 -----------------------------------------------------------------------------------
      4.03805      4.39856      1.21507         0.000047     -0.000409      0.000258
     -1.96333      3.55795      6.72778         0.000304     -0.000382      0.000113
     -1.80490      0.91161      7.01586        -0.000047      0.000409     -0.000258
      4.19649      1.75223      1.50315        -0.000304      0.000382     -0.000113
      3.12906      0.10546      6.82859        -0.000252     -0.000313     -0.000206
     -0.90728      4.33283      7.29017        -0.000200      0.000466     -0.000106
     -0.89590      5.20471      1.40235         0.000252      0.000313      0.000206
      1.17517      2.18311      6.92768        -0.000042      0.000120      0.000432
      3.14044      0.97735      0.94076         0.000200     -0.000466      0.000106
      4.02166      3.09759      1.60303        -0.000934      0.000781     -0.000553
      2.93423      4.91660      0.57962        -0.000162      0.000845     -0.000628
     -0.72793      1.18339      1.91309         0.000241      0.000156     -0.000156
     -0.70108      0.39358      7.65131         0.000162     -0.000845      0.000628
      1.05799      3.12706      1.30325         0.000042     -0.000120     -0.000432
      2.96108      4.12679      6.31784        -0.000241     -0.000156      0.000156
     -1.78850      2.21259      6.62790         0.000934     -0.000781      0.000553
      1.93823      1.28647      3.81719        -0.000715      0.001289      0.000186
      1.53790      5.22999      3.47896        -0.000708     -0.000709      0.000487
      0.29492      4.02371      4.41374         0.000715     -0.001289     -0.000186
      0.69526      0.08018      4.75198         0.000708      0.000709     -0.000487
      1.08921      1.20245      1.49075         0.000477      0.000047      0.001166
      1.17216      0.52892      7.10124         0.000546     -0.000776      0.000082
      1.14395      4.10772      6.74018        -0.000477     -0.000047     -0.001166
      1.06100      4.78125      1.12969        -0.000546      0.000776     -0.000082
 -----------------------------------------------------------------------------------
    total drift:                                0.000000     -0.000000      0.000000
```

Strain 1 reversed is ε₁ = −1%.

```
point 1
DAV:  37    -0.239304938430E+03    0.78920E-07   -0.61195E-07  5680   0.158E-02
   1 F= -.23930494E+03 E0= -.23930494E+03  d E =-.102070E-60  mag=     0.0000
  in kB      36.22366     2.52168     1.81343     0.15772    -1.39175     2.59331
  largest force 314.0 meV/Å
point 2
DAV:  19    -0.239322238559E+03   -0.90115E-06   -0.42918E-06  7840   0.225E-02
   1 F= -.23932224E+03 E0= -.23932224E+03  d E =-.181178E-54  mag=    -0.0000
  in kB       9.43295    -3.26628    -4.30297    -0.00156     0.22337     1.66055
  largest force 98.7 meV/Å
point 3
DAV:  22    -0.239323211707E+03   -0.11983E-06   -0.30894E-06  7376   0.274E-02
   1 F= -.23932321E+03 E0= -.23932321E+03  d E =-.730389E-22  mag=    -0.0000
  in kB      12.10589    -3.27660    -3.12686    -0.38105     0.74271     2.18635
  largest force 59.9 meV/Å
point 4
DAV:  20    -0.239325262959E+03   -0.71267E-06   -0.26613E-06  5688   0.257E-02
   1 F= -.23932526E+03 E0= -.23932526E+03  d E =-.102360E-28  mag=     0.0000
  in kB      14.43757    -1.88763    -3.02255    -0.32233     0.15368     2.18308
  largest force 27.8 meV/Å
point 5
DAV:  14    -0.239325369677E+03   -0.15619E-06   -0.87463E-07  4560   0.143E-02
   1 F= -.23932537E+03 E0= -.23932537E+03  d E =-.280923E-28  mag=    -0.0000
  in kB      13.36996    -2.31805    -3.09207    -0.18836     0.27773     2.06308
  largest force 12.5 meV/Å
point 6
DAV:  14    -0.239325395566E+03    0.20071E-06   -0.96362E-07  4560   0.148E-02
   1 F= -.23932540E+03 E0= -.23932540E+03  d E =-.617966E-27  mag=     0.0000
  in kB      13.53754    -2.42376    -3.15179    -0.28876     0.29433     2.11470
  largest force 5.7 meV/Å
point 7
DAV:  16    -0.239324996806E+03    0.30982E-06   -0.31488E-06  6816   0.218E-02
   1 F= -.23932500E+03 E0= -.23932500E+03  d E =-.236882E-21  mag=    -0.0000
  in kB      13.77425    -3.21912    -3.42166    -0.43753     0.28607     2.23325
  largest force 12.1 meV/Å
point 8
DAV:  15    -0.239325347689E+03   -0.38232E-06   -0.55292E-06  8080   0.205E-02
   1 F= -.23932535E+03 E0= -.23932535E+03  d E =-.386255E-25  mag=    -0.0000
  in kB      13.67161    -2.50489    -3.18216    -0.31786     0.23591     2.16747
  largest force 7.1 meV/Å
point 9
DAV:  14    -0.239325380407E+03    0.68769E-07   -0.48514E-07  4560   0.112E-02
   1 F= -.23932538E+03 E0= -.23932538E+03  d E =-.356745E-26  mag=    -0.0000
  in kB      13.61369    -2.49948    -3.16623    -0.28015     0.25969     2.14719
  largest force 9.8 meV/Å
point 10
DAV:  14    -0.239325375627E+03   -0.80616E-07   -0.20129E-06  5808   0.148E-02
   1 F= -.23932538E+03 E0= -.23932538E+03  d E =-.545506E-30  mag=     0.0000
  in kB      13.41392    -2.03916    -2.99147    -0.22886     0.25824     2.09067
  largest force 7.4 meV/Å
point 11
DAV:  14    -0.239325403785E+03   -0.73250E-06   -0.28622E-06  6184   0.150E-02
   1 F= -.23932540E+03 E0= -.23932540E+03  d E =-.377236E-28  mag=     0.0000
  in kB      13.48628    -2.27321    -3.06641    -0.23404     0.28106     2.11225
  largest force 8.4 meV/Å
point 12
DAV:  68    -0.239324901362E+03   -0.25905E-06   -0.14068E-06  5976   0.133E-02
   1 F= -.23932490E+03 E0= -.23932490E+03  d E =-.843759E-20  mag=    -0.0000
  in kB      14.04059    -3.36559    -3.45072    -0.44815     0.26063     2.08552
  largest force 16.8 meV/Å
point 13
DAV:  14    -0.239325362932E+03   -0.37342E-06   -0.28479E-06  6560   0.192E-02
   1 F= -.23932536E+03 E0= -.23932536E+03  d E =-.130342E-25  mag=    -0.0000
  in kB      13.56411    -2.43987    -3.25028    -0.32180     0.20958     2.09850
  largest force 3.2 meV/Å
point 14
DAV:  14    -0.239325365492E+03   -0.71019E-07   -0.38126E-07  4524   0.102E-02
   1 F= -.23932537E+03 E0= -.23932537E+03  d E =-.142212E-25  mag=    -0.0000
  in kB      13.61005    -2.48925    -3.21951    -0.30523     0.24846     2.10963
  largest force 4.4 meV/Å
```

The last point's cell, positions and forces are:

```
  volume of cell :      294.17
      direct lattice vectors                 reciprocal lattice vectors
     5.920841300 -0.017258300  0.020431200     0.168935839  0.059351654  0.038275492
    -2.119968200  6.043426300 -0.014336500     0.000432804  0.165655282  0.014505589
    -1.611938400 -0.715995600  8.224837200    -0.000418897  0.000141315  0.121513158

 POSITION                                       TOTAL-FORCE (eV/Angst)
 -----------------------------------------------------------------------------------
      3.97301      4.40542      1.21598         0.000545      0.000550     -0.001718
     -1.93122      3.55528      6.70797        -0.000280      0.000553      0.001608
     -1.78408      0.90476      7.01495        -0.000545     -0.000550      0.001718
      4.12015      1.75489      1.52296         0.000280     -0.000553     -0.001608
      3.05209      0.09077      6.78012        -0.000446     -0.000415      0.000450
     -0.90234      4.33055      7.30089        -0.000372      0.000685      0.000146
     -0.86315      5.21940      1.45081         0.000446      0.000415     -0.000450
      1.13884      2.18491      6.92045         0.000941     -0.001616      0.000217
      3.09127      0.97963      0.93004         0.000372     -0.000685     -0.000146
      3.95965      3.10238      1.58719         0.002468      0.000095     -0.003655
      2.89846      4.93147      0.54838        -0.000332      0.000709     -0.000295
     -0.71645      1.17827      1.99475         0.000890     -0.001552      0.001334
     -0.70953      0.37870      7.68255         0.000332     -0.000709      0.000295
      1.05010      3.12527      1.31048        -0.000941      0.001616     -0.000217
      2.90538      4.13191      6.23618        -0.000890      0.001552     -0.001334
     -1.77071      2.20779      6.64374        -0.002468     -0.000095      0.003655
      1.94534      1.29756      3.83990         0.000774     -0.000707      0.000210
      1.52635      5.20090      3.48584         0.000006      0.000283     -0.000337
      0.24359      4.01261      4.39103        -0.000774      0.000707     -0.000210
      0.66259      0.10927      4.74509        -0.000006     -0.000283      0.000337
      1.08375      1.21231      1.52243        -0.001395     -0.000130     -0.000929
      1.13600      0.52961      7.09452         0.000034      0.000928      0.000060
      1.10518      4.09786      6.70851         0.001395      0.000130      0.000929
      1.05294      4.78057      1.13641        -0.000034     -0.000928     -0.000060
 -----------------------------------------------------------------------------------
    total drift:                               -0.000000      0.000000     -0.000000
```

Strain 2 is ε₂ = 1%.

```
point 1
DAV:  37    -0.239296873430E+03   -0.80087E-06   -0.35178E-06  7360   0.241E-02
   1 F= -.23929687E+03 E0= -.23929687E+03  d E =-.646068E-31  mag=    -0.0000
  in kB     -14.11793   -55.90273   -10.48196    -1.06512     3.85818    -0.76619
  largest force 620.1 meV/Å
point 2
DAV:  13    -0.239324577217E+03   -0.73991E-06   -0.18375E-06  6456   0.214E-02
   1 F= -.23932458E+03 E0= -.23932458E+03  d E =-.469257E-47  mag=     0.0000
  in kB      -9.32221   -27.08951    -8.17024    -0.23023     0.87053    -0.04748
  largest force 75.3 meV/Å
point 3
DAV:  10    -0.239325141907E+03   -0.84362E-06   -0.17788E-06  6096   0.203E-02
   1 F= -.23932514E+03 E0= -.23932514E+03  d E =-.678729E-49  mag=     0.0000
  in kB      -9.32829   -25.20867    -7.93637     0.04407     0.62766     0.16830
  largest force 17.0 meV/Å
point 4
DAV:   7    -0.239325209708E+03   -0.99004E-06   -0.33407E-06  7728   0.220E-02
   1 F= -.23932521E+03 E0= -.23932521E+03  d E =-.166881E-48  mag=    -0.0000
  in kB      -9.47506   -25.39130    -8.04449    -0.06518     0.66901     0.13144
  largest force 3.0 meV/Å
point 5
DAV:  14    -0.239325213210E+03   -0.47481E-07   -0.45564E-07  4846   0.778E-03
   1 F= -.23932521E+03 E0= -.23932521E+03  d E =-.428817E-47  mag=     0.0000
  in kB      -9.42640   -25.44756    -8.02303    -0.05818     0.71806     0.13501
  largest force 4.0 meV/Å
point 6
DAV:  14    -0.239325222557E+03   -0.29358E-07   -0.24961E-07  4488   0.832E-03
   1 F= -.23932522E+03 E0= -.23932522E+03  d E =-.163140E-46  mag=    -0.0000
  in kB      -9.48028   -25.53768    -8.06556    -0.05993     0.71594     0.12821
  largest force 3.9 meV/Å
point 7
DAV:  14    -0.239325223076E+03   -0.55175E-07   -0.30117E-07  4524   0.110E-02
   1 F= -.23932522E+03 E0= -.23932522E+03  d E =-.113690E-45  mag=     0.0000
  in kB      -9.52897   -25.61058    -8.13441    -0.08359     0.68412     0.13737
  largest force 3.5 meV/Å
point 8
DAV:  14    -0.239325223822E+03   -0.13109E-07   -0.10662E-07  4524   0.531E-03
   1 F= -.23932522E+03 E0= -.23932522E+03  d E =-.192785E-46  mag=    -0.0000
  in kB      -9.49167   -25.44834    -8.11862    -0.06993     0.66591     0.12445
  largest force 3.0 meV/Å
point 9
DAV:  14    -0.239325224735E+03   -0.42091E-08   -0.85496E-08  4308   0.497E-03
   1 F= -.23932522E+03 E0= -.23932522E+03  d E =-.572451E-46  mag=    -0.0000
  in kB      -9.48526   -25.49881    -8.11918    -0.06592     0.67822     0.14413
  largest force 2.5 meV/Å
point 10
DAV:  14    -0.239325224789E+03   -0.89076E-08   -0.14862E-08  4128   0.196E-03
   1 F= -.23932522E+03 E0= -.23932522E+03  d E =-.571956E-46  mag=     0.0000
  in kB      -9.48283   -25.49792    -8.11991    -0.06610     0.67762     0.14445
  largest force 1.0 meV/Å
```

The last point's cell, positions and forces are:

```
  volume of cell :      300.11
      direct lattice vectors                 reciprocal lattice vectors
     5.980647800 -0.017430900  0.020431200     0.167246480  0.058764012  0.038275492
    -2.141382000  6.103860600 -0.014336500     0.000428476  0.164015130  0.014505590
    -1.628220600 -0.723155600  8.224837200    -0.000414708  0.000139916  0.121513158

 POSITION                                       TOTAL-FORCE (eV/Angst)
 -----------------------------------------------------------------------------------
      4.01076      4.44276      1.20896         0.000098      0.000242     -0.000242
     -1.95039      3.58336      6.73587        -0.000086      0.000030      0.000192
     -1.79972      0.92052      7.02197        -0.000098     -0.000242      0.000242
      4.16143      1.77992      1.49506         0.000086     -0.000030     -0.000192
      3.09072      0.09966      6.81170        -0.000281     -0.000043      0.000221
     -0.90229      4.35851      7.30368        -0.000017      0.000087      0.000046
     -0.87968      5.26362      1.41924         0.000281      0.000043     -0.000221
      1.15567      2.20891      6.92330         0.000079     -0.000377      0.000115
      3.11334      1.00476      0.92725         0.000017     -0.000087     -0.000046
      4.01184      3.13208      1.56341         0.000235      0.000047     -0.000092
      2.91174      4.96774      0.57355        -0.000085      0.000069     -0.000158
     -0.72131      1.20015      1.93694        -0.000078     -0.000272      0.000152
     -0.70070      0.39553      7.65738         0.000085     -0.000069      0.000158
      1.05538      3.15437      1.30763        -0.000079      0.000377     -0.000115
      2.93235      4.16313      6.29399         0.000078      0.000272     -0.000152
     -1.80079      2.23120      6.66753        -0.000235     -0.000047      0.000092
      1.94063      1.29032      3.82425         0.000151     -0.000127      0.000114
      1.52968      5.26773      3.47727         0.000217      0.000027     -0.000077
      0.27041      4.07295      4.40668        -0.000151      0.000127     -0.000114
      0.68136      0.09555      4.75366        -0.000217     -0.000027      0.000077
      1.08946      1.21283      1.49733         0.000282      0.000419     -0.000068
      1.15848      0.55797      7.09779        -0.000851     -0.000244     -0.000486
      1.12158      4.15045      6.73360        -0.000282     -0.000419      0.000068
      1.05256      4.80530      1.13315         0.000851      0.000244      0.000486
 -----------------------------------------------------------------------------------
    total drift:                               -0.000000      0.000000      0.000000
```

Strain 2 reversed is ε₂ = −1%.

```
point 1
DAV:  37    -0.239293903761E+03   -0.47686E-06   -0.19543E-06  6848   0.196E-02
   1 F= -.23929390E+03 E0= -.23929390E+03  d E =-.312040E-33  mag=    -0.0000
  in kB       2.61292    48.00839    -1.47851     0.78003    -4.25369     0.84713
  largest force 669.2 meV/Å
point 2
DAV:  23    -0.239311419923E+03   -0.62620E-06   -0.19827E-06  5872   0.250E-02
   1 F= -.23931142E+03 E0= -.23931142E+03  d E =-.544018E-11  mag=     0.0000
  in kB      -0.25989     9.78230    -5.06085    -0.75865    -0.51359    -1.00463
  largest force 140.6 meV/Å
point 3
DAV:  22    -0.239315325144E+03   -0.43716E-06   -0.17813E-06  7272   0.252E-02
   1 F= -.23931533E+03 E0= -.23931533E+03  d E =-.102175E-14  mag=    -0.0000
  in kB      -6.23139    11.71668    -5.05576     0.54104    -0.35004     0.34782
  largest force 118.6 meV/Å
point 4
DAV:  20    -0.239320005616E+03   -0.63088E-06   -0.84321E-06  9312   0.392E-02
   1 F= -.23932001E+03 E0= -.23932001E+03  d E =-.412215E-16  mag=     0.0000
  in kB      -1.88386    20.31274    -2.66746     0.49243    -0.82205     0.29685
  largest force 52.1 meV/Å
point 5
DAV:  17    -0.239320344112E+03   -0.78876E-06   -0.35571E-06  6888   0.206E-02
   1 F= -.23932034E+03 E0= -.23932034E+03  d E =-.907309E-55  mag=     0.0000
  in kB      -0.57050    19.21216    -4.18942    -0.32657    -1.28503    -0.40721
  largest force 62.9 meV/Å
point 6
DAV:  14    -0.239322572644E+03   -0.60241E-06   -0.42713E-06  7440   0.219E-02
   1 F= -.23932257E+03 E0= -.23932257E+03  d E =-.640985E-11  mag=     0.0000
  in kB      -2.06507    16.03643    -3.99249     0.18228    -0.90699    -0.14710
  largest force 12.9 meV/Å
point 7
DAV:  14    -0.239322599689E+03   -0.43956E-07   -0.39491E-07  4560   0.991E-03
   1 F= -.23932260E+03 E0= -.23932260E+03  d E =-.202104E-12  mag=    -0.0000
  in kB      -2.46941    16.54431    -4.01938     0.18654    -0.85364    -0.20582
  largest force 9.2 meV/Å
point 8
DAV:  14    -0.239322654335E+03   -0.68514E-07   -0.56493E-07  4560   0.114E-02
   1 F= -.23932265E+03 E0= -.23932265E+03  d E =-.256323E-11  mag=     0.0000
  in kB      -2.15990    16.54569    -4.01526     0.18042    -0.85981    -0.18256
  largest force 6.5 meV/Å
point 9
DAV:  14    -0.239322650518E+03   -0.29670E-07   -0.45359E-07  4452   0.123E-02
   1 F= -.23932265E+03 E0= -.23932265E+03  d E =-.529972E-12  mag=    -0.0000
  in kB      -2.14171    16.70313    -3.91894     0.20849    -0.89037    -0.19549
  largest force 3.1 meV/Å
point 10
DAV:  14    -0.239322650735E+03   -0.15658E-07   -0.11283E-07  3876   0.456E-03
   1 F= -.23932265E+03 E0= -.23932265E+03  d E =-.538797E-12  mag=     0.0000
  in kB      -2.15295    16.69561    -3.91892     0.21380    -0.88196    -0.19004
  largest force 2.1 meV/Å
```

The last point's cell, positions and forces are:

```
  volume of cell :      294.17
      direct lattice vectors                 reciprocal lattice vectors
     5.980647800 -0.017085700  0.020431200     0.167246480  0.059951165  0.038275491
    -2.141382000  5.982992000 -0.014336500     0.000428475  0.167328569  0.014505588
    -1.628220600 -0.708835600  8.224837200    -0.000414708  0.000142742  0.121513158

 POSITION                                       TOTAL-FORCE (eV/Angst)
 -----------------------------------------------------------------------------------
      4.00126      4.36087      1.22313        -0.000438      0.000277     -0.000019
     -1.94378      3.52750      6.69801         0.000393      0.000243     -0.000151
     -1.79022      0.89620      7.00781         0.000438     -0.000277      0.000019
      4.15482      1.72957      1.53292        -0.000393     -0.000243      0.000151
      3.08746      0.09746      6.80152         0.000406      0.000361     -0.000446
     -0.90492      4.29704      7.28806         0.000311     -0.000330     -0.000182
     -0.87641      5.15961      1.42941        -0.000406     -0.000361      0.000446
      1.15745      2.16288      6.92220         0.000462      0.001134      0.000675
      3.11596      0.96003      0.94287        -0.000311      0.000330      0.000182
      3.97242      3.07046      1.63467        -0.001549      0.000348      0.001408
      2.92106      4.87812      0.55598        -0.000439     -0.000127      0.000139
     -0.72344      1.15949      1.96966        -0.000074      0.000127     -0.000093
     -0.71002      0.37895      7.67496         0.000439      0.000127     -0.000139
      1.05359      3.09419      1.30873        -0.000462     -0.001134     -0.000675
      2.93449      4.09758      6.26127         0.000074     -0.000127      0.000093
     -1.76137      2.18661      6.59626         0.001549     -0.000348     -0.001408
      1.94237      1.29337      3.83194         0.001388     -0.001193     -0.000187
      1.53469      5.16327      3.48697        -0.000117      0.000513      0.000095
      0.26867      3.96370      4.39899        -0.001388      0.001193      0.000187
      0.67636      0.09380      4.74396         0.000117     -0.000513     -0.000095
      1.08378      1.19974      1.51571         0.000967      0.000118      0.000574
      1.14887      0.50487      7.09814        -0.000699     -0.001584     -0.000907
      1.12727      4.05733      6.71522        -0.000967     -0.000118     -0.000574
      1.06218      4.75220      1.13279         0.000699      0.001584      0.000907
 -----------------------------------------------------------------------------------
    total drift:                                0.000000      0.000000     -0.000000
```

Strain 3 is ε₃ = 1%.

```
point 1
DAV:  37    -0.239326706443E+03   -0.11195E-06   -0.90812E-07  6048   0.176E-02
   1 F= -.23932671E+03 E0= -.23932671E+03  d E =-.358904E-13  mag=     0.0000
  in kB     -13.54525   -10.50218   -23.86582    -0.53650     0.94717    -1.20052
  largest force 134.0 meV/Å
point 2
DAV:  14    -0.239332743960E+03   -0.55681E-07   -0.15801E-06  6312   0.179E-02
   1 F= -.23933274E+03 E0= -.23933274E+03  d E =-.386080E-35  mag=     0.0000
  in kB      -8.13021    -7.81086   -16.60811     0.59400     1.38487     1.17617
  largest force 29.8 meV/Å
point 3
DAV:  12    -0.239332889129E+03   -0.87657E-08   -0.86441E-07  5400   0.161E-02
   1 F= -.23933289E+03 E0= -.23933289E+03  d E =-.219028E-28  mag=    -0.0000
  in kB      -8.45011    -7.80043   -16.83275     0.32011     1.17232     1.17099
  largest force 21.3 meV/Å
point 4
DAV:   9    -0.239333104320E+03    0.86859E-06   -0.29613E-06  6792   0.278E-02
   1 F= -.23933310E+03 E0= -.23933310E+03  d E =-.110552E-23  mag=     0.0000
  in kB      -8.58981    -7.89578   -17.22216     0.34863     1.20713     1.06005
  largest force 5.9 meV/Å
point 5
DAV:  14    -0.239333038095E+03   -0.28975E-06   -0.54677E-07  4560   0.180E-02
   1 F= -.23933304E+03 E0= -.23933304E+03  d E =-.255897E-20  mag=    -0.0000
  in kB      -8.60807    -8.23655   -17.33665     0.32422     1.28994     0.92534
  largest force 10.2 meV/Å
point 6
DAV:  14    -0.239333099381E+03    0.53351E-08   -0.48828E-07  4560   0.101E-02
   1 F= -.23933310E+03 E0= -.23933310E+03  d E =-.346998E-21  mag=     0.0000
  in kB      -8.63253    -8.02044   -17.22218     0.33801     1.24277     0.97115
  largest force 2.7 meV/Å
point 7
DAV:  14    -0.239333099566E+03   -0.43201E-08   -0.54779E-08  4434   0.399E-03
   1 F= -.23933310E+03 E0= -.23933310E+03  d E =-.461571E-21  mag=    -0.0000
  in kB      -8.63235    -8.03397   -17.22816     0.34196     1.24541     0.97252
  largest force 3.4 meV/Å
```

The last point's cell, positions and forces are:

```
  volume of cell :      300.11
      direct lattice vectors                 reciprocal lattice vectors
     5.980647800 -0.017258300  0.020635500     0.167246480  0.059351653  0.037896526
    -2.141382000  6.043426300 -0.014479900     0.000428476  0.165655282  0.014361969
    -1.628220600 -0.715995600  8.307085600    -0.000414707  0.000141316  0.120310057

 POSITION                                       TOTAL-FORCE (eV/Angst)
 -----------------------------------------------------------------------------------
      4.00592      4.39918      1.21250        -0.000717      0.000362     -0.000725
     -1.94707      3.56125      6.79839         0.000347      0.000217      0.000691
     -1.79488      0.91099      7.10074         0.000717     -0.000362      0.000725
      4.15811      1.74892      1.51485        -0.000347     -0.000217     -0.000691
      3.09129      0.09891      6.88618         0.000182      0.000059      0.000527
     -0.90194      4.33356      7.37382         0.000553     -0.000102      0.000555
     -0.88024      5.21127      1.42706        -0.000182     -0.000059     -0.000527
      1.15649      2.18463      6.99058         0.000524      0.000976      0.000256
      3.11298      0.97661      0.93942        -0.000553      0.000102     -0.000555
      3.99808      3.09679      1.59035        -0.002509      0.000052     -0.002273
      2.91496      4.91824      0.56091        -0.000491     -0.000590     -0.000517
     -0.72416      1.17352      1.95901         0.000101      0.001029     -0.000346
     -0.70391      0.39193      7.75233         0.000491      0.000590      0.000517
      1.05456      3.12554      1.32266        -0.000524     -0.000976     -0.000256
      2.93521      4.13665      6.35423        -0.000101     -0.001029      0.000346
     -1.78703      2.21338      6.72290         0.002509     -0.000052      0.002273
      1.93173      1.28776      3.85726         0.000212     -0.000029      0.000075
      1.52744      5.21321      3.50582        -0.000106     -0.000326     -0.000621
      0.27931      4.02241      4.45598        -0.000212      0.000029     -0.000075
      0.68361      0.09696      4.80742         0.000106      0.000326      0.000621
      1.08555      1.20504      1.51712        -0.000747      0.000214      0.001532
      1.15392      0.52991      7.17231        -0.001120      0.000771     -0.000866
      1.12550      4.10513      6.79612         0.000747     -0.000214     -0.001532
      1.05712      4.78026      1.14093         0.001120     -0.000771      0.000866
 -----------------------------------------------------------------------------------
    total drift:                                0.000000      0.000000     -0.000000
```

Strain 3 reversed is ε₃ = −1%.

```
point 1
DAV:  37    -0.239326367993E+03   -0.99580E-06   -0.47756E-06  8432   0.305E-02
   1 F= -.23932637E+03 E0= -.23932637E+03  d E =-.743263E-18  mag=    -0.0000
  in kB       1.86395    -1.44485    13.21253     0.31224    -0.97123     1.47513
  largest force 145.4 meV/Å
point 2
DAV:  13    -0.239332576043E+03    0.17088E-06   -0.25662E-06  6280   0.320E-02
   1 F= -.23933258E+03 E0= -.23933258E+03  d E =-.202671E-14  mag=    -0.0000
  in kB      -3.66759    -4.48078     4.96542    -1.13145    -1.43654    -1.01738
  largest force 29.7 meV/Å
point 3
DAV:  12    -0.239332794223E+03    0.90447E-06   -0.26451E-06  6600   0.247E-02
   1 F= -.23933279E+03 E0= -.23933279E+03  d E =-.357003E-65  mag=     0.0000
  in kB      -2.91501    -3.68277     5.30573    -0.57594    -1.25138    -1.03607
  largest force 23.6 meV/Å
point 4
DAV:  11    -0.239333136405E+03    0.62839E-06   -0.44897E-06  7128   0.259E-02
   1 F= -.23933314E+03 E0= -.23933314E+03  d E =-.258956E-55  mag=     0.0000
  in kB      -2.90541    -3.62015     5.83744    -0.60565    -1.28629    -0.89059
  largest force 7.7 meV/Å
point 5
DAV:  14    -0.239333114468E+03   -0.41149E-07   -0.22922E-07  4542   0.828E-03
   1 F= -.23933311E+03 E0= -.23933311E+03  d E =-.807640E-24  mag=     0.0000
  in kB      -2.98390    -3.76070     5.68044    -0.66974    -1.32890    -0.83649
  largest force 6.1 meV/Å
point 6
DAV:  14    -0.239333142267E+03   -0.23936E-07   -0.27835E-07  4506   0.748E-03
   1 F= -.23933314E+03 E0= -.23933314E+03  d E =-.135532E-23  mag=    -0.0000
  in kB      -2.96699    -3.76846     5.68840    -0.64961    -1.30608    -0.87124
  largest force 3.4 meV/Å
point 7
DAV:  14    -0.239333139169E+03   -0.25884E-07   -0.17571E-07  4470   0.820E-03
   1 F= -.23933314E+03 E0= -.23933314E+03  d E =-.388261E-24  mag=     0.0000
  in kB      -2.96439    -3.66196     5.72743    -0.61241    -1.31554    -0.87233
  largest force 3.5 meV/Å
point 8
DAV:  14    -0.239333143205E+03   -0.14807E-08   -0.30558E-07  4470   0.987E-03
   1 F= -.23933314E+03 E0= -.23933314E+03  d E =-.186003E-23  mag=    -0.0000
  in kB      -2.92182    -3.79134     5.71757    -0.62203    -1.30181    -0.85871
  largest force 4.0 meV/Å
point 9
DAV:  14    -0.239333143540E+03   -0.11209E-07   -0.12677E-07  4254   0.574E-03
   1 F= -.23933314E+03 E0= -.23933314E+03  d E =-.690479E-24  mag=    -0.0000
  in kB      -2.96971    -3.73511     5.73212    -0.63590    -1.30618    -0.86975
  largest force 3.6 meV/Å
point 10
DAV:  14    -0.239333143601E+03   -0.96406E-09   -0.14819E-08  4110   0.182E-03
   1 F= -.23933314E+03 E0= -.23933314E+03  d E =-.689332E-24  mag=    -0.0000
  in kB      -2.97015    -3.72832     5.73411    -0.63646    -1.30845    -0.87051
  largest force 2.6 meV/Å
```

The last point's cell, positions and forces are:

```
  volume of cell :      294.17
      direct lattice vectors                 reciprocal lattice vectors
     5.980647800 -0.017258300  0.020226900     0.167246480  0.059351652  0.038662113
    -2.141382000  6.043426300 -0.014193100     0.000428476  0.165655282  0.014652110
    -1.628220600 -0.715995600  8.142588800    -0.000414708  0.000141314  0.122740564

 POSITION                                       TOTAL-FORCE (eV/Angst)
 -----------------------------------------------------------------------------------
      4.00662      4.40510      1.21631         0.000109      0.000126      0.000555
     -1.94856      3.55288      6.63873         0.000305     -0.000132     -0.000204
     -1.79557      0.90508      6.93231        -0.000109     -0.000126     -0.000555
      4.15960      1.75729      1.50989        -0.000305      0.000132      0.000204
      3.08790      0.09695      6.72539         0.000460      0.000180     -0.000125
     -0.90714      4.33005      7.21634         0.000076     -0.000158     -0.000649
     -0.87685      5.21322      1.42324        -0.000460     -0.000180      0.000125
      1.15616      2.18363      6.85776        -0.001280     -0.000352     -0.001688
      3.11818      0.98012      0.93228        -0.000076      0.000158      0.000649
      3.98677      3.10288      1.59488        -0.000458      0.000174      0.001732
      2.91775      4.93079      0.56772        -0.000454     -0.000249      0.000163
     -0.71908      1.18637      1.94871        -0.000126     -0.000775     -0.000606
     -0.70670      0.37938      7.58091         0.000454      0.000249     -0.000163
      1.05489      3.12655      1.29086         0.001280      0.000352      0.001688
      2.93013      4.12380      6.19991         0.000126      0.000775      0.000606
     -1.77573      2.20730      6.55375         0.000458     -0.000174     -0.001732
      1.95158      1.29661      3.80040         0.000501      0.000193      0.000043
      1.53704      5.21806      3.45965        -0.000479     -0.000260      0.000104
      0.25946      4.01357      4.34822        -0.000501     -0.000193     -0.000043
      0.67401      0.09211      4.68898         0.000479      0.000260     -0.000104
      1.08864      1.21003      1.49578        -0.000098     -0.000622      0.000861
      1.15369      0.52859      7.02338         0.001522      0.000423      0.002024
      1.12240      4.10014      6.65284         0.000098      0.000622     -0.000861
      1.05736      4.78158      1.12525        -0.001522     -0.000423     -0.002024
 -----------------------------------------------------------------------------------
    total drift:                                0.000000     -0.000000     -0.000000
```

Strain 4 is ε₄ = 1.5%.

```
point 1
DAV:  37    -0.239330083418E+03   -0.87087E-06   -0.73951E-06  8968   0.382E-02
   1 F= -.23933008E+03 E0= -.23933008E+03  d E =-.445363E-31  mag=    -0.0000
  in kB      -3.98277     0.12857    -4.70352    -1.68391    -9.86618    -0.78352
  largest force 300.3 meV/Å
point 2
DAV:  10    -0.239338312794E+03   -0.36173E-06   -0.11798E-05 10528   0.325E-02
   1 F= -.23933831E+03 E0= -.23933831E+03  d E =-.266422E-28  mag=     0.0000
  in kB      -6.17806    -4.56580    -3.95857    -0.99133    -3.16666     0.23925
  largest force 22.7 meV/Å
point 3
DAV:   9    -0.239338503865E+03   -0.20474E-06   -0.64520E-06  8536   0.241E-02
   1 F= -.23933850E+03 E0= -.23933850E+03  d E =-.771810E-28  mag=    -0.0000
  in kB      -6.60037    -4.79682    -4.24192    -0.97650    -3.70159    -0.02033
  largest force 9.4 meV/Å
point 4
DAV:  16    -0.239338519902E+03   -0.64050E-06   -0.73196E-06  8704   0.237E-02
   1 F= -.23933852E+03 E0= -.23933852E+03  d E =-.231664E-22  mag=    -0.0000
  in kB      -6.10507    -5.07624    -4.15045    -1.00402    -3.88628    -0.05217
  largest force 6.5 meV/Å
point 5
DAV:  14    -0.239338562018E+03    0.11192E-06   -0.82886E-07  4736   0.121E-02
   1 F= -.23933856E+03 E0= -.23933856E+03  d E =-.289898E-24  mag=    -0.0000
  in kB      -6.27422    -4.61501    -4.09702    -0.99703    -3.73534    -0.00650
  largest force 5.9 meV/Å
point 6
DAV:  14    -0.239338426795E+03   -0.43778E-07   -0.85025E-07  5072   0.124E-02
   1 F= -.23933843E+03 E0= -.23933843E+03  d E =-.107725E-28  mag=    -0.0000
  in kB      -6.46572    -4.16712    -3.88586    -0.92441    -3.59325     0.03190
  largest force 8.4 meV/Å
point 7
DAV:  15    -0.239338557651E+03    0.80836E-06   -0.23140E-06  6032   0.136E-02
   1 F= -.23933856E+03 E0= -.23933856E+03  d E =-.177484E-25  mag=    -0.0000
  in kB      -6.36551    -4.61367    -4.04649    -0.96166    -3.70999     0.00244
  largest force 3.9 meV/Å
point 8
DAV:  14    -0.239338567804E+03   -0.13679E-07   -0.19619E-07  4524   0.736E-03
   1 F= -.23933857E+03 E0= -.23933857E+03  d E =-.556880E-25  mag=    -0.0000
  in kB      -6.29371    -4.69618    -4.06048    -0.97355    -3.73111     0.00145
  largest force 2.8 meV/Å
point 9
DAV:  14    -0.239338567886E+03    0.88803E-08   -0.20742E-08  4182   0.264E-03
   1 F= -.23933857E+03 E0= -.23933857E+03  d E =-.560808E-25  mag=    -0.0000
  in kB      -6.29035    -4.68668    -4.06866    -0.97658    -3.74165    -0.00295
  largest force 2.2 meV/Å
```

The last point's cell, positions and forces are:

```
  volume of cell :      297.13
      direct lattice vectors                 reciprocal lattice vectors
     5.980647800 -0.017105100  0.020301800     0.167246480  0.059067909  0.037832482
    -2.141382000  6.043318800  0.030989200     0.000428477  0.165555802  0.013263920
    -1.628220600 -0.654309300  8.219467200    -0.000414708 -0.000770077  0.121518934

 POSITION                                       TOTAL-FORCE (eV/Angst)
 -----------------------------------------------------------------------------------
      4.00668      4.40366      1.25001        -0.000006      0.000125     -0.000322
     -1.95052      3.62092      6.75214         0.000137     -0.000068      0.000477
     -1.79564      0.96824      7.02074         0.000006     -0.000125      0.000322
      4.16157      1.75099      1.51861        -0.000137      0.000068     -0.000477
      3.09087      0.15934      6.79814         0.000277      0.000083     -0.000697
     -0.90706      4.39321      7.33377         0.000264     -0.000101      0.000044
     -0.87982      5.21257      1.47262        -0.000277     -0.000083      0.000697
      1.15633      2.24427      6.93961        -0.001268      0.000478     -0.001698
      3.11810      0.97870      0.93698        -0.000264      0.000101     -0.000044
      3.99336      3.09631      1.61146         0.000023      0.000136      0.002250
      2.91553      4.92833      0.60392         0.000242     -0.001086      0.000474
     -0.71792      1.17571      1.95375        -0.000366      0.000691      0.000872
     -0.70448      0.44357      7.66683        -0.000242      0.001086     -0.000474
      1.05472      3.12764      1.33115         0.001268     -0.000478      0.001698
      2.92897      4.19619      6.31701         0.000366     -0.000691     -0.000872
     -1.78231      2.27560      6.65930        -0.000023     -0.000136     -0.002250
      1.95388      1.32314      3.82587         0.000011     -0.000587      0.000080
      1.52983      5.23095      3.51971         0.000353      0.000192      0.000526
      0.25717      4.04876      4.44489        -0.000011      0.000587     -0.000080
      0.68122      0.14095      4.75105        -0.000353     -0.000192     -0.000526
      1.09135      1.21044      1.51042         0.001314     -0.000184     -0.000191
      1.15493      0.58727      7.09739        -0.000580     -0.000158      0.000878
      1.11970      4.16146      6.76034        -0.001314      0.000184      0.000191
      1.05612      4.78463      1.17337         0.000580      0.000158     -0.000878
 -----------------------------------------------------------------------------------
    total drift:                                0.000000      0.000000     -0.000000
```

Strain 4 reversed is ε₄ = −1.5%.

```
point 1
DAV:  37    -0.239330530626E+03   -0.52304E-06   -0.16889E-06  6472   0.256E-02
   1 F= -.23933053E+03 E0= -.23933053E+03  d E =-.224781E-26  mag=     0.0000
  in kB      -7.97164   -12.01317    -7.53482     1.53104     9.82009     0.87660
  largest force 291.1 meV/Å
point 2
DAV:  17    -0.239338601509E+03   -0.85614E-06   -0.38203E-06  7944   0.213E-02
   1 F= -.23933860E+03 E0= -.23933860E+03  d E =-.299639E-24  mag=     0.0000
  in kB      -5.54096    -7.40659    -8.06142     0.92289     3.27056    -0.05723
  largest force 24.0 meV/Å
point 3
DAV:   9    -0.239338808690E+03   -0.23560E-06   -0.11372E-05 11296   0.305E-02
   1 F= -.23933881E+03 E0= -.23933881E+03  d E =-.276579E-21  mag=     0.0000
  in kB      -5.20929    -7.09762    -7.88084     0.79257     3.77496     0.16175
  largest force 7.9 meV/Å
point 4
DAV:   7    -0.239338867312E+03    0.33186E-06   -0.35473E-06  8352   0.190E-02
   1 F= -.23933887E+03 E0= -.23933887E+03  d E =-.965668E-22  mag=    -0.0000
  in kB      -5.48241    -7.28265    -7.93471     0.79365     3.88126     0.13383
  largest force 3.7 meV/Å
point 5
DAV:  14    -0.239338797004E+03    0.83310E-07   -0.55481E-07  4560   0.191E-02
   1 F= -.23933880E+03 E0= -.23933880E+03  d E =-.904731E-24  mag=     0.0000
  in kB      -5.82695    -7.14703    -8.00041     0.81695     3.81001     0.15429
  largest force 9.2 meV/Å
point 6
DAV:  14    -0.239338870363E+03   -0.40935E-07   -0.47570E-07  4560   0.105E-02
   1 F= -.23933887E+03 E0= -.23933887E+03  d E =-.236620E-22  mag=    -0.0000
  in kB      -5.53883    -7.17127    -7.94469     0.81597     3.80654     0.15893
  largest force 4.4 meV/Å
point 7
DAV:  14    -0.239338861549E+03    0.11287E-06   -0.30502E-07  4506   0.889E-03
   1 F= -.23933886E+03 E0= -.23933886E+03  d E =-.316570E-23  mag=    -0.0000
  in kB      -5.57346    -7.00680    -7.90619     0.81482     3.79794     0.14897
  largest force 1.6 meV/Å
point 8
DAV:  14    -0.239338861572E+03    0.25648E-09   -0.21185E-08  4362   0.210E-03
   1 F= -.23933886E+03 E0= -.23933886E+03  d E =-.319081E-23  mag=     0.0000
  in kB      -5.57135    -6.99717    -7.90466     0.81711     3.79715     0.14982
  largest force 2.6 meV/Å
```

The last point's cell, positions and forces are:

```
  volume of cell :      297.13
      direct lattice vectors                 reciprocal lattice vectors
     5.980647800 -0.017411500  0.020560600     0.167246480  0.059642074  0.038722807
    -2.141382000  6.043533800 -0.059662200     0.000428475  0.165773399  0.015748889
    -1.628220600 -0.777681900  8.230207200    -0.000414707  0.001052723  0.121521053

 POSITION                                       TOTAL-FORCE (eV/Angst)
 -----------------------------------------------------------------------------------
      4.00598      4.40068      1.17692        -0.000264      0.000158      0.000474
     -1.94569      3.49397      6.68641        -0.000025      0.000133     -0.000182
     -1.79494      0.84776      7.01418         0.000264     -0.000158     -0.000474
      4.15674      1.75447      1.50470         0.000025     -0.000133      0.000182
      3.08833      0.03704      6.81312         0.000269     -0.000156      0.000236
     -0.90220      4.27162      7.25645         0.000182     -0.000593     -0.000265
     -0.87729      5.21141      1.37798        -0.000269      0.000156     -0.000236
      1.15558      2.12421      6.90923         0.000392      0.000473     -0.001443
      3.11325      0.97682      0.93465        -0.000182      0.000593      0.000265
      3.99183      3.10256      1.56750         0.000239     -0.000131      0.002627
      2.91701      4.92196      0.52424         0.000203     -0.000523      0.000064
     -0.72505      1.18444      1.95451        -0.000273     -0.000196     -0.000273
     -0.70596      0.32648      7.66687        -0.000203      0.000523     -0.000064
      1.05546      3.12423      1.28188        -0.000392     -0.000473      0.001443
      2.93610      4.06400      6.23660         0.000273      0.000196      0.000273
     -1.78078      2.14588      6.62361        -0.000239      0.000131     -0.002627
      1.93134      1.26137      3.83172         0.000039     -0.000204     -0.000270
      1.53434      5.19866      3.44536        -0.000305      0.000072      0.000395
      0.27970      3.98707      4.35939        -0.000039      0.000204      0.000270
      0.67671      0.04978      4.74574         0.000305     -0.000072     -0.000395
      1.08334      1.20411      1.50315         0.000879     -0.000094      0.000605
      1.15266      0.47158      7.09850        -0.000522     -0.000924      0.000610
      1.12770      4.04433      6.68795        -0.000879      0.000094     -0.000605
      1.05838      4.77686      1.09260         0.000522      0.000924     -0.000610
 -----------------------------------------------------------------------------------
    total drift:                                0.000000     -0.000000      0.000000
```

Strain 5 is ε₅ = 1.5%.

```
point 1
DAV:  37    -0.239325368301E+03    0.81295E-06   -0.16006E-06  6128   0.259E-02
   1 F= -.23932537E+03 E0= -.23932537E+03  d E =-.123725E-18  mag=     0.0000
  in kB      -9.63698    -7.21216    -8.01912     2.54120    -0.86823   -13.18820
  largest force 375.1 meV/Å
point 2
DAV:  10    -0.239338248096E+03   -0.93069E-06   -0.58106E-06  9240   0.258E-02
   1 F= -.23933825E+03 E0= -.23933825E+03  d E =-.510252E-20  mag=    -0.0000
  in kB      -8.16516    -6.10640    -4.07654     0.35447     0.10953    -3.72230
  largest force 22.4 meV/Å
point 3
DAV:  11    -0.239338383088E+03   -0.11514E-05   -0.27706E-06  6848   0.244E-02
   1 F= -.23933838E+03 E0= -.23933838E+03  d E =-.440989E-24  mag=    -0.0000
  in kB      -9.06616    -5.78840    -4.58443     0.15553    -0.12279    -3.50458
  largest force 15.1 meV/Å
point 4
DAV:   8    -0.239338568967E+03   -0.75907E-06   -0.11792E-06  5936   0.215E-02
   1 F= -.23933857E+03 E0= -.23933857E+03  d E =-.795038E-24  mag=    -0.0000
  in kB      -8.79066    -5.58714    -4.46093     0.34230    -0.13803    -3.67335
  largest force 5.2 meV/Å
point 5
DAV:  14    -0.239338388440E+03   -0.39444E-06   -0.17288E-06  4760   0.217E-02
   1 F= -.23933839E+03 E0= -.23933839E+03  d E =-.644587E-23  mag=     0.0000
  in kB      -8.66275    -5.64976    -4.33017     0.49761    -0.01353    -3.92274
  largest force 13.5 meV/Å
point 6
DAV:  14    -0.239338582672E+03   -0.61980E-07   -0.75272E-07  4990   0.130E-02
   1 F= -.23933858E+03 E0= -.23933858E+03  d E =-.348692E-23  mag=     0.0000
  in kB      -8.75308    -5.66846    -4.48636     0.36251    -0.08963    -3.77328
  largest force 2.9 meV/Å
point 7
DAV:  14    -0.239338568658E+03   -0.26400E-06   -0.10036E-06  4784   0.167E-02
   1 F= -.23933857E+03 E0= -.23933857E+03  d E =-.985218E-22  mag=    -0.0000
  in kB      -8.62502    -5.80673    -4.46429     0.35711    -0.04369    -3.78904
  largest force 4.0 meV/Å
point 8
DAV:  14    -0.239338589246E+03    0.14001E-07   -0.34002E-07  4362   0.106E-02
   1 F= -.23933859E+03 E0= -.23933859E+03  d E =-.272168E-22  mag=    -0.0000
  in kB      -8.66323    -5.66995    -4.50557     0.33976    -0.07971    -3.77101
  largest force 2.2 meV/Å
point 9
DAV:  14    -0.239338589341E+03   -0.32687E-08   -0.24120E-08  4164   0.233E-03
   1 F= -.23933859E+03 E0= -.23933859E+03  d E =-.261125E-22  mag=     0.0000
  in kB      -8.66096    -5.66872    -4.51121     0.34070    -0.08045    -3.77172
  largest force 2.4 meV/Å
```

The last point's cell, positions and forces are:

```
  volume of cell :      297.13
      direct lattice vectors                 reciprocal lattice vectors
     5.980801000 -0.017258300  0.065286100     0.166968807  0.059351653  0.037023225
    -2.141489500  6.043426300 -0.030396900     0.000319702  0.165655282  0.014503191
    -1.566534300 -0.715995600  8.212625500    -0.001326132  0.000141315  0.121523105

 POSITION                                       TOTAL-FORCE (eV/Angst)
 -----------------------------------------------------------------------------------
      4.00555      4.40441      1.24128        -0.000238      0.000504     -0.000225
     -1.88326      3.55649      6.70728        -0.000066     -0.000041      0.000353
     -1.73278      0.90576      7.00623         0.000238     -0.000504      0.000225
      4.15604      1.75369      1.54023         0.000066      0.000041     -0.000353
      3.15482      0.09656      6.82297         0.001030      0.000407     -0.000727
     -0.84349      4.33139      7.29163        -0.000254      0.000150     -0.000229
     -0.88204      5.21361      1.42455        -0.001030     -0.000407      0.000727
      1.21864      2.18312      6.93050         0.000101     -0.002126      0.001011
      3.11626      0.97878      0.95588         0.000254     -0.000150      0.000229
      3.99025      3.10049      1.61316        -0.001789     -0.000171     -0.000605
      2.92071      4.92612      0.58053        -0.000948      0.000745      0.000321
     -0.72926      1.18169      1.95059        -0.000997      0.001583      0.000770
     -0.64793      0.38406      7.66699         0.000948     -0.000745     -0.000321
      1.05414      3.12705      1.31702        -0.000101      0.002126     -0.001011
      3.00203      4.12848      6.29692         0.000997     -0.001583     -0.000770
     -1.71748      2.20968      6.63435         0.001789      0.000171      0.000605
      1.95734      1.29120      3.83433         0.000181      0.000261      0.000288
      1.56015      5.22394      3.47927         0.000720     -0.000040      0.000135
      0.31544      4.01897      4.41319        -0.000181     -0.000261     -0.000288
      0.71262      0.08624      4.76824        -0.000720      0.000040     -0.000135
      1.08394      1.20784      1.51797         0.000267      0.000421      0.001045
      1.21469      0.52872      7.10784        -0.001545      0.001398     -0.000476
      1.18884      4.10233      6.72955        -0.000267     -0.000421     -0.001045
      1.05809      4.78145      1.13968         0.001545     -0.001398      0.000476
 -----------------------------------------------------------------------------------
    total drift:                               -0.000000      0.000000     -0.000000
```

Strain 5 reversed is ε₅ = −1.5%.

```
point 1
DAV:  36    -0.239325272798E+03   -0.87199E-06   -0.36865E-06  7728   0.233E-02
   1 F= -.23932527E+03 E0= -.23932527E+03  d E =-.122389E-19  mag=    -0.0000
  in kB      -1.83410    -4.80437    -4.05218    -2.74145     0.76786    13.29701
  largest force 382.2 meV/Å
point 2
DAV:  10    -0.239338156627E+03   -0.27325E-06   -0.59802E-06  8648   0.318E-02
   1 F= -.23933816E+03 E0= -.23933816E+03  d E =-.220449E-12  mag=    -0.0000
  in kB      -2.65880    -5.98872    -7.74475    -0.54580    -0.23002     3.77564
  largest force 19.2 meV/Å
point 3
DAV:  10    -0.239338298788E+03   -0.33582E-06   -0.27529E-06  7312   0.180E-02
   1 F= -.23933830E+03 E0= -.23933830E+03  d E =-.579137E-39  mag=    -0.0000
  in kB      -2.94842    -6.00323    -7.54381    -0.38461     0.03437     3.61336
  largest force 16.3 meV/Å
point 4
DAV:   7    -0.239338409517E+03   -0.58017E-06   -0.75730E-06  9976   0.273E-02
   1 F= -.23933841E+03 E0= -.23933841E+03  d E =-.365297E-32  mag=     0.0000
  in kB      -3.13904    -6.04688    -7.51693    -0.52064     0.05559     3.78032
  largest force 5.0 meV/Å
point 5
DAV:  14    -0.239338419726E+03    0.13515E-07   -0.41670E-07  4560   0.101E-02
   1 F= -.23933842E+03 E0= -.23933842E+03  d E =-.785182E-26  mag=     0.0000
  in kB      -3.07303    -6.03860    -7.44159    -0.51020     0.03386     3.81884
  largest force 3.6 meV/Å
point 6
DAV:  14    -0.239338428548E+03   -0.11253E-06   -0.12301E-06  5692   0.109E-02
   1 F= -.23933843E+03 E0= -.23933843E+03  d E =-.517546E-24  mag=     0.0000
  in kB      -3.01300    -6.05759    -7.44440    -0.50322     0.01114     3.81120
  largest force 2.2 meV/Å
point 7
DAV:  14    -0.239338428628E+03    0.10376E-07   -0.40581E-08  4488   0.346E-03
   1 F= -.23933843E+03 E0= -.23933843E+03  d E =-.254558E-23  mag=    -0.0000
  in kB      -3.03078    -6.09048    -7.43146    -0.50194     0.02850     3.81822
  largest force 2.7 meV/Å
```

The last point's cell, positions and forces are:

```
  volume of cell :      297.13
      direct lattice vectors                 reciprocal lattice vectors
     5.980494600 -0.017258300 -0.024423700     0.167542970  0.059351653  0.039532064
    -2.141274500  6.043426300  0.001723900     0.000537298  0.165655282  0.014509618
    -1.689906900 -0.715995600  8.237048900     0.000496670  0.000141314  0.121516883

 POSITION                                       TOTAL-FORCE (eV/Angst)
 -----------------------------------------------------------------------------------
      4.00676      4.39959      1.18746        -0.000572     -0.000244     -0.000187
     -2.01238      3.55779      6.73026         0.000071      0.000350     -0.000006
     -1.85744      0.91058      7.02688         0.000572      0.000244      0.000187
      4.16169      1.75239      1.48408        -0.000071     -0.000350      0.000006
      3.02493      0.09932      6.78905        -0.000853     -0.000664     -0.000919
     -0.96531      4.33203      7.29881         0.000846      0.000814     -0.000639
     -0.87561      5.21085      1.42530         0.000853      0.000664      0.000919
      1.09432      2.18509      6.91621         0.000464      0.002486      0.000814
      3.11463      0.97814      0.91554        -0.000846     -0.000814      0.000639
      3.99494      3.09899      1.57231        -0.000099      0.000403      0.000530
      2.91161      4.92178      0.54780        -0.000106      0.000556      0.000598
     -0.71401      1.17765      1.95559         0.001578      0.000476      0.000898
     -0.76229      0.38839      7.66655         0.000106     -0.000556     -0.000598
      1.05499      3.12508      1.29814        -0.000464     -0.002486     -0.000814
      2.86333      4.13253      6.25875        -0.001578     -0.000476     -0.000898
     -1.84562      2.21118      6.64204         0.000099     -0.000403     -0.000530
      1.92658      1.29325      3.82284         0.000533      0.000484     -0.000142
      1.50412      5.20644      3.48591         0.000234      0.000871     -0.000545
      0.22273      4.01692      4.39151        -0.000533     -0.000484      0.000142
      0.64519      0.10374      4.72844        -0.000234     -0.000871      0.000545
      1.09042      1.20729      1.49528        -0.000139      0.000387     -0.000763
      1.09323      0.52985      7.08784        -0.000984     -0.000782     -0.000614
      1.05889      4.10288      6.71907         0.000139     -0.000387      0.000763
      1.05608      4.78032      1.12651         0.000984      0.000782      0.000614
 -----------------------------------------------------------------------------------
    total drift:                                0.000000      0.000000      0.000000
```

Strain 6 is ε₆ = 1.5%.

```
point 1
DAV:  36    -0.239318743688E+03    0.21386E-06   -0.28266E-06  6792   0.263E-02
   1 F= -.23931874E+03 E0= -.23931874E+03  d E =-.172200E-61  mag=     0.0000
  in kB      -6.22046    -7.18616    -6.67583   -17.83252    -1.68919     2.66030
  largest force 299.9 meV/Å
point 2
DAV:  11    -0.239329763848E+03   -0.74522E-07   -0.19451E-06  6680   0.197E-02
   1 F= -.23932976E+03 E0= -.23932976E+03  d E =-.220592E-14  mag=     0.0000
  in kB      -5.63939    -5.85417    -4.88921    -8.73601    -1.07742     0.43474
  largest force 41.3 meV/Å
point 3
DAV:  16    -0.239330077343E+03   -0.46267E-06   -0.35738E-06  6184   0.170E-02
   1 F= -.23933008E+03 E0= -.23933008E+03  d E =-.223989E-33  mag=     0.0000
  in kB      -5.39944    -6.33288    -5.46252    -9.31815    -0.84144     0.33567
  largest force 23.7 meV/Å
point 4
DAV:  13    -0.239330359243E+03    0.41324E-06   -0.23526E-06  5944   0.169E-02
   1 F= -.23933036E+03 E0= -.23933036E+03  d E =-.709478E-27  mag=     0.0000
  in kB      -5.90697    -6.04480    -5.44887    -9.64077    -0.90272     0.50661
  largest force 8.5 meV/Å
point 5
DAV:  14    -0.239330367214E+03   -0.38601E-07   -0.20047E-07  4524   0.765E-03
   1 F= -.23933037E+03 E0= -.23933037E+03  d E =-.256195E-24  mag=    -0.0000
  in kB      -5.73912    -6.19942    -5.38996    -9.51016    -0.89231     0.51605
  largest force 4.8 meV/Å
point 6
DAV:  14    -0.239330373716E+03   -0.10723E-07   -0.15204E-07  4524   0.562E-03
   1 F= -.23933037E+03 E0= -.23933037E+03  d E =-.637315E-24  mag=    -0.0000
  in kB      -5.78464    -6.09532    -5.36853    -9.47314    -0.91641     0.47289
  largest force 2.0 meV/Å
point 7
DAV:  14    -0.239330373818E+03    0.47130E-08   -0.36898E-08  4452   0.304E-03
   1 F= -.23933037E+03 E0= -.23933037E+03  d E =-.139445E-23  mag=     0.0000
  in kB      -5.78389    -6.09394    -5.36810    -9.47120    -0.91487     0.47309
  largest force 2.0 meV/Å
```

The last point's cell, positions and forces are:

```
  volume of cell :      297.13
      direct lattice vectors                 reciprocal lattice vectors
     5.980518400  0.027596600  0.020431200     0.166810725  0.058100572  0.038275492
    -2.096056300  6.027365900 -0.014336500    -0.000813986  0.165661388  0.014505590
    -1.633590600 -0.728207300  8.224837200    -0.000415791  0.000144433  0.121513158

 POSITION                                       TOTAL-FORCE (eV/Angst)
 -----------------------------------------------------------------------------------
      4.04334      4.43007      1.20959        -0.000382     -0.000399      0.000359
     -1.91981      3.54937      6.71832         0.000338      0.000079     -0.000016
     -1.79247      0.89669      7.02134         0.000382      0.000399     -0.000359
      4.17068      1.77739      1.51261        -0.000338     -0.000079      0.000016
      3.09111      0.13066      6.81027         0.000011     -0.000130      0.000108
     -0.87105      4.32390      7.28931         0.000198     -0.000403     -0.000024
     -0.84024      5.19610      1.42066        -0.000011      0.000130     -0.000108
      1.16583      2.20084      6.92337        -0.000538      0.000519     -0.001878
      3.12192      1.00285      0.94162        -0.000198      0.000403      0.000024
      4.02293      3.12686      1.58368         0.000084     -0.000351      0.000645
      2.95143      4.94821      0.56016         0.000416     -0.001133     -0.000192
     -0.71090      1.16100      1.95822        -0.000331      0.000176      0.000158
     -0.70056      0.37855      7.67077        -0.000416      0.001133      0.000192
      1.08504      3.12591      1.30757         0.000538     -0.000519      0.001878
      2.96178      4.16575      6.27271         0.000331     -0.000176     -0.000158
     -1.77206      2.19990      6.64725        -0.000084      0.000351     -0.000645
      1.94398      1.30445      3.83093         0.001045     -0.000260     -0.000833
      1.57403      5.21360      3.47826         0.000412      0.000831     -0.000848
      0.30689      4.02231      4.40000        -0.001045      0.000260      0.000833
      0.67684      0.11315      4.75267        -0.000412     -0.000831      0.000848
      1.09595      1.21007      1.51083        -0.000538      0.000121     -0.000578
      1.15498      0.54604      7.10211         0.000031     -0.000305      0.000123
      1.15492      4.11669      6.72010         0.000538     -0.000121      0.000578
      1.09589      4.78072      1.12882        -0.000031      0.000305     -0.000123
 -----------------------------------------------------------------------------------
    total drift:                                0.000000      0.000000      0.000000
```

Strain 6 reversed is ε₆ = −1.5%.

```
point 1
DAV:  36    -0.239319381413E+03   -0.47603E-07   -0.17104E-06  7040   0.249E-02
   1 F= -.23931938E+03 E0= -.23931938E+03  d E =-.584763E-56  mag=    -0.0000
  in kB      -5.32780    -4.41423    -5.40911    17.58171     1.53059    -2.62255
  largest force 288.8 meV/Å
point 2
DAV:  12    -0.239330525074E+03   -0.98186E-06   -0.10740E-06  5768   0.203E-02
   1 F= -.23933053E+03 E0= -.23933053E+03  d E =-.526541E-22  mag=    -0.0000
  in kB      -6.39166    -6.20252    -7.31505     8.71885     0.96546    -0.42940
  largest force 34.3 meV/Å
point 3
DAV:  12    -0.239330879003E+03   -0.38535E-06   -0.13860E-06  6448   0.172E-02
   1 F= -.23933088E+03 E0= -.23933088E+03  d E =-.501837E-22  mag=    -0.0000
  in kB      -6.15237    -5.45801    -6.71361     9.03150     0.86210    -0.20065
  largest force 19.3 meV/Å
point 4
DAV:  10    -0.239331004870E+03    0.89989E-06   -0.37342E-06  7960   0.265E-02
   1 F= -.23933100E+03 E0= -.23933100E+03  d E =-.709329E-19  mag=     0.0000
  in kB      -6.12833    -5.93426    -6.79266     9.22570     0.92353    -0.35722
  largest force 6.4 meV/Å
point 5
DAV:  14    -0.239331018290E+03   -0.45915E-07   -0.26749E-07  4524   0.102E-02
   1 F= -.23933102E+03 E0= -.23933102E+03  d E =-.588301E-19  mag=    -0.0000
  in kB      -6.28500    -5.69152    -6.87063     9.18481     0.86035    -0.40218
  largest force 4.4 meV/Å
point 6
DAV:  14    -0.239331022061E+03   -0.29057E-07   -0.14326E-07  4488   0.645E-03
   1 F= -.23933102E+03 E0= -.23933102E+03  d E =-.121891E-18  mag=     0.0000
  in kB      -6.21064    -5.75202    -6.84900     9.18484     0.88146    -0.36064
  largest force 3.2 meV/Å
point 7
DAV:  14    -0.239331024218E+03   -0.22092E-07   -0.13811E-07  4506   0.561E-03
   1 F= -.23933102E+03 E0= -.23933102E+03  d E =-.216454E-19  mag=     0.0000
  in kB      -6.24155    -5.68527    -6.81314     9.18179     0.87547    -0.34400
  largest force 2.7 meV/Å
point 8
DAV:  14    -0.239331024245E+03    0.72032E-09   -0.11914E-08  4254   0.171E-03
   1 F= -.23933102E+03 E0= -.23933102E+03  d E =-.218871E-19  mag=    -0.0000
  in kB      -6.24222    -5.68268    -6.81525     9.18311     0.87510    -0.34376
  largest force 2.8 meV/Å
```

The last point's cell, positions and forces are:

```
  volume of cell :      297.13
      direct lattice vectors                 reciprocal lattice vectors
     5.980777200 -0.062113200  0.020431200     0.167701052  0.060609411  0.038275491
    -2.186707700  6.059486700 -0.014336500     0.001670985  0.165667814  0.014505588
    -1.622850600 -0.703783900  8.224837200    -0.000413671  0.000138212  0.121513158

 POSITION                                       TOTAL-FORCE (eV/Angst)
 -----------------------------------------------------------------------------------
      3.96836      4.37390      1.21954         0.000638      0.000593      0.000594
     -1.97498      3.56479      6.71806         0.001498      0.000411      0.000230
     -1.79714      0.91969      7.01139        -0.000638     -0.000593     -0.000594
      4.14620      1.72880      1.51287        -0.001498     -0.000411     -0.000230
      3.08868      0.06589      6.80065         0.000459      0.001274      0.000701
     -0.93770      4.33969      7.30112        -0.000591     -0.000340      0.000413
     -0.91746      5.22770      1.43028        -0.000459     -0.001274     -0.000701
      1.14872      2.16735      6.92572        -0.000515      0.001333     -0.001318
      3.10892      0.95390      0.92981         0.000591      0.000340     -0.000413
      3.95989      3.07251      1.60234        -0.000048      0.000207      0.000243
      2.88102      4.90099      0.56804         0.000464      0.000407     -0.000762
     -0.73351      1.19852      1.95091         0.001027      0.000535     -0.000271
     -0.70980      0.39260      7.66289        -0.000464     -0.000407      0.000762
      1.02250      3.12624      1.30521         0.000515     -0.001333      0.001318
      2.90473      4.09507      6.28002        -0.001027     -0.000535      0.000271
     -1.78867      2.22108      6.62859         0.000048     -0.000207     -0.000243
      1.93977      1.28043      3.82634         0.001261     -0.002455     -0.000224
      1.49031      5.21662      3.48627        -0.000668      0.000833      0.000760
      0.23145      4.01316      4.40459        -0.001261      0.002455      0.000224
      0.68091      0.07697      4.74466         0.000668     -0.000833     -0.000760
      1.07711      1.20438      1.50254         0.000213     -0.000786      0.001627
      1.15328      0.51286      7.09416        -0.000386      0.000200      0.000906
      1.09411      4.08920      6.72840        -0.000213      0.000786     -0.001627
      1.01794      4.78073      1.13677         0.000386     -0.000200     -0.000906
 -----------------------------------------------------------------------------------
    total drift:                               -0.000000      0.000000     -0.000000
```

### From the stresses to their changes

With a finite basis, VASP's normal stresses carry an offset, which its energies don't, and which falls as one over the volume. It can be read from any strain that changes the volume, provided that both its cells settled and stayed in the same state. Between the two signs, Simpson's rule gives the work per volume as (σ₊ + 4σ₀ + σ₋)·ε/3, and the excess of that over the rise in energy per volume, divided by the change in relative volume, is the offset.

| strain | work (MPa) | rise in energy (MPa) | change in relative volume | offset (GPa) |
| --- | --- | --- | --- | --- |
| 1 | 12.01 | -0.11 | 0.020 | 0.606 |
| 2 | 11.03 | -1.39 | 0.020 | 0.621 |
| 3 | 12.03 | 0.02 | 0.020 | 0.600 |

Their median, 0.606 GPa, times the unstrained volume over the cell's own, is taken off every normal stress from here on. The values span 0.021 GPa. That leaves the unstrained cell with a stress of -0.003 0.001 0.009 0.002 -0.004 0.011 GPa.

Strain 1. Less the offset, the relaxed stress is 1.953 0.356 0.275 0.023 0.167 -0.003 GPa, and the opposite strain's -1.973 -0.363 -0.290 -0.025 -0.211 0.031. Half their difference is 1.963 0.360 0.282 0.024 0.189 -0.017 GPa. From the first points, with the atoms clamped, it is 4.074 0.841 0.777 -0.134 0.260 0.029 GPa. The atoms relaxed away from where the strain put them. Taking half the difference between the two signs, the root mean square and the largest shift of each element are, in mÅ: B 9.5 and 10.6; O 22.7 and 40.9; S 22.4 and 26.2; V 14.1 and 18.5.

Strain 2. Less the offset, the relaxed stress is 0.348 1.950 0.212 -0.068 -0.014 0.007 GPa, and the opposite strain's -0.397 -2.282 -0.220 0.088 0.019 -0.021. Half their difference is 0.373 2.116 0.216 -0.078 -0.017 0.014 GPa. From the first points, with the atoms clamped, it is 0.843 5.202 0.456 -0.406 0.081 0.092 GPa. The atoms relaxed away from where the strain put them. Taking half the difference between the two signs, the root mean square and the largest shift of each element are, in mÅ: B 16.0 and 20.7; O 19.9 and 40.7; S 11.3 and 15.0; V 17.3 and 21.8.

Strain 3. Less the offset, the relaxed stress is 0.263 0.203 1.123 -0.125 -0.097 -0.034 GPa, and the opposite strain's -0.315 -0.239 -1.186 0.131 0.087 0.064. Half their difference is 0.289 0.221 1.154 -0.128 -0.092 -0.049 GPa. From the first points, with the atoms clamped, it is 0.777 0.459 1.860 -0.096 0.134 0.042 GPa. The atoms relaxed away from where the strain put them. Taking half the difference between the two signs, the root mean square and the largest shift of each element are, in mÅ: B 13.9 and 14.4; O 12.6 and 19.3; S 13.8 and 14.7; V 4.5 and 5.3.

Strain 4. Less the offset, the relaxed stress is 0.023 -0.137 -0.199 0.374 0.000 0.098 GPa, and the opposite strain's -0.049 0.094 0.184 -0.380 -0.015 -0.082. Half their difference is 0.036 -0.116 -0.192 0.377 0.008 0.090 GPa. From the first points, with the atoms clamped, it is -0.199 -0.607 -0.142 0.984 0.083 0.161 GPa. The atoms relaxed away from where the strain put them. Taking half the difference between the two signs, the root mean square and the largest shift of each element are, in mÅ: B 12.0 and 14.7; O 13.0 and 21.4; S 14.1 and 17.1; V 8.8 and 10.6.

Strain 5. Less the offset, the relaxed stress is 0.260 -0.039 -0.155 0.008 0.377 -0.034 GPa, and the opposite strain's -0.303 0.003 0.137 -0.003 -0.382 0.050. Half their difference is 0.282 -0.021 -0.146 0.005 0.379 -0.042 GPa. From the first points, with the atoms clamped, it is 0.390 0.120 0.198 0.082 1.324 -0.264 GPa. The atoms relaxed away from where the strain put them. Taking half the difference between the two signs, the root mean square and the largest shift of each element are, in mÅ: B 12.7 and 14.5; O 14.3 and 22.6; S 16.7 and 17.3; V 11.8 and 14.9.

Strain 6. Less the offset, the relaxed stress is -0.028 0.003 -0.069 0.091 -0.047 0.947 GPa, and the opposite strain's 0.018 -0.038 0.075 -0.088 0.034 -0.918. Half their difference is -0.023 0.021 -0.072 0.089 -0.041 0.933 GPa. From the first points, with the atoms clamped, it is 0.045 0.139 0.063 0.161 -0.264 1.771 GPa. The atoms relaxed away from where the strain put them. Taking half the difference between the two signs, the root mean square and the largest shift of each element are, in mÅ: B 7.0 and 7.0; O 10.4 and 14.1; S 11.4 and 13.9; V 8.2 and 9.4.

### Checks

The energies give a second estimate of each strain's stiffness, ε·Cε/|ε|², which owes nothing to the stresses. It can be much noisier, since the number of plane waves changes in steps with the cell, and so is only a check against gross errors. The sag is the work done on a cell, by the trapezoid rule, less its rise in energy, as a mean over the two signs. It is near zero if the response is linear, and large if the atoms or electrons fell into another state.

| strain | stiffness from the stresses (GPa) | from the energies (GPa) | mean sag (meV/atom) | largest shift of an atom (mÅ) | largest stress that the fit misses (GPa) |
| --- | --- | --- | --- | --- | --- |
| 1 | 196.3 | 197.8 | -0.006 | 41.1 | 0.006 |
| 2 | 211.6 | 214.3 | -0.011 | 45.9 | 0.006 |
| 3 | 115.4 | 115.3 | 0.000 | 20.0 | 0.004 |
| 4 | 25.1 | 24.4 | 0.006 | 21.5 | 0.001 |
| 5 | 25.3 | 25.4 | -0.001 | 22.7 | 0.002 |
| 6 | 62.2 | 62.9 | -0.006 | 14.3 | 0.001 |

To test the k-mesh, strain 1's relaxed cells were calculated again on a 5×5×3 mesh, without relaxing further. Less the offset, the stress came out, in GPa, as:

```
strain 1          1.9595 0.4122 0.2571 0.0514 0.1606 -0.0639
strain 1 reversed -1.9606 -0.3023 -0.3128 0.0012 -0.2191 -0.0382
```

Divided by the strain's smallest component, 1%, the change in half their difference moves a constant by at most 0.38 GPa.

To test the strain's size, strain 6 was repeated at half of it.

For ε₆ = 0.75%, the points were:

```
point 1
DAV:  37    -0.239337522920E+03    0.35594E-07   -0.11250E-06  6096   0.237E-02
   1 F= -.23933752E+03 E0= -.23933752E+03  d E =-.188218E-49  mag=     0.0000
  in kB      -6.18253    -6.70423    -6.44153    -8.96629    -0.83369     1.35892
  largest force 148.1 meV/Å
point 2
DAV:   8    -0.239340308876E+03   -0.11462E-05   -0.88779E-06 10144   0.327E-02
   1 F= -.23934031E+03 E0= -.23934031E+03  d E =-.235613E-41  mag=    -0.0000
  in kB      -5.81946    -5.99908    -5.55068    -4.43133    -0.53456     0.25678
  largest force 20.4 meV/Å
point 3
DAV:   8    -0.239340389006E+03   -0.27295E-06   -0.15606E-06  6464   0.191E-02
   1 F= -.23934039E+03 E0= -.23934039E+03  d E =-.566745E-34  mag=     0.0000
  in kB      -6.03805    -5.93123    -5.75231    -4.68621    -0.41104     0.20266
  largest force 12.0 meV/Å
point 4
DAV:   9    -0.239340437613E+03    0.94246E-06   -0.84338E-06 11048   0.301E-02
   1 F= -.23934044E+03 E0= -.23934044E+03  d E =-.391398E-27  mag=    -0.0000
  in kB      -5.74889    -6.13486    -5.71376    -4.81036    -0.40416     0.31317
  largest force 6.7 meV/Å
point 5
DAV:  22    -0.239339769111E+03   -0.72051E-06   -0.14142E-06  6376   0.235E-02
   1 F= -.23933977E+03 E0= -.23933977E+03  d E =-.256082E-15  mag=    -0.0000
  in kB      -5.52092    -7.28917    -6.09310    -5.21587    -0.42099     0.30011
  largest force 24.9 meV/Å
point 6
DAV:  15    -0.239340418468E+03   -0.10016E-06   -0.70994E-06 10272   0.385E-02
   1 F= -.23934042E+03 E0= -.23934042E+03  d E =-.615469E-22  mag=     0.0000
  in kB      -5.94728    -6.26167    -5.89129    -4.86081    -0.52040     0.22163
  largest force 5.5 meV/Å
point 7
DAV:  16    -0.239340440590E+03   -0.71382E-06   -0.63253E-06  8304   0.267E-02
   1 F= -.23934044E+03 E0= -.23934044E+03  d E =-.220452E-22  mag=    -0.0000
  in kB      -5.98718    -6.04552    -5.78728    -4.81064    -0.49893     0.21578
  largest force 5.6 meV/Å
point 8
DAV:  14    -0.239340433122E+03   -0.23150E-07   -0.19076E-07  4398   0.690E-03
   1 F= -.23934043E+03 E0= -.23934043E+03  d E =-.264243E-22  mag=    -0.0000
  in kB      -5.84580    -6.15877    -5.78771    -4.77106    -0.43704     0.27249
  largest force 3.6 meV/Å
point 9
DAV:  14    -0.239340437513E+03   -0.48549E-07   -0.19381E-07  4236   0.904E-03
   1 F= -.23934044E+03 E0= -.23934044E+03  d E =-.289476E-22  mag=    -0.0000
  in kB      -5.84474    -6.14403    -5.81285    -4.79208    -0.46902     0.26345
  largest force 1.6 meV/Å
point 10
DAV:  14    -0.239340437622E+03   -0.47476E-08   -0.30252E-08  4056   0.319E-03
   1 F= -.23934044E+03 E0= -.23934044E+03  d E =-.290373E-22  mag=     0.0000
  in kB      -5.84182    -6.15214    -5.80066    -4.79113    -0.46011     0.26705
  largest force 1.6 meV/Å
```

For ε₆ = −0.75%, the points were:

```
point 1
DAV:  37    -0.239337706572E+03   -0.53671E-06   -0.12647E-06  6456   0.250E-02
   1 F= -.23933771E+03 E0= -.23933771E+03  d E =-.464986E-34  mag=     0.0000
  in kB      -5.74025    -5.31524    -5.79901     8.74188     0.78248    -1.28248
  largest force 142.4 meV/Å
point 2
DAV:  10    -0.239340486440E+03   -0.46918E-06   -0.22936E-06  6816   0.229E-02
   1 F= -.23934049E+03 E0= -.23934049E+03  d E =-.600312E-22  mag=    -0.0000
  in kB      -6.17976    -6.07906    -6.66743     4.31295     0.51520    -0.16856
  largest force 18.1 meV/Å
point 3
DAV:   7    -0.239340572918E+03   -0.61831E-06   -0.48314E-06  8816   0.253E-02
   1 F= -.23934057E+03 E0= -.23934057E+03  d E =-.273875E-21  mag=     0.0000
  in kB      -5.97477    -5.96511    -6.45610     4.47314     0.41910    -0.06695
  largest force 9.1 meV/Å
point 4
DAV:   8    -0.239340592144E+03   -0.27138E-06   -0.18190E-06  6240   0.150E-02
   1 F= -.23934059E+03 E0= -.23934059E+03  d E =-.167806E-22  mag=     0.0000
  in kB      -6.19260    -5.79466    -6.45700     4.58172     0.39226    -0.16491
  largest force 5.5 meV/Å
point 5
DAV:  14    -0.239340056886E+03   -0.26310E-06   -0.21336E-06  5784   0.259E-02
   1 F= -.23934006E+03 E0= -.23934006E+03  d E =-.715325E-30  mag=    -0.0000
  in kB      -6.73383    -4.77273    -6.22891     4.87913     0.37985    -0.21373
  largest force 17.4 meV/Å
point 6
DAV:  15    -0.239340577074E+03   -0.23023E-06   -0.10352E-06  4640   0.155E-02
   1 F= -.23934058E+03 E0= -.23934058E+03  d E =-.234475E-23  mag=    -0.0000
  in kB      -6.16550    -5.59779    -6.36919     4.63911     0.46890    -0.12371
  largest force 4.8 meV/Å
point 7
DAV:  14    -0.239340505286E+03   -0.85214E-07   -0.93834E-07  5008   0.148E-02
   1 F= -.23934051E+03 E0= -.23934051E+03  d E =-.294485E-25  mag=    -0.0000
  in kB      -6.29259    -5.41112    -6.31277     4.62901     0.44985    -0.14118
  largest force 15.5 meV/Å
point 8
DAV:  14    -0.239340571432E+03   -0.28771E-07   -0.65263E-07  4560   0.133E-02
   1 F= -.23934057E+03 E0= -.23934057E+03  d E =-.176461E-23  mag=    -0.0000
  in kB      -6.23705    -5.65948    -6.40050     4.60905     0.44933    -0.11726
  largest force 12.1 meV/Å
point 9
DAV:  14    -0.239340567933E+03   -0.24031E-07   -0.17210E-07  4560   0.700E-03
   1 F= -.23934057E+03 E0= -.23934057E+03  d E =-.657347E-23  mag=    -0.0000
  in kB      -6.27330    -5.85628    -6.47408     4.57053     0.41886    -0.13313
  largest force 5.2 meV/Å
point 10
DAV:  14    -0.239340568038E+03   -0.77653E-08   -0.40889E-08  4308   0.248E-03
   1 F= -.23934057E+03 E0= -.23934057E+03  d E =-.673567E-23  mag=     0.0000
  in kB      -6.28040    -5.87064    -6.47295     4.57153     0.42364    -0.13187
  largest force 4.8 meV/Å
```

Less the offset, the relaxed stress is -0.022 0.009 -0.026 0.046 -0.027 0.479 GPa, and the opposite strain's 0.022 -0.019 0.041 -0.042 0.013 -0.457. Half their difference is -0.022 0.014 -0.034 0.044 -0.020 0.468 GPa. Doubled, that is -0.044 0.028 -0.067 0.088 -0.040 0.936 GPa, against the whole strain's -0.023 0.021 -0.072 0.089 -0.041 0.933. The difference has a part of 0.0027 GPa that is common to the three normal stresses, and at most 0.0182 GPa besides. The first is read as noise in the pressure, which any strain would have, and over a normal strain of 1% it is 0.27 GPa in a constant. The second holds noise as well as any curvature, and over the whole strain's smallest component, 1.5%, it is 1.21 GPa.

### The tensor

A least-squares fit of a tensor with the crystal's symmetry to all these stresses has 15 to spare. It leaves at most 0.64 GPa unexplained in a constant, and a standard deviation of 0.31 GPa. With the atoms relaxed it is, in GPa:

```
   196.3     36.6     28.6      2.4     18.8     -1.6
    36.6    211.6     21.9     -7.7     -1.5      1.4
    28.6     21.9    115.4    -12.8     -9.6     -4.8
     2.4     -7.7    -12.8     25.1      0.4      6.0
    18.8     -1.5     -9.6      0.4     25.3     -2.8
    -1.6      1.4     -4.8      6.0     -2.8     62.2
```

With the atoms clamped it is:

```
   407.4     84.2     77.7    -13.3     26.0      3.0
    84.2    520.2     45.8    -40.5      8.0      9.2
    77.7     45.8    186.0     -9.5     13.3      4.2
   -13.3    -40.5     -9.5     65.6      5.5     10.7
    26.0      8.0     13.3      5.5     88.3    -17.6
     3.0      9.2      4.2     10.7    -17.6    118.0
```

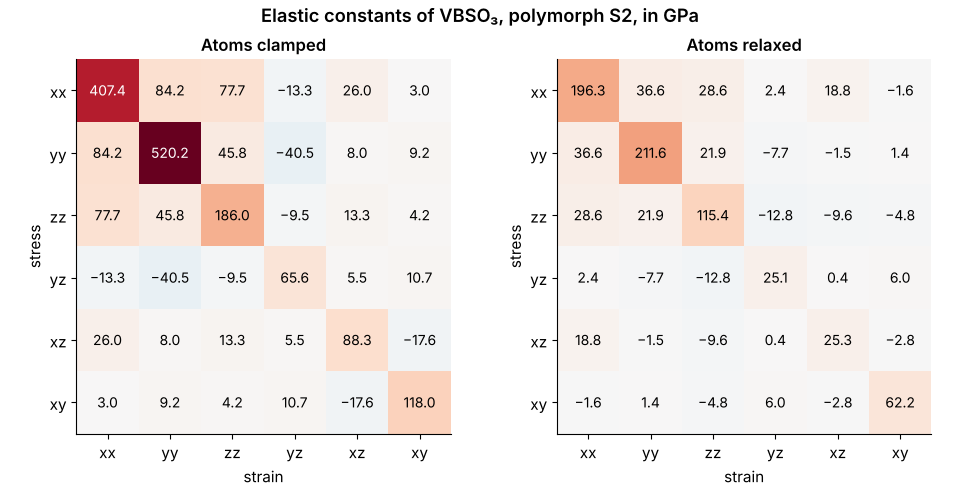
The elastic constants of polymorph S2 in GPa, with the atoms carried along by the strain (left) and after they relax (right). The atoms' own relaxation lowers the six diagonal constants by 38 to 71%.

The error bar of a constant is taken as the root of the summed squares of the fit's scatter, the change with the mesh and the change with the size of the strain, which is √(0.31² + 0.38² + 1.21²) = 1.31 GPa. A constant with an index of 1, 2 or 3 also has the noise in the pressure, which makes √(1.31² + 0.27²) = 1.34 GPa. It covers those alone, as far as the runs here test them. It leaves out the cutoff, the Fourier grids, the limit on forces, the stress left in the unstrained cell, the functional's error and the effect of temperature.

A crystal is mechanically stable if every strain costs energy, which needs all six eigenvalues to be positive in Kelvin's form, where each shear's row and column is multiplied by √2. They are 38.1, 46.1, 111.0, 129.8, 171.6 and 251.8 GPa. It is mechanically stable, since the tensor's least eigenvalue is 38.1 GPa, for a strain in the proportions ε₁ = −0.19, ε₃ = 0.3, ε₄ = 0.69, ε₅ = 1. This tests uniform strains only. The atoms relax within each strained cell's own size and symmetry, so an unstable vibration need not show.

### A polycrystal's moduli

The compliance is the tensor's inverse. In 1/TPa it is:

```
    6.09    -0.95    -1.96    -1.77    -5.30    -0.04
   -0.95     5.00    -0.50     1.43     0.76    -0.28
   -1.96    -0.50    10.26     5.04     5.29     0.51
   -1.77     1.43     5.04    43.83     2.14    -3.80
   -5.30     0.76     5.29     2.14    45.70     2.09
   -0.04    -0.28     0.51    -3.80     2.09    16.58
```

Voigt's bound gives every grain the same strain. With A = C₁₁ + C₂₂ + C₃₃ = 523.3, B = C₁₂ + C₁₃ + C₂₃ = 87.1 and D = C₄₄ + C₅₅ + C₆₆ = 112.6 GPa, the bulk modulus is (A + 2B)/9 = 77.5 GPa and the shear modulus (A − B + 3D)/15 = 51.6 GPa. Reuss's bound gives every grain the same stress. The same sums of the compliance are A′ = 21.35, B′ = -3.42 and D′ = 106.12 per TPa, so the bulk modulus is 1/(A′ + 2B′) = 68.9 GPa and the shear modulus 15/(4A′ − 4B′ + 3D′) = 35.9 GPa.

Hill's means of the two bounds are K = 73.2 GPa and G = 43.8 GPa. Young's modulus is then 9KG/(3K + G) = 109.5 GPa, and Poisson's ratio (3K − 2G)/(6K + 2G) = 0.251. The universal index of anisotropy comes from the ratios of the bounds, as 5 × 51.602/35.931 + 77.491/68.898 − 6 = 2.31, where an isotropic solid has 0. The bounds are so far apart that the means are only a rough guide.

Pugh's ratio K/G is 1.67. The larger it is, the more easily the crystal shears for its resistance to compression.

### How it depends on direction

Written with four indices, C_ijkl is the entry of Voigt's matrix, and S_ijkl is that of the compliance above, halved for each of its two pairs of indices that is a shear. Along a unit vector n, Young's modulus is 1/(S_ijkl n_i n_j n_k n_l), and the linear compressibility, by which a pressure shortens that direction, is S_ijkk n_i n_j. The shear modulus and Poisson's ratio also depend on a second direction at right angles, so the table has their ranges. The squares of the three sound speeds are the eigenvalues of C_ijkl n_j n_l over the density. The directions are those of the conventional cell.

| direction | Young's modulus (GPa) | linear compressibility (1/TPa) | shear modulus (GPa) | Poisson's ratio | sound speeds (km/s) |
| --- | --- | --- | --- | --- | --- |
| [1 0 0] | 165.2 | 3.17 | 21.7 to 60.9 | 0.07 to 0.41 | 2.69, 4.44, 7.91 |
| [0 1 0] | 177.7 | 3.44 | 23.3 to 68.3 | 0.14 to 0.25 | 2.74, 4.75, 7.98 |
| [0 0 1] | 116.0 | 7.06 | 19.7 to 23.7 | 0.04 to 0.14 | 2.59, 2.80, 6.23 |
| [1 1 0] | 170.6 | 3.53 | 21.0 to 79.1 | 0.10 to 0.30 | 2.72, 5.00, 7.78 |
| [1 −1 0] | 151.1 | 3.21 | 23.2 to 75.3 | 0.14 to 0.37 | 2.70, 5.06, 7.64 |
| [1 0 1] | 64.7 | 6.74 | 28.0 to 55.9 | 0.01 to 0.56 | 3.34, 4.54, 5.81 |
| [1 0 −1] | 70.7 | 5.08 | 28.2 to 48.4 | 0.08 to 0.56 | 3.39, 4.43, 5.86 |
| [0 1 1] | 62.2 | 7.73 | 23.3 to 54.7 | 0.08 to 0.43 | 3.20, 4.43, 5.43 |
| [0 1 −1] | 88.3 | 3.80 | 30.9 to 56.8 | 0.03 to 0.63 | 3.74, 4.51, 6.52 |
| [1 1 1] | 52.0 | 8.57 | 29.5 to 63.7 | 0.10 to 0.45 | 3.64, 4.53, 5.24 |
| [1 1 −1] | 78.8 | 3.47 | 34.2 to 59.0 | 0.07 to 0.66 | 3.95, 4.53, 6.33 |
| [1 −1 1] | 84.3 | 3.82 | 39.9 to 57.8 | 0.07 to 0.61 | 3.96, 4.68, 6.75 |
| [1 −1 −1] | 66.1 | 5.57 | 30.5 to 58.2 | 0.10 to 0.53 | 3.85, 4.20, 6.10 |

Over all directions, given as Cartesian unit vectors, Young's modulus runs from 51.7 GPa along (0.30, 0.50, 0.81) to 202.6 GPa along (0.03, 1.00, -0.04), and the linear compressibility runs from 2.50 per TPa along (0.10, 0.91, -0.41) to 8.86 per TPa along (0.07, 0.40, 0.91). The shear modulus runs from 19.3 to 85.9 GPa, and Poisson's ratio from 0.00 to 0.72.

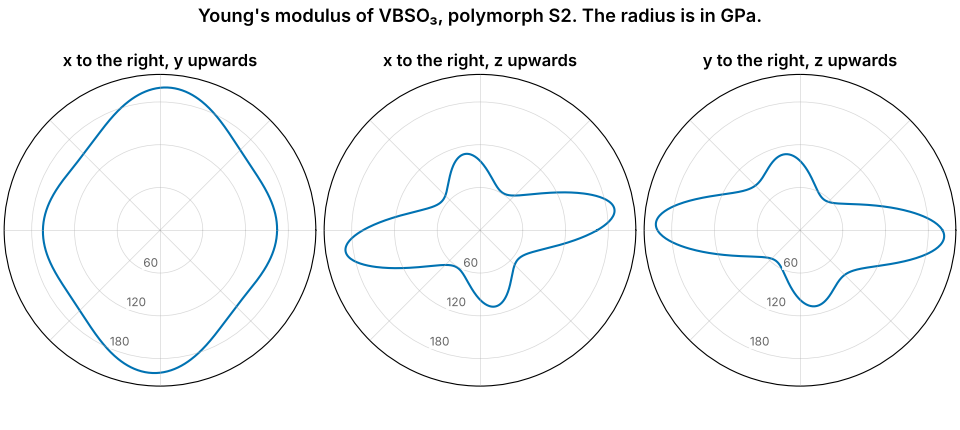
Young's modulus of polymorph S2 along each direction in the three Cartesian planes. An isotropic solid would give three equal circles. Over all directions, in these planes or not, it runs from 51.7 to 202.6 GPa.

### Sound and the Debye temperature

With the standard atomic masses, the cell's 567.23 u in 297.14 Å³ make a density ρ of 3.170 g/cm³. In a polycrystal the longitudinal speed is √((K + 4G/3)/ρ) = 6.442 km/s and the transverse √(G/ρ) = 3.716 km/s. With these as v_l and v_t, Debye's mean speed is v = [(2/v_t³ + 1/v_l³)/3]^(−1/3) = 4.126 km/s. Averaging the single crystal's own 1/v³ over directions gives 3.938 km/s instead. With 24 atoms in the cell, Debye's wave number is k_D = (6π² N/V)^(1/3) = 1.6849 per Å, and the Debye temperature is ħ k_D v/k_B = 531 K. It governs the lattice's heat capacity at low temperatures, and ignores the optical branches.

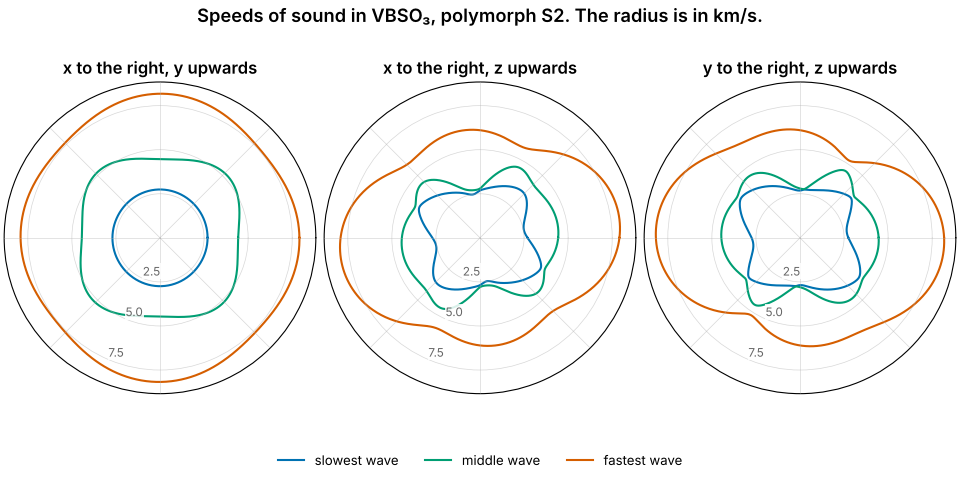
The phase speeds of the three sound waves of polymorph S2 along each direction in the three Cartesian planes. In these planes the slowest falls to 2.49 km/s, and the fastest reaches 8.19 km/s.

For error bars, the working above was repeated on 1,000 tensors. In each, every independent constant was shifted by a Gaussian draw with a standard deviation of 1.31 GPa. The noise in the pressure, 0.27 GPa, was drawn once for all the constants whose indices are both at most 3, and separately for each that has one such index. Half the range that holds the middle 68% of the results gives K = 73.2 ± 0.7 GPa, G = 43.8 ± 0.8 GPa, a Young's modulus of 109.5 ± 1.6 GPa, a Poisson's ratio of 0.251 ± 0.004, a longitudinal speed of 6.44 ± 0.03 km/s, a transverse speed of 3.72 ± 0.03 km/s and a Debye temperature of 531 ± 4 K. These leave out the uncertainty of Hill's mean itself, which the bounds put within ±4.3 GPa for K and ±7.8 GPa for G.

### Films

A film that is held to a substrate has an equal strain e in its plane and no stress on its faces. Its energy per volume is M e², where M is the plane's biaxial modulus, and its strain along the normal is proportional to e. The tensor gives these for the low-index planes:

| plane | biaxial modulus (GPa) | normal strain over e | energy at a misfit of 2% (meV/atom) |
| --- | --- | --- | --- |
| (1 0 0) | 176.0 | -0.35 | 5.4 |
| (0 1 0) | 177.1 | -0.28 | 5.5 |
| (0 0 1) | 220.7 | -0.51 | 6.8 |
| (1 1 0) | 168.5 | -0.41 | 5.2 |
| (1 0 1) | 150.2 | -0.91 | 4.6 |
| (1 0 −1) | 131.8 | -0.84 | 4.1 |
| (1 −1 0) | 152.8 | -0.44 | 4.7 |
| (0 1 1) | 145.0 | -1.01 | 4.5 |
| (0 1 −1) | 145.4 | -0.62 | 4.5 |
| (1 1 1) | 145.6 | -0.93 | 4.5 |
| (1 1 −1) | 141.2 | -0.63 | 4.4 |
| (1 −1 1) | 138.1 | -0.71 | 4.3 |
| (1 −1 −1) | 132.2 | -0.88 | 4.1 |

### How far to trust it

These are the constants of a perfect crystal at 0 K without vibrations. Warming usually softens a crystal, and pores soften a polycrystal much more. No error bar here covers the functional's own error.

## Ideal strength of VBSO3, polymorph S2

The ideal strength is the highest stress that a perfect crystal bears before it gives way. A real one fails at its flaws far sooner, but the ideal strength sets the limit, and shows which bonds go first and whether shear or tension is the easier way to fail.

The settings and the unstrained structure are those of the elastic constants: VASP with plane waves up to 600 eV and r²SCAN+rVV10 with a Hubbard U of 1.9 eV on V's d shell (fitted to HSE06's moment), in a cell of 24 atoms with a 4×3×3 k-mesh. There is no spin–orbit coupling. The spins are in the lowest collinear order that fits this cell. A larger cell may hold a lower one. A load is applied in steps, each to the last one's relaxed cell. One strain is imposed, and the other five and the atoms relax until those stresses match the unstrained cell's, to forces under 10 meV/Å, or 20 after eight points. A relaxation starts from a guess in the open learned potential PET-OMat, where that stays near the start. That guess could break a bond too soon, so where the stress falls by over 3% straight after its highest, the step is done again without it. A load ends once its stress has fallen by about 2% from its highest, or after twelve steps, or at a step that doesn't settle. So only the first peak is found, which may be a slip or a change of structure rather than a fracture. The first pull is across the most widely spaced planes. The shear slides the most widely spaced planes along their shortest repeat, in one sense only. The cell keeps whatever symmetry the load leaves it, so a weaker way of failing that breaks that symmetry, or needs a larger cell, would be missed. The numbers of k-points and of points in the Fourier grids stay as they were, so along a stretch the k-mesh gets finer and the grids coarser.

For each point the listings have VASP's last cycle, its energy in eV and its stress, and then the largest force. The stress is in kbar, in the order xx, yy, zz, xy, yz, zx, and is positive in compression. In the tables it is multiplied by −0.1 and resolved on the load. It is the true stress, and the strain is the engineering one. Normal stresses first have the finite basis's offset taken off, which is 0.606 GPa, with tension positive, times the unstrained volume over the cell's own. The unstrained cell keeps a stress of -0.003 0.001 0.009 0.002 -0.004 0.011 GPa, with tension positive and in the order xx, yy, zz, yz, xz, xy. Indices are the conventional cell's, and Cartesian directions refer to the frame that has x along a. The unstrained cell's last point was:

```
DAV:  14    -0.239343814263E+03    0.17046E-07   -0.37140E-08  3984   0.336E-03
   1 F= -.23934381E+03 E0= -.23934381E+03  d E =-.205128E-22  mag=     0.0000
  in kB      -6.02735    -6.07076    -6.14713    -0.10560    -0.01805     0.04463
```

Gaps are followed on the k-mesh alone, whose points are in the calculated cell's reciprocal vectors, so the true one may be smaller.

The levels, in eV, are:

```
on the mesh  k = 0.0000 0.0000 0.3333  spin 1  highest filled 4.0966  lowest empty 5.2954
on the mesh  k = 0.0000 0.0000 0.0000  spin 1  highest filled 4.0941  lowest empty 5.2768
```

The gap is 5.2768 − 4.0966 = 1.1802 eV.

### The pull across (0 0 1)

In Cartesian axes the pull is along (0.00, 0.00, 1.00). Each step adds a strain of 3% to the last cell.

Step 1:

```
point 1
DAV:  37    -0.239259476127E+03   -0.75706E-06   -0.22777E-06  6640   0.346E-02
   1 F= -.23925948E+03 E0= -.23925948E+03  d E =-.333273E-24  mag=    -0.0000
  in kB      -4.30021    -3.86440   -32.07618    -1.17588    -0.11448     0.47176
  largest force 81.7 meV/Å
point 2
DAV:  23    -0.239254040448E+03   -0.31407E-07   -0.12608E-06  5296   0.222E-02
   1 F= -.23925404E+03 E0= -.23925404E+03  d E =-.281822E-36  mag=    -0.0000
  in kB      -7.77941   -10.34876   -34.37810     1.08161    -0.09951    -1.01501
  largest force 119.7 meV/Å
point 3
DAV:  22    -0.239266313671E+03   -0.83048E-06   -0.39431E-06  7520   0.258E-02
   1 F= -.23926631E+03 E0= -.23926631E+03  d E =-.698369E-17  mag=     0.0000
  in kB      -5.58640    -4.88350   -32.90215    -0.09112    -0.20466     0.36558
  largest force 23.4 meV/Å
point 4
DAV:  15    -0.239266624460E+03   -0.53821E-06   -0.26357E-06  5960   0.183E-02
   1 F= -.23926662E+03 E0= -.23926662E+03  d E =-.112094E-25  mag=     0.0000
  in kB      -6.09109    -6.37967   -32.76133    -0.06265     0.09712    -0.13252
  largest force 18.0 meV/Å
point 5
DAV:  12    -0.239266833449E+03    0.72974E-06   -0.47297E-06  8712   0.258E-02
   1 F= -.23926683E+03 E0= -.23926683E+03  d E =-.123036E-17  mag=     0.0000
  in kB      -5.87422    -5.73465   -32.91121    -0.10433    -0.08058     0.27628
  largest force 9.0 meV/Å
point 6
DAV:  13    -0.239266801238E+03    0.55254E-06   -0.21342E-06  5760   0.166E-02
   1 F= -.23926680E+03 E0= -.23926680E+03  d E =-.922845E-22  mag=     0.0000
  in kB      -6.15707    -6.57459   -32.87864    -0.14221     0.03229    -0.00165
  largest force 11.6 meV/Å
point 7
DAV:   7    -0.239266908693E+03   -0.31528E-06   -0.52265E-06  8640   0.223E-02
   1 F= -.23926691E+03 E0= -.23926691E+03  d E =-.465358E-21  mag=    -0.0000
  in kB      -5.87326    -6.05543   -32.80581    -0.09096    -0.06005     0.09416
  largest force 3.7 meV/Å
```

The last point's cell, positions and forces are:

```
  volume of cell :      304.13
      direct lattice vectors                 reciprocal lattice vectors
     5.949812349 -0.013540786  0.066837993     0.167808686  0.059063361  0.035452501
    -2.126810753  6.035698820  0.011527019     0.000232171  0.165738054  0.012909559
    -1.555129646 -0.656347681  8.454420793    -0.001326959 -0.000692909  0.117983436

 POSITION                                       TOTAL-FORCE (eV/Angst)
 -----------------------------------------------------------------------------------
      3.99058      4.39816      1.26794        -0.000430     -0.001259      0.001381
     -1.86838      3.62547      6.97443         0.000189     -0.000123     -0.001533
     -1.72271      0.96765      7.26485         0.000430      0.001259     -0.001381
      4.13625      1.74034      1.55835        -0.000189      0.000123      0.001533
      3.14447      0.15859      7.04700         0.001071      0.000054      0.001415
     -0.83049      4.39287      7.56583        -0.000100     -0.001569     -0.000005
     -0.87660      5.20722      1.48579        -0.001071     -0.000054     -0.001415
      1.21170      2.24286      7.14616         0.001316      0.000212      0.000483
      3.09836      0.97294      0.96695         0.000100      0.001569      0.000005
      3.98991      3.08888      1.61627        -0.000605      0.001246      0.003397
      2.90966      4.91655      0.59965         0.001667     -0.001801      0.000238
     -0.73051      1.15717      1.98701        -0.000520      0.000438     -0.001250
     -0.64179      0.44926      7.93314        -0.001667      0.001801     -0.000238
      1.05617      3.12295      1.38662        -0.001316     -0.000212     -0.000483
      2.99838      4.20864      6.54577         0.000520     -0.000438      0.001250
     -1.72204      2.27693      6.91651         0.000605     -0.001246     -0.003397
      1.93886      1.30999      3.92266         0.000263      0.000441     -0.000082
      1.54538      5.22081      3.58760        -0.001010      0.000185      0.000741
      0.32902      4.05582      4.61013        -0.000263     -0.000441      0.000082
      0.72249      0.14500      4.94518         0.001010     -0.000185     -0.000741
      1.08108      1.20487      1.56125         0.000382      0.000024      0.000315
      1.20914      0.58584      7.32980        -0.000056      0.000586      0.000499
      1.18680      4.16094      6.97153        -0.000382     -0.000024     -0.000315
      1.05873      4.77997      1.20298         0.000056     -0.000586     -0.000499
 -----------------------------------------------------------------------------------
    total drift:                                0.000000      0.000000      0.000000
```

The levels, in eV, are:

```
on the mesh  k = 0.0000 0.0000 0.0000  spin 1  highest filled 3.9018  lowest empty 5.0157
```

The gap is 5.0157 − 3.9018 = 1.1139 eV.

Step 2:

```
point 1
DAV:  37    -0.239012277259E+03   -0.24186E-06   -0.77977E-07  5552   0.233E-02
   1 F= -.23901228E+03 E0= -.23901228E+03  d E =-.355875E-11  mag=     0.0000
  in kB      -2.80289    -4.15794   -53.51008    -0.92227     1.16671    -2.23609
  largest force 120.9 meV/Å
point 2
DAV:  23    -0.239038343168E+03   -0.11879E-05   -0.16175E-06  5680   0.208E-02
   1 F= -.23903834E+03 E0= -.23903834E+03  d E =-.314519E-13  mag=    -0.0000
  in kB      -7.60828   -14.23174   -55.49884    -0.09914     0.34108    -1.92513
  largest force 185.6 meV/Å
point 3
DAV:  15    -0.239044750075E+03   -0.10639E-05   -0.23886E-06  6952   0.196E-02
   1 F= -.23904475E+03 E0= -.23904475E+03  d E =-.775288E-53  mag=     0.0000
  in kB      -6.62511    -7.16989   -56.12455     0.30455     0.11716     0.19959
  largest force 56.7 meV/Å
point 4
DAV:  14    -0.239046317659E+03    0.81592E-06   -0.26243E-06  6920   0.244E-02
   1 F= -.23904632E+03 E0= -.23904632E+03  d E =-.148780E-37  mag=    -0.0000
  in kB      -5.57429    -6.69409   -55.80819    -0.15797    -0.05514     0.48277
  largest force 35.9 meV/Å
point 5
DAV:  10    -0.239046574480E+03    0.67924E-06   -0.24104E-06  6760   0.249E-02
   1 F= -.23904657E+03 E0= -.23904657E+03  d E =-.533179E-28  mag=    -0.0000
  in kB      -5.64223    -5.85296   -56.09282    -0.04604    -0.13281     0.51651
  largest force 15.3 meV/Å
point 6
DAV:  11    -0.239046421735E+03    0.24547E-06   -0.33162E-06  7224   0.255E-02
   1 F= -.23904642E+03 E0= -.23904642E+03  d E =-.822214E-17  mag=     0.0000
  in kB      -6.14073    -6.24164   -56.06915    -0.04909    -0.09649     0.25274
  largest force 24.0 meV/Å
point 7
DAV:  13    -0.239046683286E+03   -0.19067E-06   -0.13083E-06  5224   0.166E-02
   1 F= -.23904668E+03 E0= -.23904668E+03  d E =-.341012E-16  mag=     0.0000
  in kB      -5.85323    -5.65924   -55.99818    -0.16422    -0.24354     0.38798
  largest force 4.5 meV/Å
```

The last point's cell, positions and forces are:

```
  volume of cell :      311.63
      direct lattice vectors                 reciprocal lattice vectors
     5.928272871 -0.012036106  0.106810875     0.168209207  0.058901263  0.032944825
    -2.118444009  6.027666497  0.039600025     0.000131360  0.165872948  0.011400750
    -1.493703129 -0.596274875  8.692593072    -0.002067481 -0.001479405  0.114583722

 POSITION                                       TOTAL-FORCE (eV/Angst)
 -----------------------------------------------------------------------------------
      3.97594      4.39010      1.32100         0.001191      0.003592     -0.000831
     -1.79956      3.69165      7.23901        -0.001706      0.003307      0.000734
     -1.65981      1.02926      7.51801        -0.001191     -0.003592      0.000831
      4.11569      1.72770      1.59999         0.001706     -0.003307     -0.000734
      3.19613      0.22075      7.30149         0.001976      0.001753      0.000425
     -0.76617      4.45255      7.84189        -0.000382      0.000642     -0.000521
     -0.88000      5.19861      1.53751        -0.001976     -0.001753     -0.000425
      1.26170      2.30194      7.38006         0.001667      0.001299      0.001025
      3.08229      0.96680      0.99711         0.000382     -0.000642      0.000521
      3.98480      3.07677      1.64915        -0.001113      0.001118      0.003641
      2.90167      4.90536      0.63931         0.000696     -0.000077      0.001149
     -0.74130      1.13670      2.00772        -0.000264      0.000139     -0.000686
     -0.58555      0.51400      8.19969        -0.000696      0.000077     -0.001149
      1.05442      3.11741      1.45894        -0.001667     -0.001299     -0.001025
      3.05743      4.28265      6.83128         0.000264     -0.000139      0.000686
     -1.66867      2.34259      7.18985         0.001113     -0.001118     -0.003641
      1.92754      1.32284      4.01408        -0.000903      0.001078     -0.000258
      1.55023      5.22715      3.70135        -0.000323      0.000531     -0.000224
      0.38858      4.09652      4.82492         0.000903     -0.001078      0.000258
      0.76589      0.19220      5.13766         0.000323     -0.000531      0.000224
      1.07226      1.19972      1.60544        -0.000842     -0.001099     -0.004306
      1.25916      0.64248      7.56748         0.000500     -0.002468     -0.000686
      1.24386      4.21964      7.23356         0.000842      0.001099      0.004306
      1.05696      4.77687      1.27152        -0.000500      0.002468      0.000686
 -----------------------------------------------------------------------------------
    total drift:                               -0.000000      0.000000      0.000000
```

The levels, in eV, are:

```
on the mesh  k = 0.0000 0.0000 0.0000  spin 1  highest filled 3.7220  lowest empty 4.7386
```

The gap is 4.7386 − 3.7220 = 1.0166 eV.

Step 3:

```
point 1
DAV:  34    -0.238668001898E+03    0.56073E-06   -0.19599E-06  6200   0.239E-02
   1 F= -.23866800E+03 E0= -.23866800E+03  d E =-.110661E-10  mag=     0.0000
  in kB      -3.22964    -3.97028   -73.19256    -0.08386     0.47393    -1.64957
  largest force 127.5 meV/Å
point 2
DAV:  23    -0.238688223031E+03   -0.19441E-06   -0.19942E-06  5976   0.231E-02
   1 F= -.23868822E+03 E0= -.23868822E+03  d E =-.262806E-41  mag=    -0.0000
  in kB      -6.71322   -13.12910   -74.57505    -0.22251    -0.03576    -1.43971
  largest force 140.4 meV/Å
point 3
DAV:  16    -0.238693827645E+03   -0.98546E-06   -0.22072E-06  6336   0.266E-02
   1 F= -.23869383E+03 E0= -.23869383E+03  d E =-.288693E-31  mag=     0.0000
  in kB      -5.94982    -5.90168   -75.28800     0.07086     0.11396     0.39551
  largest force 33.4 meV/Å
point 4
DAV:  20    -0.238694057529E+03   -0.22070E-06   -0.50801E-06  7848   0.205E-02
   1 F= -.23869406E+03 E0= -.23869406E+03  d E =-.269849E-24  mag=     0.0000
  in kB      -5.63643    -6.34080   -74.83435    -0.07693     0.05978     0.35660
  largest force 48.7 meV/Å
point 5
DAV:  11    -0.238695000319E+03   -0.37563E-06   -0.10034E-06  6000   0.188E-02
   1 F= -.23869500E+03 E0= -.23869500E+03  d E =-.268553E-23  mag=    -0.0000
  in kB      -5.50441    -5.81253   -75.25433    -0.12297    -0.18520     0.52295
  largest force 12.7 meV/Å
point 6
DAV:  10    -0.238694924955E+03   -0.33427E-06   -0.14142E-06  6008   0.161E-02
   1 F= -.23869492E+03 E0= -.23869492E+03  d E =-.311906E-19  mag=    -0.0000
  in kB      -5.77455    -6.17856   -75.31222    -0.02530    -0.07867     0.43570
  largest force 14.4 meV/Å
point 7
DAV:  21    -0.238695037452E+03   -0.63919E-06   -0.65397E-07  4736   0.165E-02
   1 F= -.23869504E+03 E0= -.23869504E+03  d E =-.202433E-12  mag=     0.0000
  in kB      -5.89139    -5.39619   -75.41794    -0.17648    -0.18160     0.45395
  largest force 11.9 meV/Å
point 8
DAV:  24    -0.238681596235E+03    0.14750E-06   -0.20117E-06  6688   0.163E-02
   1 F= -.23868160E+03 E0= -.23868160E+03  d E =-.100845E-13  mag=     0.0000
  in kB      -5.60939   -10.79299   -77.01292    -0.54425    -0.15611     0.51980
  largest force 148.1 meV/Å
point 9
DAV:  24    -0.238694744251E+03    0.69662E-07   -0.95210E-07  4776   0.267E-02
   1 F= -.23869474E+03 E0= -.23869474E+03  d E =-.542936E-12  mag=    -0.0000
  in kB      -5.41121    -5.56898   -75.57481    -0.04818    -0.25323     0.66265
  largest force 7.0 meV/Å
```

The last point's cell, positions and forces are:

```
  volume of cell :      319.59
      direct lattice vectors                 reciprocal lattice vectors
     5.912211137 -0.012672797  0.147048733     0.168507277  0.058842279  0.030568757
    -2.113929380  6.020141068  0.064564735     0.000105917  0.166038463  0.010050869
    -1.433096569 -0.540236973  8.939715054    -0.002772529 -0.002167061  0.111284976

 POSITION                                       TOTAL-FORCE (eV/Angst)
 -----------------------------------------------------------------------------------
      3.96195      4.38047      1.37354         0.001009      0.003684     -0.003461
     -1.73077      3.75208      7.51134        -0.002972      0.005652      0.002293
     -1.59676      1.08676      7.77778        -0.001009     -0.003684      0.003461
      4.09595      1.71515      1.63999         0.002972     -0.005652     -0.002293
      3.25214      0.27788      7.57018        -0.003032     -0.003967     -0.004049
     -0.70136      4.50777      8.12268        -0.000417      0.000873     -0.002193
     -0.88696      5.18935      1.58115         0.003032      0.003967      0.004049
      1.31455      2.35726      7.62638        -0.001078     -0.001818     -0.001233
      3.06654      0.95946      1.02865         0.000417     -0.000873      0.002193
      3.97797      3.06430      1.68567         0.000710     -0.005688      0.002013
      2.89339      4.89348      0.68076        -0.004876      0.001602     -0.001078
     -0.75404      1.11814      2.01920        -0.000914     -0.000865      0.005122
     -0.52820      0.57375      8.47057         0.004876     -0.001602      0.001078
      1.05064      3.10998      1.52495         0.001078      0.001818      0.001233
      3.11922      4.34909      7.13213         0.000914      0.000865     -0.005122
     -1.61279      2.40293      7.46566        -0.000710      0.005688     -0.002013
      1.91044      1.32972      4.10883         0.001196     -0.000090      0.001008
      1.55275      5.23458      3.82280         0.000777     -0.000944     -0.000268
      0.45474      4.13751      5.04250        -0.001196      0.000090     -0.001008
      0.81244      0.23266      5.32853        -0.000777      0.000944      0.000268
      1.06098      1.19400      1.64201         0.003427      0.000316      0.003460
      1.31203      0.69426      7.81540        -0.004734      0.004120     -0.003002
      1.30420      4.27323      7.50932        -0.003427     -0.000316     -0.003460
      1.05315      4.77297      1.33593         0.004734     -0.004120      0.003002
 -----------------------------------------------------------------------------------
    total drift:                               -0.000000     -0.000000      0.000000
```

The levels, in eV, are:

```
on the mesh  k = 0.0000 0.0000 0.0000  spin 1  highest filled 3.5590  lowest empty 4.4488
```

The gap is 4.4488 − 3.5590 = 0.8898 eV.

Step 4:

```
point 1
DAV:  29    -0.238202689159E+03    0.61748E-06   -0.60315E-06  8600   0.321E-02
   1 F= -.23820269E+03 E0= -.23820269E+03  d E =-.343450E-22  mag=    -0.0000
  in kB      -2.04501    -0.71428   -86.88254    -1.05327     1.27300     2.98947
  largest force 171.6 meV/Å
point 2
DAV:  20    -0.238227188531E+03    0.10774E-05   -0.10663E-05  8568   0.531E-02
   1 F= -.23822719E+03 E0= -.23822719E+03  d E =-.109503E-42  mag=    -0.0000
  in kB      -7.67182   -10.64309   -90.70148     0.14026     0.63791    -1.48138
  largest force 110.2 meV/Å
point 3
DAV:  11    -0.238231798707E+03    0.86734E-06   -0.10467E-06  6336   0.291E-02
   1 F= -.23823180E+03 E0= -.23823180E+03  d E =-.379005E-42  mag=    -0.0000
  in kB      -5.36266    -6.17163   -89.10925    -0.01095    -0.08030    -0.13304
  largest force 18.9 meV/Å
point 4
DAV:  14    -0.238231078785E+03   -0.97143E-06   -0.10138E-05 10872   0.271E-02
   1 F= -.23823108E+03 E0= -.23823108E+03  d E =-.239468E-52  mag=    -0.0000
  in kB      -5.32557    -6.03711   -88.70054     0.12407     0.03697     0.33791
  largest force 49.5 meV/Å
point 5
DAV:  14    -0.238232376133E+03   -0.93591E-06   -0.68762E-06  9240   0.270E-02
   1 F= -.23823238E+03 E0= -.23823238E+03  d E =-.578072E-45  mag=     0.0000
  in kB      -5.28270    -5.14315   -89.02765    -0.06025    -0.04608     0.17176
  largest force 8.4 meV/Å
point 6
DAV:  13    -0.238232668744E+03    0.57697E-06   -0.13796E-06  5064   0.161E-02
   1 F= -.23823267E+03 E0= -.23823267E+03  d E =-.171567E-50  mag=    -0.0000
  in kB      -5.58951    -5.87806   -89.16955    -0.12561     0.07893     0.08162
  largest force 10.8 meV/Å
point 7
DAV:  12    -0.238232522285E+03   -0.12488E-06   -0.68938E-07  4560   0.146E-02
   1 F= -.23823252E+03 E0= -.23823252E+03  d E =-.167388E-46  mag=     0.0000
  in kB      -5.49707    -5.33061   -89.26598    -0.12668    -0.10191     0.24119
  largest force 11.9 meV/Å
point 8
DAV:  11    -0.238232739785E+03   -0.10568E-05   -0.84875E-07  4560   0.162E-02
   1 F= -.23823274E+03 E0= -.23823274E+03  d E =-.540631E-49  mag=    -0.0000
  in kB      -5.39034    -5.51671   -89.06449    -0.12313     0.01316     0.13803
  largest force 5.4 meV/Å
```

The last point's cell, positions and forces are:

```
  volume of cell :      327.90
      direct lattice vectors                 reciprocal lattice vectors
     5.898923466 -0.011259750  0.189715891     0.168725236  0.058755380  0.028275534
    -2.107562798  6.011701991  0.084143261     0.000031388  0.166228821  0.008889824
    -1.369932175 -0.491540018  9.196033292    -0.003481120 -0.002733120  0.108077867

 POSITION                                       TOTAL-FORCE (eV/Angst)
 -----------------------------------------------------------------------------------
      3.95839      4.37158      1.41327        -0.000344     -0.000266      0.000813
     -1.66322      3.80923      7.79582         0.000387     -0.000798     -0.000658
     -1.53696      1.13732      8.05662         0.000344      0.000266     -0.000813
      4.08465      1.69968      1.67408        -0.000387      0.000798      0.000658
      3.31038      0.33094      7.85434         0.001103      0.000456     -0.001185
     -0.63331      4.56052      8.40672         0.000353     -0.000166     -0.000769
     -0.88895      5.17797      1.61555        -0.001103     -0.000456      0.001185
      1.36257      2.41128      7.88059         0.002394     -0.000623      0.004282
      3.05474      0.94838      1.06317        -0.000353      0.000166      0.000769
      3.98821      3.04945      1.69112        -0.003094     -0.001747      0.004101
      2.89172      4.88493      0.71634        -0.001479      0.000258      0.002232
      5.13401      1.08561      2.22191        -0.000817      0.000299     -0.000941
     -0.47029      0.62397      8.75355         0.001479     -0.000258     -0.002232
      1.05886      3.09762      1.58931        -0.002394      0.000623     -0.004282
     -2.71258      4.42329      7.24798         0.000817     -0.000299      0.000941
     -1.56678      2.45945      7.77877         0.003094      0.001747     -0.004101
      1.89632      1.33055      4.21191         0.000018      0.001573     -0.000046
      1.56006      5.23938      3.95469         0.000281      0.000487      0.000123
      0.52511      4.17836      5.25798        -0.000018     -0.001573      0.000046
      0.86137      0.26952      5.51520        -0.000281     -0.000487     -0.000123
      1.05190      1.18764      1.67672         0.000900     -0.000845      0.002022
      1.36574      0.74272      8.08020        -0.001165      0.001284     -0.001071
      1.36952      4.32126      7.79317        -0.000900      0.000845     -0.002022
      1.05569      4.76618      1.38969         0.001165     -0.001284      0.001071
 -----------------------------------------------------------------------------------
    total drift:                                0.000000      0.000000      0.000000
```

The levels, in eV, are:

```
on the mesh  k = 0.0000 0.0000 0.0000  spin 1  highest filled 3.4111  lowest empty 4.1484
```

The gap is 4.1484 − 3.4111 = 0.7373 eV.

Step 5:

```
point 1
DAV:  34    -0.237674993333E+03   -0.76761E-06   -0.10942E-06  5960   0.186E-02
   1 F= -.23767499E+03 E0= -.23767499E+03  d E =-.328620E-37  mag=     0.0000
  in kB      -3.23885    -2.12682   -93.88845    -1.12413    -1.03485     1.01930
  largest force 233.5 meV/Å
point 2
DAV:  28    -0.237668401968E+03    0.90161E-06   -0.69284E-07  5152   0.110E-02
   1 F= -.23766840E+03 E0= -.23766840E+03  d E =-.788528E-30  mag=     0.0000
  in kB     -10.21084   -16.40591   -97.22204     0.57065     0.97619    -1.23386
  largest force 205.5 meV/Å
point 3
DAV:  23    -0.237693713020E+03   -0.20515E-07   -0.33903E-06  6392   0.304E-02
   1 F= -.23769371E+03 E0= -.23769371E+03  d E =-.509584E-34  mag=     0.0000
  in kB      -4.54966    -2.85531   -92.85921    -0.07430    -0.62577     0.48509
  largest force 109.7 meV/Å
point 4
DAV:  21    -0.237703323285E+03    0.12670E-06   -0.23108E-06  5336   0.284E-02
   1 F= -.23770332E+03 E0= -.23770332E+03  d E =-.472685E-14  mag=     0.0000
  in kB      -6.00015    -6.73781   -91.11066    -0.00283    -0.14595    -0.14555
  largest force 54.6 meV/Å
point 5
DAV:  22    -0.237699846609E+03   -0.10413E-05   -0.14541E-06  5352   0.173E-02
   1 F= -.23769985E+03 E0= -.23769985E+03  d E =-.173851E-24  mag=    -0.0000
  in kB      -6.61463   -10.56830   -90.28951     0.21182     0.48995    -1.17665
  largest force 97.2 meV/Å
point 6
DAV:  19    -0.237705020888E+03    0.56395E-06   -0.16242E-06  5912   0.149E-02
   1 F= -.23770502E+03 E0= -.23770502E+03  d E =-.495306E-12  mag=    -0.0000
  in kB      -5.28850    -5.48459   -90.60565    -0.07251    -0.06425     0.40306
  largest force 37.3 meV/Å
point 7
DAV:  10    -0.237705075596E+03   -0.73580E-07   -0.12195E-06  5616   0.232E-02
   1 F= -.23770508E+03 E0= -.23770508E+03  d E =-.888776E-13  mag=     0.0000
  in kB      -5.26921    -5.37906   -90.79221    -0.17658    -0.07948     0.30391
  largest force 30.1 meV/Å
point 8
DAV:   8    -0.237705190282E+03   -0.30728E-06   -0.14125E-06  5568   0.219E-02
   1 F= -.23770519E+03 E0= -.23770519E+03  d E =-.734684E-12  mag=     0.0000
  in kB      -5.37572    -5.24339   -90.73169    -0.18594    -0.17372     0.28221
  largest force 19.8 meV/Å
point 9
DAV:   9    -0.237705226537E+03   -0.42138E-06   -0.15860E-06  5968   0.196E-02
   1 F= -.23770523E+03 E0= -.23770523E+03  d E =-.630448E-11  mag=     0.0000
  in kB      -5.27784    -5.10983   -90.49624    -0.13815    -0.06364     0.39695
  largest force 11.8 meV/Å
```

The last point's cell, positions and forces are:

```
  volume of cell :      336.09
      direct lattice vectors                 reciprocal lattice vectors
     5.894033783 -0.007398470  0.198861677     0.168824595  0.058767225  0.027038499
    -2.102908447  5.987170702  0.117360807    -0.000051813  0.166853816  0.007743322
    -1.363311949 -0.439825287  9.468273382    -0.003545172 -0.003302466  0.104952009

 POSITION                                       TOTAL-FORCE (eV/Angst)
 -----------------------------------------------------------------------------------
      3.96350      4.34586      1.44917        -0.001705      0.003843     -0.001871
     -1.64886      3.86190      8.07551         0.004696      0.001914      0.003410
     -1.53569      1.19409      8.33532         0.001705     -0.003843      0.001871
      4.07668      1.67804      1.70898        -0.004696     -0.001914     -0.003410
      3.31435      0.38787      8.13447         0.000011     -0.002112     -0.003419
     -0.61812      4.59762      8.70409        -0.000069     -0.000714     -0.000484
     -0.88653      5.15207      1.65003        -0.000011      0.002112      0.003419
      1.36698      2.47574      8.14116         0.000132      0.010832     -0.004793
      3.04593      0.94233      1.08041         0.000069      0.000714      0.000484
      3.99743      3.02740      1.74608        -0.000799     -0.002883     -0.000291
      2.90333      4.84718      0.73252        -0.000754      0.000205     -0.003545
      5.11506      1.04348      2.25600         0.004440     -0.003782      0.001220
     -0.47552      0.69277      9.05197         0.000754     -0.000205      0.003545
      1.06083      3.06420      1.64334        -0.000132     -0.010832      0.004793
     -2.68725      4.49647      7.52850        -0.004440      0.003782     -0.001220
     -1.56962      2.51255      8.03841         0.000799      0.002883      0.000291
      1.86758      1.32117      4.29552        -0.000658     -0.000246      0.000292
      1.55422      5.23307      4.13347         0.000763     -0.001319      0.002846
      0.56023      4.21878      5.48898         0.000658      0.000246     -0.000292
      0.87359      0.30688      5.65102        -0.000763      0.001319     -0.002846
      1.03694      1.18508      1.69655        -0.001392      0.001870     -0.003146
      1.36592      0.78947      8.38530        -0.000501     -0.005724      0.002483
      1.39087      4.35487      8.08795         0.001392     -0.001870      0.003146
      1.06189      4.75047      1.39920         0.000501      0.005724     -0.002483
 -----------------------------------------------------------------------------------
    total drift:                               -0.000000      0.000000     -0.000000
```

The levels, in eV, are:

```
on the mesh  k = 0.0000 0.0000 0.0000  spin 1  highest filled 3.2964  lowest empty 3.8292
```

The gap is 3.8292 − 3.2964 = 0.5328 eV.

Step 6:

```
point 1
DAV:  39    -0.236998343198E+03    0.69197E-06   -0.98258E-07  5608   0.158E-02
   1 F= -.23699834E+03 E0= -.23699834E+03  d E =-.331882E-06  mag=     0.0000
  in kB      -2.53752    -1.08386   -56.78938     2.35911    -0.58860     2.17898
  largest force 654.2 meV/Å
point 2
DAV:  20    -0.237153612347E+03    0.56368E-06   -0.34870E-06  7368   0.270E-02
   1 F= -.23715361E+03 E0= -.23715352E+03  d E =-.178035E-03  mag=     0.0000
  in kB      -9.38055   -13.17118   -68.75938    -0.30702     3.67334     2.82908
  largest force 221.2 meV/Å
point 3
DAV:  19    -0.237208103417E+03   -0.45263E-06   -0.54607E-06  6928   0.383E-02
   1 F= -.23720810E+03 E0= -.23720794E+03  d E =-.331933E-03  mag=     0.0000
  in kB      -9.21153    -9.99436   -72.28762    -0.38921     1.83240     0.94668
  largest force 125.0 meV/Å
point 4
DAV:  23    -0.237236152314E+03   -0.39633E-06   -0.11838E-05 10576   0.626E-02
   1 F= -.23723615E+03 E0= -.23723609E+03  d E =-.128961E-03  mag=    -0.0000
  in kB      -5.16125    -7.83844   -77.70751    -1.16068    -0.07782     0.89237
  largest force 263.2 meV/Å
point 5
DAV:  20    -0.237245097794E+03   -0.51028E-06   -0.20616E-06  6592   0.270E-02
   1 F= -.23724510E+03 E0= -.23724510E+03  d E =-.666087E-08  mag=     0.0000
  in kB      -3.27449   -12.25030   -86.18986    -1.14972    -0.76801    -1.70555
  largest force 298.1 meV/Å
point 6
DAV:  19    -0.237252149569E+03   -0.10350E-05   -0.17515E-06  6080   0.209E-02
   1 F= -.23725215E+03 E0= -.23725215E+03  d E =-.175386E-08  mag=     0.0000
  in kB      -1.90473     4.19422   -86.73114    -0.31683    -1.64024    -2.22400
  largest force 240.9 meV/Å
point 7
DAV:  14    -0.237264698941E+03   -0.40476E-06   -0.44142E-06  7904   0.253E-02
   1 F= -.23726470E+03 E0= -.23726470E+03  d E =-.738489E-07  mag=     0.0000
  in kB      -5.61356    -6.46184   -86.09887     0.05764    -0.38416    -2.14935
  largest force 166.9 meV/Å
point 8
DAV:  13    -0.237269434684E+03   -0.47412E-06   -0.54894E-06  7648   0.246E-02
   1 F= -.23726943E+03 E0= -.23726943E+03  d E =-.584936E-08  mag=    -0.0000
  in kB      -5.59096    -7.10766   -89.38892     0.11481    -0.55212    -1.33470
  largest force 102.7 meV/Å
point 9
DAV:  11    -0.237272513811E+03   -0.75962E-06   -0.37155E-06  7240   0.311E-02
   1 F= -.23727251E+03 E0= -.23727251E+03  d E =-.336531E-08  mag=    -0.0000
  in kB      -5.87116    -7.03437   -89.92188     0.01450    -0.62525    -2.56445
  largest force 92.5 meV/Å
point 10
DAV:  10    -0.237272369254E+03   -0.96172E-06   -0.18410E-06  6224   0.223E-02
   1 F= -.23727237E+03 E0= -.23727237E+03  d E =-.263047E-08  mag=    -0.0000
  in kB      -5.10217    -4.51335   -89.59977    -0.07323    -0.76923    -1.50557
  largest force 44.4 meV/Å
point 11
DAV:  11    -0.237272570637E+03   -0.44139E-06   -0.70807E-07  5328   0.139E-02
   1 F= -.23727257E+03 E0= -.23727257E+03  d E =-.392205E-08  mag=     0.0000
  in kB      -5.53571    -5.50806   -89.66923    -0.31920    -0.78707    -1.40271
  largest force 34.9 meV/Å
point 12
DAV:  12    -0.237272782921E+03    0.32736E-06   -0.90748E-07  5616   0.208E-02
   1 F= -.23727278E+03 E0= -.23727278E+03  d E =-.601001E-08  mag=    -0.0000
  in kB      -5.43323    -5.51730   -89.28018    -0.14507    -0.89493    -1.54307
  largest force 15.0 meV/Å
```

The last point's cell, positions and forces are:

```
  volume of cell :      340.91
      direct lattice vectors                 reciprocal lattice vectors
     5.871785234 -0.006379772  0.200359787     0.169500545  0.058863828  0.025477881
    -2.093176350  5.934528992  0.214516918     0.000016847  0.168335406  0.004866348
    -1.364458578 -0.281054450  9.726884862    -0.003491838 -0.004924982  0.102175708

 POSITION                                       TOTAL-FORCE (eV/Angst)
 -----------------------------------------------------------------------------------
      3.97720      4.32004      1.54448         0.001766      0.006256     -0.001024
     -1.66174      3.98888      8.36869        -0.003786      0.007143     -0.002102
     -1.56305      1.32706      8.59728        -0.001766     -0.006256      0.001024
      4.07589      1.65822      1.77307         0.003786     -0.007143      0.002102
      3.28848      0.50213      8.38150         0.001034      0.001019      0.002000
     -0.61875      4.68594      9.02908        -0.001447     -0.001386     -0.000146
     -0.87433      5.14496      1.76026        -0.001034     -0.001019     -0.002000
      1.36447      2.68682      8.41721        -0.002072      0.005042     -0.003140
      3.03290      0.96116      1.11268         0.001447      0.001386      0.000146
      4.04729      3.00449      1.85414        -0.000875      0.000547     -0.009706
      2.91718      4.77878      0.79437        -0.001504     -0.000419      0.002135
      5.08599      0.95672      2.29381        -0.004506     -0.004048     -0.005519
     -0.50303      0.86831      9.34739         0.001504      0.000419     -0.002135
      1.04968      2.96028      1.72455         0.002072     -0.005042      0.003140
     -2.67184      4.69037      7.84795         0.004506      0.004048      0.005519
     -1.63314      2.64261      8.28762         0.000875     -0.000547      0.009706
      1.86115      1.32346      4.23113        -0.000262      0.002259     -0.004578
      1.59388      5.18218      4.48462         0.000876     -0.000956     -0.003961
      0.55300      4.32364      5.91063         0.000262     -0.002259      0.004578
      0.82027      0.46492      5.65714        -0.000876      0.000956      0.003961
      1.02971      1.24360      1.77114        -0.005024      0.013956      0.002175
      1.32249      0.84845      8.67256        -0.003422      0.001658     -0.003067
      1.38444      4.40349      8.37062         0.005024     -0.013956     -0.002175
      1.09166      4.79864      1.46920         0.003422     -0.001658      0.003067
 -----------------------------------------------------------------------------------
    total drift:                                0.000000      0.000000     -0.000000
```

The levels, in eV, are:

```
on the mesh  k = 0.0000 0.0000 0.3333  spin 1  highest filled 3.4306  lowest empty 3.6457
```

The gap is 3.6457 − 3.4306 = 0.2151 eV.

Step 7:

```
point 1
DAV:  30    -0.236830440209E+03   -0.30951E-06   -0.10050E-05 10024   0.378E-02
   1 F= -.23683044E+03 E0= -.23683044E+03  d E =-.101729E-04  mag=    -0.0000
  in kB      -2.59752     1.13891   -64.34902    -0.51837    -1.12338    -0.77426
  largest force 257.7 meV/Å
point 2
DAV:  25    -0.236861680745E+03   -0.59429E-06   -0.50646E-06  7392   0.443E-02
   1 F= -.23686168E+03 E0= -.23686168E+03  d E =-.492307E-08  mag=     0.0000
  in kB      -8.11893    -8.01398   -57.67221    -0.39321     1.18877     1.62942
  largest force 164.1 meV/Å
point 3
DAV:  27    -0.236885353147E+03    0.51375E-06   -0.27351E-06  7352   0.260E-02
   1 F= -.23688535E+03 E0= -.23688535E+03  d E =-.784011E-07  mag=     0.0000
  in kB      -6.34811    -1.11595   -36.66492    -0.14921    -2.04780     2.17150
  largest force 264.1 meV/Å
point 4
DAV:  21    -0.236897145082E+03   -0.38475E-06   -0.45785E-06  8152   0.233E-02
   1 F= -.23689715E+03 E0= -.23689715E+03  d E =-.110781E-08  mag=     0.0000
  in kB      -4.59536    -6.19053   -43.57504     0.18966     0.04737    -0.65562
  largest force 202.7 meV/Å
point 5
DAV:  26    -0.236896860857E+03   -0.10000E-05   -0.26268E-06  5744   0.182E-02
   1 F= -.23689686E+03 E0= -.23689686E+03  d E =-.924163E-09  mag=    -0.0000
  in kB      -4.04956    -3.69620   -46.64470    -0.16528     0.45383     0.08389
  largest force 118.9 meV/Å
point 6
DAV:  21    -0.236903913703E+03   -0.16501E-06   -0.70349E-07  4656   0.157E-02
   1 F= -.23690391E+03 E0= -.23690391E+03  d E =-.110707E-08  mag=    -0.0000
  in kB      -5.49479    -5.37131   -43.46032    -0.06760     0.17277     0.38789
  largest force 30.6 meV/Å
point 7
DAV:  10    -0.236905489780E+03   -0.69296E-07   -0.90905E-06  9536   0.306E-02
   1 F= -.23690549E+03 E0= -.23690549E+03  d E =-.515832E-09  mag=     0.0000
  in kB      -5.10668    -5.67172   -42.81816    -0.04292     0.16726     0.24595
  largest force 29.9 meV/Å
point 8
DAV:  19    -0.236906485552E+03   -0.53730E-06   -0.36429E-07  4560   0.105E-02
   1 F= -.23690649E+03 E0= -.23690649E+03  d E =-.470689E-09  mag=    -0.0000
  in kB      -5.12772    -5.54509   -42.83322    -0.07239     0.17973     0.26908
  largest force 21.2 meV/Å
point 9
DAV:   6    -0.236906226040E+03    0.46513E-06   -0.62776E-06  8624   0.284E-02
   1 F= -.23690623E+03 E0= -.23690623E+03  d E =-.458067E-09  mag=    -0.0000
  in kB      -5.07395    -5.17065   -42.83087    -0.12713     0.19273     0.32066
  largest force 4.3 meV/Å
```

The last point's cell, positions and forces are:

```
  volume of cell :      351.04
      direct lattice vectors                 reciprocal lattice vectors
     5.894335049  0.022894860  0.080249758     0.169028202  0.058653267  0.029262230
    -2.076033845  5.894884142  0.176133243    -0.000756348  0.169154290  0.007294789
    -1.587392535 -0.440610679 10.052458728    -0.001336116 -0.003432056  0.099116732

 POSITION                                       TOTAL-FORCE (eV/Angst)
 -----------------------------------------------------------------------------------
      4.04255      4.26996      1.37618        -0.000088     -0.001276      0.000080
     -1.88392      3.84838      8.58470        -0.000073     -0.000419      0.000195
     -1.81164      1.20721      8.93267         0.000088      0.001276     -0.000080
      4.11483      1.62879      1.72415         0.000073      0.000419     -0.000195
      3.04061      0.41102      8.68309         0.001295     -0.001154      0.000292
     -0.82324      4.53215      9.23738        -0.000682     -0.000111      0.000239
     -0.80970      5.06615      1.62576        -0.001295      0.001154     -0.000292
      1.14648      2.50456      8.59446         0.000895      0.000826     -0.001368
      3.05414      0.94502      1.07146         0.000682      0.000111     -0.000239
      4.07901      2.97931      1.78873         0.000809      0.003512     -0.002384
      2.98027      4.71999      0.62468         0.000464     -0.001699      0.000256
      5.11687      0.92331      2.24755         0.001506     -0.000986      0.002022
     -0.74937      0.75718      9.68416        -0.000464      0.001699     -0.000256
      1.08443      2.97260      1.71438        -0.000895     -0.000826      0.001368
     -2.88596      4.55386      8.06129        -0.001506      0.000986     -0.002022
     -1.84810      2.49786      8.52011        -0.000809     -0.003512      0.002384
      1.88713      1.11824      4.14227         0.001160     -0.000282     -0.001160
      1.56988      5.00503      4.82677         0.000624      0.000664     -0.000725
      0.34378      4.35892      6.16657        -0.001160      0.000282      0.001160
      0.66103      0.47214      5.48207        -0.000624     -0.000664      0.000725
      1.04062      1.20190      1.72459        -0.000621      0.000475      0.000366
      1.09784      0.75848      9.06882        -0.000669     -0.000087      0.003881
      1.19029      4.27527      8.58425         0.000621     -0.000475     -0.000366
      1.13307      4.71869      1.24002         0.000669      0.000087     -0.003881
 -----------------------------------------------------------------------------------
    total drift:                               -0.000000      0.000000     -0.000000
```

The levels, in eV, are:

```
on the mesh  k = 0.0000 0.0000 0.0000  spin 1  highest filled 3.1321  lowest empty 3.3935
on the mesh  k = 0.2500 0.0000 0.3333  spin 1  highest filled 3.0262  lowest empty 3.3678
```

The gap is 3.3678 − 3.1321 = 0.2357 eV.

The table follows the longest of each kind of bond that the unstrained crystal has, which are the contacts within 1.2 times an atom's nearest distance and under 1 Å longer than the sum of the covalent radii, or else under 1.1 times that sum, counting only a cation's distances to anions. Together, the steps are:

| strain (%) | stress (GPa) | energy (meV/atom) | volume (Å³/atom) | space group | gap on the mesh (eV) | cell's moment (μB) | largest atom's moment (μB) | longest B–O (Å) | longest V–O (Å) | longest V–S (Å) |
| --- | --- | --- | --- | --- | --- | --- | --- | --- | --- | --- |
| 0.00 | 0.009 | 0.00 | 12.381 | P-1 | 1.180 | 0.00 | 1.25 | 1.422 | 2.253 | 2.476 |
| 3.00 | 2.689 | 3.20 | 12.672 | P-1 | 1.114 | 0.00 | 1.26 | 1.420 | 2.242 | 2.515 |
| 6.09 | 5.022 | 12.38 | 12.985 | P-1 | 1.017 | 0.00 | 1.26 | 1.418 | 2.232 | 2.559 |
| 9.28 | 6.994 | 27.04 | 13.316 | P-1 | 0.890 | 0.00 | 1.27 | 1.416 | 2.222 | 2.613 |
| 12.58 | 8.357 | 46.29 | 13.663 | P-1 | 0.737 | 0.00 | 1.27 | 1.414 | 2.221 | 2.676 |
| 15.97 | 8.514 | 68.27 | 14.004 | P-1 | 0.533 | 0.00 | 1.28 | 1.414 | 2.205 | 2.820 |
| 19.26 | 8.399 | 86.29 | 14.205 | P-1 | 0.215 | 0.00 | 1.35 | 1.418 | 2.201 | 3.081 |
| 22.72 | 3.770 | 101.57 | 14.627 | P-1 | 0.236 | 0.00 | 1.38 | 1.421 | 2.132 | 3.625 |

In the relaxed steps the other five stresses stay within 0.187 GPa of the unstrained cell's. The first step's rise in stress over its strain is 89.3 GPa, where the elastic tensor, calculated separately, gives 97.7 for a very small one. The work of a step is the mean of stress times volume at its two ends, times its logarithmic strain, summed over the components. Up to step 5 that comes to 67.4 meV per atom, against a rise in energy of 68.3.

The highest stress is 8.51 GPa, at step 5, so the peak lies at a strain between 12.6 and 19.3%. If the curve bends downwards, no step rises by more than the one before it, so the peak is at most 2 × 8.357 − 6.994 = 9.72 GPa. The strength is then 8.51 to 9.72 GPa. At step 6 the bond that has stretched most in proportion, which need not be the longest, is V–S, from 2.44 Å at rest to 3.08.

### The pull along [0 1 0]

In Cartesian axes the pull is along (-0.33, 0.94, 0.00). Each step adds a strain of 3% to the last cell. Step 4, where the stress falls, started without a guess.

Step 1:

```
point 1
DAV:  40    -0.239194879620E+03   -0.37276E-06   -0.26515E-06  6648   0.257E-02
   1 F= -.23919488E+03 E0= -.23919488E+03  d E =-.670673E-66  mag=    -0.0000
  in kB      -9.57621   -44.36488    -3.78865    18.34193    -1.28241    -0.98240
  largest force 215.3 meV/Å
point 2
DAV:  21    -0.239206565499E+03   -0.30334E-06   -0.88534E-06  8832   0.491E-02
   1 F= -.23920657E+03 E0= -.23920657E+03  d E =-.203759E-57  mag=    -0.0000
  in kB     -10.10195   -50.74505    -6.91339    14.67528     0.90974    -0.04059
  largest force 134.2 meV/Å
point 3
DAV:  15    -0.239209313016E+03   -0.89620E-06   -0.10700E-06  6000   0.186E-02
   1 F= -.23920931E+03 E0= -.23920931E+03  d E =-.595246E-12  mag=    -0.0000
  in kB     -11.03472   -47.47113    -5.98621    13.65647     0.10514     0.02318
  largest force 27.2 meV/Å
point 4
DAV:  10    -0.239209628879E+03    0.98154E-06   -0.18613E-06  6144   0.292E-02
   1 F= -.23920963E+03 E0= -.23920963E+03  d E =-.331581E-13  mag=    -0.0000
  in kB     -11.11014   -46.15858    -6.06690    14.28318     0.18734    -0.03745
  largest force 12.6 meV/Å
point 5
DAV:   8    -0.239209843495E+03   -0.10553E-05   -0.63648E-06  9608   0.208E-02
   1 F= -.23920984E+03 E0= -.23920984E+03  d E =-.164865E-12  mag=    -0.0000
  in kB     -10.84087   -46.35961    -5.89264    14.24615     0.10960    -0.00187
  largest force 8.4 meV/Å
point 6
DAV:  28    -0.239181917380E+03   -0.11288E-05   -0.13350E-06  6392   0.203E-02
   1 F= -.23918192E+03 E0= -.23918192E+03  d E =-.134021E-28  mag=     0.0000
  in kB     -11.93534   -52.71713    -6.92654    12.94705     0.25398    -0.70831
  largest force 166.1 meV/Å
point 7
DAV:  29    -0.239209718726E+03   -0.49993E-07   -0.45419E-07  5376   0.126E-02
   1 F= -.23920972E+03 E0= -.23920972E+03  d E =-.120827E-11  mag=    -0.0000
  in kB     -10.71276   -46.36043    -5.94106    14.10225     0.12715     0.02743
  largest force 7.3 meV/Å
```

The last point's cell, positions and forces are:

```
  volume of cell :      302.81
      direct lattice vectors                 reciprocal lattice vectors
     5.973008459 -0.090474637  0.011980963     0.168247469  0.059728006  0.038420238
    -2.212298650  6.222085860  0.015118747     0.002419101  0.161544198  0.013883829
    -1.628300301 -0.679194136  8.186422890    -0.000250701 -0.000385754  0.122071605

 POSITION                                       TOTAL-FORCE (eV/Angst)
 -----------------------------------------------------------------------------------
      3.95723      4.45901      1.22946         0.001149      0.000366     -0.000268
     -2.00726      3.66726      6.74015        -0.000004      0.000843      0.003659
     -1.82482      0.99341      6.98406        -0.001149     -0.000366      0.000268
      4.13967      1.78516      1.47337         0.000004     -0.000843     -0.003659
      3.06811      0.08528      6.77274         0.000265      0.002789     -0.002085
     -0.95933      4.43107      7.31534         0.000124      0.002424      0.001606
     -0.93570      5.36714      1.44078        -0.000265     -0.002789      0.002085
      1.12842      2.26283      6.89482        -0.004772     -0.003034      0.000745
      3.09174      1.02135      0.89818        -0.000124     -0.002424     -0.001606
      3.99187      3.14058      1.56354        -0.003971      0.003834     -0.000997
      2.84799      4.99246      0.61463        -0.002598      0.004824     -0.000137
     -0.73978      1.25328      1.90690         0.004038      0.005506      0.002707
     -0.71558      0.45996      7.59890         0.002598     -0.004824      0.000137
      1.00399      3.18959      1.31871         0.004772      0.003034     -0.000745
      2.87219      4.19914      6.30663        -0.004038     -0.005506     -0.002707
     -1.85946      2.31184      6.64999         0.003971     -0.003834      0.000997
      1.94175      1.28425      3.79632         0.001224     -0.000786      0.000790
      1.45307      5.35949      3.48680         0.002149     -0.000607      0.000046
      0.19066      4.16817      4.41721        -0.001224      0.000786     -0.000790
      0.67934      0.09292      4.72672        -0.002149      0.000607     -0.000046
      1.07558      1.21515      1.47309         0.000503     -0.001008      0.002682
      1.14807      0.61743      7.05466         0.002192      0.002480      0.001036
      1.05683      4.23727      6.74043        -0.000503      0.001008     -0.002682
      0.98434      4.83499      1.15886        -0.002192     -0.002480     -0.001036
 -----------------------------------------------------------------------------------
    total drift:                               -0.000000      0.000000      0.000000
```

The levels, in eV, are:

```
on the mesh  k = 0.0000 0.0000 0.0000  spin 1  highest filled 3.8781  lowest empty 5.1634
```

The gap is 5.1634 − 3.8781 = 1.2853 eV.

Step 2:

```
point 1
DAV:  37    -0.238901587323E+03   -0.71983E-06   -0.39722E-06  7456   0.482E-02
   1 F= -.23890159E+03 E0= -.23890159E+03  d E =-.489068E-15  mag=    -0.0000
  in kB     -12.40970   -55.50579    -4.19886    18.57522     0.64689    -0.15273
  largest force 254.3 meV/Å
point 2
DAV:  20    -0.238920992709E+03   -0.39495E-06   -0.13286E-06  5832   0.183E-02
   1 F= -.23892099E+03 E0= -.23892099E+03  d E =-.299452E-26  mag=    -0.0000
  in kB     -12.54355   -53.53506    -5.84797    16.59722     0.03073    -0.14025
  largest force 96.3 meV/Å
point 3
DAV:  20    -0.238924802261E+03   -0.44260E-06   -0.17616E-06  5808   0.298E-02
   1 F= -.23892480E+03 E0= -.23892480E+03  d E =-.651770E-23  mag=    -0.0000
  in kB     -11.14217   -47.18926    -6.12567    14.07468     0.41591     0.21646
  largest force 34.6 meV/Å
point 4
DAV:  16    -0.238925452944E+03   -0.52329E-06   -0.80983E-07  5352   0.151E-02
   1 F= -.23892545E+03 E0= -.23892545E+03  d E =-.262775E-23  mag=     0.0000
  in kB     -10.86094   -48.25825    -5.92758    15.04123     0.03638     0.02706
  largest force 11.8 meV/Å
point 5
DAV:   7    -0.238925487087E+03   -0.10500E-05   -0.26638E-06  7112   0.239E-02
   1 F= -.23892549E+03 E0= -.23892549E+03  d E =-.433484E-23  mag=    -0.0000
  in kB     -11.00688   -48.36587    -5.88433    14.86714     0.15895    -0.00853
  largest force 3.6 meV/Å
```

The last point's cell, positions and forces are:

```
  volume of cell :      310.11
      direct lattice vectors                 reciprocal lattice vectors
     5.921529369 -0.093766804  0.028913862     0.169602047  0.057597154  0.037947083
    -2.190481817  6.440205082  0.015092568     0.002404113  0.156060064  0.013738365
    -1.591111025 -0.694290673  8.165182304    -0.000605024 -0.000492421  0.122311471

 POSITION                                       TOTAL-FORCE (eV/Angst)
 -----------------------------------------------------------------------------------
      3.96986      4.62588      1.24040        -0.000897     -0.000226     -0.000110
     -1.98917      3.71496      6.77122        -0.000314      0.000376     -0.000861
     -1.82992      1.02627      6.96879         0.000897      0.000226      0.000110
      4.12911      1.93719      1.43797         0.000314     -0.000376      0.000861
      3.02456      0.08281      6.80013         0.001118      0.000196     -0.000248
     -0.89467      4.37627      7.36730         0.001301      0.000124      0.000266
     -0.88462      5.56934      1.40906        -0.001118     -0.000196      0.000248
      1.08229      2.45076      6.81695         0.001081     -0.000065     -0.001874
      3.03460      1.27588      0.84189        -0.001301     -0.000124     -0.000266
      4.10863      3.30828      1.55198        -0.000638     -0.000527     -0.000993
      2.82348      5.13189      0.67598         0.000403     -0.000925      0.000385
     -0.74044      1.32575      1.82744         0.000004      0.000986     -0.002484
     -0.68354      0.52026      7.53321        -0.000403      0.000925     -0.000385
      1.05764      3.20139      1.39224        -0.001081      0.000065      0.001874
      2.88038      4.32640      6.38175        -0.000004     -0.000986      0.002484
     -1.96869      2.34387      6.65721         0.000638      0.000527      0.000993
      1.94719      1.27045      3.77111         0.001403     -0.000458     -0.000644
      1.45256      5.54191      3.46351         0.000870      0.000737     -0.000378
      0.19274      4.38170      4.43808        -0.001403      0.000458      0.000644
      0.68738      0.11024      4.74568        -0.000870     -0.000737      0.000378
      1.09586      1.19951      1.45131         0.003264     -0.001049      0.001194
      1.15292      0.82707      7.01946        -0.000777     -0.002195      0.000038
      1.04408      4.45264      6.75788        -0.003264      0.001049     -0.001194
      0.98702      4.82508      1.18973         0.000777      0.002195     -0.000038
 -----------------------------------------------------------------------------------
    total drift:                                0.000000     -0.000000     -0.000000
```

The levels, in eV, are:

```
on the mesh  k = 0.0000 0.0000 0.0000  spin 1  highest filled 3.6537  lowest empty 5.1316
on the mesh  k = 0.5000 0.0000 0.0000  spin 1  highest filled 3.4954  lowest empty 5.0941
```

The gap is 5.0941 − 3.6537 = 1.4404 eV.

Step 3:

```
point 1
DAV:  30    -0.238307866408E+03   -0.79673E-06   -0.48284E-06  8216   0.273E-02
   1 F= -.23830787E+03 E0= -.23830787E+03  d E =-.531202E-14  mag=    -0.0000
  in kB     -42.62955  -158.27612   -16.12831    32.83916    10.21638    -5.83371
  largest force 1729.5 meV/Å
point 2
DAV:  21    -0.238599755497E+03   -0.72111E-06   -0.32348E-06  7584   0.226E-02
   1 F= -.23859976E+03 E0= -.23859976E+03  d E =-.407473E-65  mag=     0.0000
  in kB     -16.42639   -64.08809    -6.16251    17.99355     1.65602     1.03196
  largest force 240.1 meV/Å
point 3
DAV:  19    -0.238622576329E+03   -0.98559E-06   -0.12728E-06  6272   0.284E-02
   1 F= -.23862258E+03 E0= -.23862258E+03  d E =-.220845E-15  mag=     0.0000
  in kB     -11.23263   -61.61201    -5.04844    20.51383     0.02483     0.27564
  largest force 94.3 meV/Å
point 4
DAV:  19    -0.238631879782E+03   -0.43834E-06   -0.89050E-07  6064   0.193E-02
   1 F= -.23863188E+03 E0= -.23863188E+03  d E =-.720266E-67  mag=     0.0000
  in kB     -12.68927   -59.61144    -5.84439    16.55616     0.78608    -1.06280
  largest force 127.2 meV/Å
point 5
DAV:  13    -0.238634456649E+03   -0.20990E-06   -0.61433E-07  5872   0.140E-02
   1 F= -.23863446E+03 E0= -.23863446E+03  d E =-.224905E-67  mag=    -0.0000
  in kB     -11.38900   -53.37013    -5.90994    16.29306     0.16237     0.10445
  largest force 46.8 meV/Å
point 6
DAV:  10    -0.238634999237E+03   -0.47014E-06   -0.14183E-06  5888   0.219E-02
   1 F= -.23863500E+03 E0= -.23863500E+03  d E =-.458548E-67  mag=    -0.0000
  in kB     -11.36065   -51.75764    -5.70473    16.10728    -0.14905     0.11156
  largest force 22.1 meV/Å
point 7
DAV:   8    -0.238635052806E+03   -0.19739E-06   -0.83516E-07  5640   0.200E-02
   1 F= -.23863505E+03 E0= -.23863505E+03  d E =-.464869E-67  mag=    -0.0000
  in kB     -11.44171   -51.72502    -5.74670    16.06815    -0.03862     0.03890
  largest force 6.1 meV/Å
```

The last point's cell, positions and forces are:

```
  volume of cell :      315.58
      direct lattice vectors                 reciprocal lattice vectors
     5.848154227 -0.153362093  0.054735298     0.172153833  0.057302562  0.036646799
    -2.223987006  6.645604377  0.056150332     0.003859966  0.151661355  0.012522589
    -1.527518591 -0.635694023  8.169747027    -0.001179918 -0.001426275  0.122071219

 POSITION                                       TOTAL-FORCE (eV/Angst)
 -----------------------------------------------------------------------------------
      3.92180      4.78168      1.27142         0.002730      0.000677      0.000677
     -2.01669      3.77632      6.87866        -0.000620     -0.000369     -0.000101
     -1.82515      1.07487      7.00921        -0.002730     -0.000677     -0.000677
      4.11334      2.08023      1.40197         0.000620      0.000369      0.000101
      2.98903      0.04050      6.83935         0.001558      0.000997      0.000318
     -0.89329      4.36079      7.48541        -0.000996      0.000014      0.000784
     -0.89239      5.81605      1.44128        -0.001558     -0.000997     -0.000318
      0.98713      2.61544      6.73646         0.001539     -0.001904     -0.000134
      2.98994      1.49576      0.79522         0.000996     -0.000014     -0.000784
      4.20050      3.46008      1.51614         0.001640      0.001957     -0.001089
      2.73486      5.23520      0.75530        -0.000147     -0.000205     -0.001387
     -0.73714      1.44609      1.74796        -0.000216     -0.000026     -0.000194
     -0.63821      0.62135      7.52533         0.000147      0.000205      0.001387
      1.10951      3.24111      1.54417        -0.001539      0.001904      0.000134
      2.83379      4.41046      6.53267         0.000216      0.000026      0.000194
     -2.10385      2.39646      6.76449        -0.001640     -0.001957      0.001089
      1.99229      1.26788      3.76667         0.001275      0.004527     -0.001060
      1.39226      5.69802      3.51656         0.000445      0.001631     -0.000428
      0.10436      4.58866      4.51396        -0.001275     -0.004527      0.001060
      0.70439      0.15853      4.76407        -0.000445     -0.001631      0.000428
      1.12046      1.23722      1.45622        -0.000413      0.000508     -0.000618
      1.17253      1.01183      6.98991         0.000421      0.005924      0.001454
      0.97619      4.61933      6.82441         0.000413     -0.000508      0.000618
      0.92412      4.84471      1.29073        -0.000421     -0.005924     -0.001454
 -----------------------------------------------------------------------------------
    total drift:                               -0.000000      0.000000      0.000000
```

The levels, in eV, are:

```
on the mesh  k = 0.0000 0.0000 0.0000  spin 1  highest filled 3.4804  lowest empty 5.0539
on the mesh  k = 0.5000 0.0000 0.0000  spin 1  highest filled 3.3457  lowest empty 5.0228
```

The gap is 5.0228 − 3.4804 = 1.5424 eV.

Step 4:

```
point 1
DAV:  33    -0.237984755608E+03   -0.37888E-06   -0.38020E-06  7192   0.271E-02
   1 F= -.23798476E+03 E0= -.23798476E+03  d E =-.235882E-65  mag=     0.0000
  in kB     -43.79108  -159.57740   -15.40669    35.92526     9.20345    -5.75036
  largest force 1733.8 meV/Å
point 2
DAV:  19    -0.238297793325E+03   -0.78441E-06   -0.11918E-06  6280   0.252E-02
   1 F= -.23829779E+03 E0= -.23829779E+03  d E =-.296677E-14  mag=     0.0000
  in kB     -19.83138   -70.06041    -7.45590    20.35831     1.47620     0.10542
  largest force 167.6 meV/Å
point 3
DAV:  19    -0.238361438749E+03    0.25779E-06   -0.10440E-06  6808   0.230E-02
   1 F= -.23836144E+03 E0= -.23836144E+03  d E =-.142372E-18  mag=    -0.0000
  in kB     -16.05109   -60.02535    -5.48247    18.93258    -0.41786    -3.41281
  largest force 198.8 meV/Å
point 4
DAV:  17    -0.238374329129E+03   -0.94716E-06   -0.30828E-06  6288   0.223E-02
   1 F= -.23837433E+03 E0= -.23837433E+03  d E =-.182377E-14  mag=    -0.0000
  in kB     -10.31407   -51.31710    -6.02883    15.79313    -0.55417    -1.06119
  largest force 139.2 meV/Å
point 5
DAV:  10    -0.238378956289E+03   -0.10499E-05   -0.36993E-06  7720   0.276E-02
   1 F= -.23837896E+03 E0= -.23837896E+03  d E =-.531132E-18  mag=     0.0000
  in kB     -10.11684   -49.74486    -5.81035    15.21660     0.26028     1.00623
  largest force 74.2 meV/Å
point 6
DAV:  10    -0.238379876966E+03   -0.50679E-06   -0.20289E-06  6768   0.242E-02
   1 F= -.23837988E+03 E0= -.23837988E+03  d E =-.181705E-15  mag=    -0.0000
  in kB     -12.01821   -49.66030    -6.10327    15.00354     0.37026    -0.02211
  largest force 46.2 meV/Å
point 7
DAV:  10    -0.238380644490E+03   -0.32614E-06   -0.10403E-06  6384   0.238E-02
   1 F= -.23838064E+03 E0= -.23838064E+03  d E =-.408537E-14  mag=     0.0000
  in kB     -11.52134   -49.20581    -5.82556    15.16196    -0.16672    -0.03536
  largest force 38.0 meV/Å
point 8
DAV:  10    -0.238380914848E+03    0.28298E-06   -0.12874E-06  5864   0.237E-02
   1 F= -.23838091E+03 E0= -.23838091E+03  d E =-.683183E-13  mag=     0.0000
  in kB     -11.16761   -48.78746    -5.87261    15.18849    -0.05500     0.08487
  largest force 13.0 meV/Å
point 9
DAV:   7    -0.238380949216E+03    0.36556E-06   -0.62401E-06  9104   0.230E-02
   1 F= -.23838095E+03 E0= -.23838095E+03  d E =-.517169E-12  mag=    -0.0000
  in kB     -11.02443   -49.26102    -5.75104    15.20421     0.00549     0.10019
  largest force 8.8 meV/Å
```

The last point's cell, positions and forces are:

```
  volume of cell :      317.18
      direct lattice vectors                 reciprocal lattice vectors
     5.714610752 -0.237364454  0.016871185     0.177287602  0.057976706  0.037458645
    -2.262864824  6.856063415  0.098399328     0.006099596  0.147698103  0.011941172
    -1.535241383 -0.599009760  8.193245495    -0.000438318 -0.001893209  0.121831212

 POSITION                                       TOTAL-FORCE (eV/Angst)
 -----------------------------------------------------------------------------------
     -1.89115      5.20643      1.21585         0.001319     -0.002316      0.000553
     -2.17944      3.76146      6.99546        -0.000365     -0.001483      0.000212
      3.80766      0.81326      7.09267        -0.001319      0.002316     -0.000553
      4.09595      2.25823      1.31305         0.000365      0.001483     -0.000212
      2.81883     -0.10276      6.87385        -0.002743     -0.002583     -0.000509
     -1.02859      4.24708      7.61029        -0.000814      0.001132     -0.000108
     -0.90233      6.12244      1.43466         0.002743      0.002583      0.000509
      0.74041      2.73805      6.57879         0.000298     -0.002157      0.003326
      2.94509      1.77261      0.69823         0.000814     -0.001132      0.000108
     -1.40604      3.89481      1.41359         0.000827     -0.002259     -0.001645
      2.58274      5.30924      0.79506        -0.004113      0.002416     -0.000175
     -0.70014      1.61498      1.67885         0.000985      0.000105     -0.000874
     -0.66623      0.71045      7.51346         0.004113     -0.002416      0.000175
      1.17609      3.28164      1.72973        -0.000298      0.002157     -0.003326
      2.61664      4.40471      6.62966        -0.000985     -0.000105      0.000874
      3.32254      2.12487      6.89493        -0.000827      0.002259      0.001645
      2.11084      1.23907      3.73422        -0.002246      0.001898      0.000533
      1.23528      5.73231      3.60909         0.000216     -0.003026      0.000010
     -0.19433      4.78062      4.57430         0.002246     -0.001898     -0.000533
      0.68123      0.28738      4.69942        -0.000216      0.003026     -0.000010
      1.16858      1.30935      1.44693         0.001457      0.007452      0.001498
      1.12648      1.18866      6.91947        -0.000439      0.007562     -0.004438
      0.74792      4.71034      6.86159        -0.001457     -0.007452     -0.001498
      0.79002      4.83102      1.38904         0.000439     -0.007562      0.004438
 -----------------------------------------------------------------------------------
    total drift:                               -0.000000      0.000000     -0.000000
```

The levels, in eV, are:

```
on the mesh  k = 0.0000 0.0000 0.3333  spin 1  highest filled 3.4187  lowest empty 5.1463
on the mesh  k = 0.5000 0.0000 0.3333  spin 1  highest filled 3.2613  lowest empty 5.0863
```

The gap is 5.0863 − 3.4187 = 1.6676 eV.

The table follows the longest of each kind of bond that the unstrained crystal has, which are the contacts within 1.2 times an atom's nearest distance and under 1 Å longer than the sum of the covalent radii, or else under 1.1 times that sum, counting only a cation's distances to anions. Together, the steps are:

| strain (%) | stress (GPa) | energy (meV/atom) | volume (Å³/atom) | space group | gap on the mesh (eV) | cell's moment (μB) | largest atom's moment (μB) | longest B–O (Å) | longest V–O (Å) | longest V–S (Å) |
| --- | --- | --- | --- | --- | --- | --- | --- | --- | --- | --- |
| 0.00 | -0.006 | 0.00 | 12.381 | P-1 | 1.180 | 0.00 | 1.25 | 1.422 | 2.253 | 2.476 |
| 2.99 | 4.532 | 5.59 | 12.617 | P-1 | 1.285 | 0.00 | 1.27 | 1.419 | 2.423 | 2.480 |
| 6.09 | 4.775 | 17.43 | 12.921 | P-1 | 1.440 | 0.00 | 1.26 | 1.411 | 2.914 | 2.472 |
| 9.28 | 5.164 | 29.53 | 13.149 | P-1 | 1.542 | 0.00 | 1.26 | 1.404 | 3.330 | 2.470 |
| 12.58 | 4.889 | 40.12 | 13.216 | P-1 | 1.668 | 0.00 | 1.26 | 1.420 | 3.845 | 2.475 |

In the relaxed steps the other five stresses stay within 0.026 GPa of the unstrained cell's. The first step's rise in stress over its strain is 151.5 GPa, where the elastic tensor, calculated separately, gives 177.7 for a very small one. The work of a step is the mean of stress times volume at its two ends, times its logarithmic strain, summed over the components. Up to step 3 that comes to 28.2 meV per atom, against a rise in energy of 29.5.

The highest stress is 5.16 GPa, at step 3, so the peak lies at a strain between 6.1 and 12.6%. The curve doesn't bend steadily downwards before it, so the steps set no upper limit, and the strength is at least that. At step 4 the bond that has stretched most in proportion, which need not be the longest, is V–O, from 2.25 Å at rest to 3.85.

### The pull along [1 0 0]

In Cartesian axes the pull is along (1.00, 0.00, 0.00). Each step adds a strain of 3% to the last cell. At step 4 the stress fell when the relaxation started from the guess, so that run is set aside, and from that step on the listings are of runs without one.

Step 1:

```
point 1
DAV:  37    -0.239180913425E+03   -0.37726E-06   -0.31005E-06  7664   0.180E-02
   1 F= -.23918091E+03 E0= -.23918091E+03  d E =-.690298E-43  mag=    -0.0000
  in kB     -48.97377    -4.44898    -2.72984     1.02493    -2.08774     0.40635
  largest force 164.2 meV/Å
point 2
DAV:  21    -0.239184639430E+03   -0.83869E-06   -0.68699E-06  9408   0.235E-02
   1 F= -.23918464E+03 E0= -.23918464E+03  d E =-.109857E-65  mag=    -0.0000
  in kB     -66.32052   -11.53552    -8.18368     2.58229     1.59335    -1.87495
  largest force 482.8 meV/Å
point 3
DAV:  20    -0.239196964860E+03   -0.77035E-06   -0.10597E-06  6464   0.222E-02
   1 F= -.23919696E+03 E0= -.23919696E+03  d E =-.797812E-13  mag=    -0.0000
  in kB     -53.67723    -4.52700    -5.44571    -0.41072    -1.06917     1.03532
  largest force 94.8 meV/Å
point 4
DAV:  17    -0.239203401161E+03   -0.10372E-05   -0.24691E-06  6352   0.267E-02
   1 F= -.23920340E+03 E0= -.23920340E+03  d E =-.153441E-60  mag=     0.0000
  in kB     -59.18346    -7.63632    -5.83276     0.73975    -0.11925    -0.71867
  largest force 89.0 meV/Å
point 5
DAV:  10    -0.239203647887E+03    0.12282E-06   -0.12967E-06  5936   0.223E-02
   1 F= -.23920365E+03 E0= -.23920365E+03  d E =-.287238E-62  mag=     0.0000
  in kB     -57.76771    -6.09101    -6.11749     0.11568     0.00607    -0.27627
  largest force 10.5 meV/Å
point 6
DAV:   7    -0.239203785437E+03    0.87764E-07   -0.46762E-06  8520   0.279E-02
   1 F= -.23920379E+03 E0= -.23920379E+03  d E =-.967641E-63  mag=    -0.0000
  in kB     -57.82751    -5.88752    -5.99660     0.01852    -0.06671    -0.24248
  largest force 3.9 meV/Å
```

The last point's cell, positions and forces are:

```
  volume of cell :      301.65
      direct lattice vectors                 reciprocal lattice vectors
     6.159649107 -0.018166884 -0.046349156     0.162829568  0.059859550  0.040681228
    -2.206849928  6.014267794 -0.016492714     0.000606851  0.166536112  0.015373403
    -1.766083556 -0.747668963  8.169019634     0.000925083  0.000675855  0.122675564

 POSITION                                       TOTAL-FORCE (eV/Angst)
 -----------------------------------------------------------------------------------
      4.10100      4.37194      1.16246         0.000242     -0.000618      0.000614
     -2.08953      3.50298      6.66209         0.000414     -0.001169      0.000839
     -1.91428      0.87649      6.94372        -0.000242      0.000618     -0.000614
      4.27625      1.74545      1.44408        -0.000414      0.001169     -0.000839
      3.11307      0.08337      6.76634         0.000136      0.001336      0.000523
     -1.01000      4.28256      7.19003        -0.000021      0.001340     -0.001775
     -0.92635      5.16506      1.33983        -0.000136     -0.001336     -0.000523
      1.11773      2.13453      6.85358         0.000260     -0.000704      0.003817
      3.19671      0.96587      0.91615         0.000021     -0.001340      0.001775
      4.07127      3.08311      1.59650         0.000735      0.001326     -0.001667
      2.96988      4.88226      0.56120        -0.000496      0.001603      0.001031
     -0.73082      1.19398      1.84011         0.000727      0.001329      0.001382
     -0.78317      0.36618      7.54498         0.000496     -0.001603     -0.001031
      1.06898      3.11390      1.25260        -0.000260      0.000704     -0.003817
      2.91753      4.05445      6.26607        -0.000727     -0.001329     -0.001382
     -1.88456      2.16532      6.50968        -0.000735     -0.001326      0.001667
      1.91287      1.26340      3.76197         0.001103     -0.000245      0.000633
      1.51454      5.21520      3.43904        -0.001501      0.000876      0.001955
      0.27385      3.98503      4.34421        -0.001103      0.000245     -0.000633
      0.67218      0.03323      4.66714         0.001501     -0.000876     -0.001955
      1.09468      1.19054      1.43421         0.000288      0.000172      0.001755
      1.11579      0.48043      7.02138        -0.000074     -0.000676     -0.000232
      1.09204      4.05789      6.67197        -0.000288     -0.000172     -0.001755
      1.07092      4.76800      1.08480         0.000074      0.000676      0.000232
 -----------------------------------------------------------------------------------
    total drift:                                0.000000     -0.000000     -0.000000
```

The levels, in eV, are:

```
on the mesh  k = 0.0000 0.0000 0.3333  spin 1  highest filled 3.9441  lowest empty 5.0810
on the mesh  k = 0.0000 0.0000 0.0000  spin 1  highest filled 3.9384  lowest empty 5.0700
```

The gap is 5.0700 − 3.9441 = 1.1259 eV.

Step 2:

```
point 1
DAV:  29    -0.238746060495E+03   -0.22622E-06   -0.20049E-06  6936   0.212E-02
   1 F= -.23874606E+03 E0= -.23874606E+03  d E =-.201967E-16  mag=    -0.0000
  in kB    -106.24336    -4.77915    -2.44000     0.86293    -0.78128    -0.48494
  largest force 142.2 meV/Å
point 2
DAV:  22    -0.238744768500E+03   -0.69530E-06   -0.60187E-06  8768   0.225E-02
   1 F= -.23874477E+03 E0= -.23874477E+03  d E =-.297817E-22  mag=     0.0000
  in kB    -116.68857   -11.93059    -6.96090     0.82976     1.81436    -1.51649
  largest force 420.0 meV/Å
point 3
DAV:  21    -0.238758436003E+03   -0.35993E-06   -0.27967E-06  7352   0.190E-02
   1 F= -.23875844E+03 E0= -.23875844E+03  d E =-.285020E-15  mag=    -0.0000
  in kB    -108.02149    -4.34847    -5.36612    -0.37153    -0.46212     0.38199
  largest force 75.4 meV/Å
point 4
DAV:  14    -0.238762030464E+03   -0.12826E-06   -0.34708E-06  7272   0.206E-02
   1 F= -.23876203E+03 E0= -.23876203E+03  d E =-.140407E-12  mag=    -0.0000
  in kB    -111.33905    -6.95743    -5.81407     0.60156    -0.06474    -0.70126
  largest force 69.8 meV/Å
point 5
DAV:  10    -0.238763145333E+03   -0.78532E-06   -0.29550E-06  7352   0.245E-02
   1 F= -.23876315E+03 E0= -.23876315E+03  d E =-.157844E-15  mag=     0.0000
  in kB    -110.85654    -6.07544    -5.82627     0.43504     0.02221    -0.64827
  largest force 26.3 meV/Å
point 6
DAV:  10    -0.238763153204E+03   -0.48139E-06   -0.22016E-06  6776   0.202E-02
   1 F= -.23876315E+03 E0= -.23876315E+03  d E =-.314473E-14  mag=    -0.0000
  in kB    -109.93913    -5.45721    -6.01887    -0.01901    -0.06332    -0.55641
  largest force 14.7 meV/Å
point 7
DAV:   8    -0.238763252266E+03   -0.49757E-06   -0.12212E-06  5448   0.209E-02
   1 F= -.23876325E+03 E0= -.23876325E+03  d E =-.508497E-14  mag=     0.0000
  in kB    -110.33180    -5.89425    -5.97711     0.17278     0.02961    -0.58751
  largest force 3.9 meV/Å
```

The last point's cell, positions and forces are:

```
  volume of cell :      306.37
      direct lattice vectors                 reciprocal lattice vectors
     6.344635271 -0.019693724 -0.088947574     0.158395061  0.060427194  0.042371629
    -2.274888425  5.981828125 -0.026763082     0.000747557  0.167529888  0.016230770
    -1.874319735 -0.777946523  8.116093810     0.001738381  0.001214681  0.123729871

 POSITION                                       TOTAL-FORCE (eV/Angst)
 -----------------------------------------------------------------------------------
      4.20271      4.34697      1.12379         0.000378      0.000386     -0.000125
     -2.20835      3.44303      6.60963         0.000188      0.000650     -0.000291
     -2.00728      0.83722      6.87659        -0.000378     -0.000386      0.000125
      4.40378      1.74116      1.39075        -0.000188     -0.000650      0.000291
      3.18060      0.05934      6.72011         0.000096     -0.000570     -0.001015
     -1.10590      4.23338      7.10348         0.000776     -0.000240      0.000807
     -0.98518      5.12484      1.28027        -0.000096      0.000570      0.001015
      1.10382      2.07977      6.79511         0.002559      0.000657      0.002161
      3.30133      0.95081      0.89691        -0.000776      0.000240     -0.000807
      4.16119      3.06733      1.59346         0.001627     -0.001295      0.001745
      3.03952      4.84559      0.55385        -0.000063     -0.002608      0.001879
     -0.75102      1.22019      1.75154         0.000162     -0.002266     -0.003182
     -0.84410      0.33860      7.44654         0.000063      0.002608     -0.001879
      1.09161      3.10442      1.20528        -0.002559     -0.000657     -0.002161
      2.94645      3.96400      6.24884        -0.000162      0.002266      0.003182
     -1.96577      2.11686      6.40692        -0.001627      0.001295     -0.001745
      1.89799      1.23299      3.70694         0.001674     -0.002018     -0.002110
      1.51002      5.21804      3.40152        -0.000370      0.001184      0.000575
      0.29744      3.95120      4.29344        -0.001674      0.002018      0.002110
      0.68541     -0.03385      4.59886         0.000370     -0.001184     -0.000575
      1.09074      1.17703      1.38013         0.001507     -0.000971     -0.000284
      1.10061      0.42622      6.95782         0.000050     -0.000400     -0.002628
      1.10469      4.00715      6.62025        -0.001507      0.000971      0.000284
      1.09481      4.75797      1.04257        -0.000050      0.000400      0.002628
 -----------------------------------------------------------------------------------
    total drift:                               -0.000000     -0.000000      0.000000
```

The levels, in eV, are:

```
on the mesh  k = 0.0000 0.0000 0.3333  spin 1  highest filled 3.7800  lowest empty 4.8430
on the mesh  k = 0.0000 0.0000 0.0000  spin 1  highest filled 3.7697  lowest empty 4.8416
```

The gap is 4.8416 − 3.7800 = 1.0616 eV.

Step 3:

```
point 1
DAV:  29    -0.238039902074E+03   -0.77653E-06   -0.18991E-06  6704   0.214E-02
   1 F= -.23803990E+03 E0= -.23803990E+03  d E =-.147474E-45  mag=     0.0000
  in kB    -146.31152    -4.10019    -3.56574     0.10960    -0.11204    -1.54381
  largest force 112.1 meV/Å
point 2
DAV:  22    -0.238027738719E+03   -0.11437E-05   -0.12561E-06  6432   0.222E-02
   1 F= -.23802774E+03 E0= -.23802774E+03  d E =-.675376E-20  mag=    -0.0000
  in kB    -151.46527   -11.80188    -7.45093    -0.81666     1.73764    -0.98575
  largest force 330.5 meV/Å
point 3
DAV:  22    -0.238051191674E+03   -0.32076E-06   -0.13588E-06  5864   0.239E-02
   1 F= -.23805119E+03 E0= -.23805119E+03  d E =-.583674E-16  mag=    -0.0000
  in kB    -145.75439    -4.37162    -5.79276     0.03929    -0.28415    -0.18593
  largest force 47.8 meV/Å
point 4
DAV:  10    -0.238051487355E+03   -0.11767E-05   -0.32229E-06  7184   0.254E-02
   1 F= -.23805149E+03 E0= -.23805149E+03  d E =-.664125E-11  mag=    -0.0000
  in kB    -146.28420    -5.99340    -5.83908     0.59959     0.17345    -0.46405
  largest force 28.8 meV/Å
point 5
DAV:  10    -0.238051910554E+03   -0.24469E-06   -0.16939E-06  6400   0.194E-02
   1 F= -.23805191E+03 E0= -.23805191E+03  d E =-.720055E-11  mag=    -0.0000
  in kB    -146.62635    -5.85032    -5.77502     0.34770    -0.07189    -0.55951
  largest force 4.8 meV/Å
```

The last point's cell, positions and forces are:

```
  volume of cell :      311.82
      direct lattice vectors                 reciprocal lattice vectors
     6.535371201 -0.023589709 -0.110979040     0.153969489  0.060972539  0.043336447
    -2.346961621  5.950504845 -0.033618495     0.000892937  0.168499885  0.016767254
    -1.958154208 -0.792931440  8.072720956     0.002120401  0.001539925  0.124539561

 POSITION                                       TOTAL-FORCE (eV/Angst)
 -----------------------------------------------------------------------------------
      4.30399      4.32471      1.10800        -0.001413      0.000210     -0.000297
     -2.30700      3.39851      6.57180        -0.001773     -0.001159     -0.001652
     -2.07373      0.80928      6.82012         0.001413     -0.000210      0.000297
      4.53725      1.73547      1.35633         0.001773      0.001159      0.001652
      3.29724      0.03362      6.67442        -0.001206      0.000227      0.000911
     -1.20223      4.20226      7.05363        -0.000231     -0.001843      0.000337
     -1.06698      5.10036      1.25371         0.001206     -0.000227     -0.000911
      1.12202      2.03774      6.75232        -0.003241     -0.002389     -0.001950
      3.43249      0.93172      0.87450         0.000231      0.001843     -0.000337
      4.25936      3.04903      1.59535         0.001620     -0.000281      0.000888
      3.11643      4.80798      0.54923         0.002461      0.000793      0.001575
     -0.78479      1.24492      1.70079        -0.004046      0.001793     -0.001852
     -0.88618      0.32600      7.37889        -0.002461     -0.000793     -0.001575
      1.10824      3.09624      1.17581         0.003241      0.002389      0.001950
      3.01504      3.88906      6.22733         0.004046     -0.001793      0.001852
     -2.02911      2.08495      6.33278        -0.001620      0.000281     -0.000888
      1.89605      1.20878      3.66467         0.000285     -0.004517      0.001468
      1.51386      5.22750      3.37767        -0.000529      0.001518     -0.001832
      0.33420      3.92521      4.26346        -0.000285      0.004517     -0.001468
      0.71639     -0.09352      4.55045         0.000529     -0.001518      0.001832
      1.06286      1.16874      1.34847        -0.001834      0.002171      0.000026
      1.09641      0.38341      6.91436         0.001235      0.000096      0.000408
      1.16739      3.96524      6.57966         0.001834     -0.002171     -0.000026
      1.13384      4.75057      1.01377        -0.001235     -0.000096     -0.000408
 -----------------------------------------------------------------------------------
    total drift:                               -0.000000      0.000000      0.000000
```

The levels, in eV, are:

```
on the mesh  k = 0.0000 0.0000 0.3333  spin 1  highest filled 3.6031  lowest empty 4.5991
```

The gap is 4.5991 − 3.6031 = 0.9960 eV.

Step 4:

```
point 1
DAV:  30    -0.236982464624E+03   -0.86915E-06   -0.12765E-06  6432   0.241E-02
   1 F= -.23698246E+03 E0= -.23698246E+03  d E =-.116419E-15  mag=    -0.0000
  in kB    -227.17181   -28.00046   -21.02478     0.45049     3.54435    -6.95426
  largest force 1003.2 meV/Å
point 2
DAV:  27    -0.237199809835E+03   -0.69532E-06   -0.33512E-06  7408   0.272E-02
   1 F= -.23719981E+03 E0= -.23719981E+03  d E =-.943383E-14  mag=     0.0000
  in kB    -137.86981    -8.81686    -6.25047    -2.94589     2.35566    -1.82297
  largest force 228.1 meV/Å
point 3
DAV:  19    -0.237184227587E+03   -0.49074E-06   -0.18020E-06  6408   0.199E-02
   1 F= -.23718423E+03 E0= -.23718423E+03  d E =-.934914E-13  mag=    -0.0000
  in kB    -139.83001     1.37152    -2.66718     3.75680    -3.02430     2.80919
  largest force 316.7 meV/Å
point 4
DAV:  17    -0.237220526914E+03   -0.11391E-05   -0.43859E-06  7952   0.228E-02
   1 F= -.23722053E+03 E0= -.23722053E+03  d E =-.169084E-12  mag=     0.0000
  in kB    -143.35449    -4.73576    -5.93297    -0.50315     0.96452    -0.52942
  largest force 58.9 meV/Å
point 5
DAV:  18    -0.237222281720E+03   -0.94575E-06   -0.12765E-06  6056   0.227E-02
   1 F= -.23722228E+03 E0= -.23722228E+03  d E =-.616391E-12  mag=    -0.0000
  in kB    -139.66312    -5.22256    -5.37504     0.53010    -0.44902    -0.50275
  largest force 43.1 meV/Å
point 6
DAV:  14    -0.237222894352E+03   -0.10145E-05   -0.43769E-06  7688   0.238E-02
   1 F= -.23722289E+03 E0= -.23722289E+03  d E =-.542770E-11  mag=     0.0000
  in kB    -138.83289    -5.79910    -5.64556     0.41451    -0.13721    -0.47876
  largest force 22.6 meV/Å
point 7
DAV:  10    -0.237222957463E+03   -0.84515E-06   -0.13618E-06  5280   0.205E-02
   1 F= -.23722296E+03 E0= -.23722296E+03  d E =-.389546E-11  mag=    -0.0000
  in kB    -139.76565    -5.64597    -5.65478     0.21558     0.03852    -0.39466
  largest force 9.8 meV/Å
```

The last point's cell, positions and forces are:

```
  volume of cell :      318.38
      direct lattice vectors                 reciprocal lattice vectors
     6.731307064 -0.024618120 -0.105163248     0.149462682  0.061403637  0.043433119
    -2.418558786  5.917806381 -0.043527931     0.000886148  0.169469098  0.017048978
    -2.010181198 -0.799047363  8.047119201     0.001958037  0.001719130  0.124927896

 POSITION                                       TOTAL-FORCE (eV/Angst)
 -----------------------------------------------------------------------------------
      4.38062      4.31199      1.13226         0.003016      0.003435      0.000377
     -2.34520      3.35306      6.55438         0.000307     -0.000394      0.001895
     -2.07805      0.78215      6.76617        -0.003016     -0.003435     -0.000377
      4.64776      1.74108      1.34405        -0.000307      0.000394     -0.001895
      3.51635     -0.00678      6.62199         0.001028      0.004273     -0.000678
     -1.27476      4.18241      7.04696        -0.001187      0.000186      0.001283
     -1.21379      5.10093      1.27644        -0.001028     -0.004273      0.000678
      1.16787      2.00433      6.72195        -0.005120     -0.002205     -0.001596
      3.57732      0.91173      0.85147         0.001187     -0.000186     -0.001283
      4.32352      3.03536      1.61990        -0.001593      0.003265     -0.002247
      3.18576      4.77505      0.54044        -0.007819      0.001400      0.004576
     -0.85096      1.28428      1.67336         0.009431      0.000241     -0.002493
     -0.88320      0.31909      7.35799         0.007819     -0.001400     -0.004576
      1.13470      3.08981      1.17648         0.005120      0.002205      0.001596
      3.15352      3.80986      6.22507        -0.009431     -0.000241      0.002493
     -2.02095      2.05878      6.27853         0.001593     -0.003265      0.002247
      1.89029      1.19011      3.65117         0.000295     -0.003579     -0.001894
      1.54056      5.25519      3.36477        -0.001610      0.000357      0.002672
      0.41228      3.90403      4.24726        -0.000295      0.003579      0.001894
      0.76201     -0.16105      4.53365         0.001610     -0.000357     -0.002672
      0.98685      1.17153      1.36023        -0.007291      0.001192      0.001753
      1.05467      0.35023      6.90912        -0.005388      0.002600      0.000752
      1.31571      3.92261      6.53820         0.007291     -0.001192     -0.001753
      1.24790      4.74391      0.98931         0.005388     -0.002600     -0.000752
 -----------------------------------------------------------------------------------
    total drift:                               -0.000000      0.000000      0.000000
```

The levels, in eV, are:

```
on the mesh  k = 0.0000 0.0000 0.3333  spin 1  highest filled 3.4711  lowest empty 4.3926
```

The gap is 4.3926 − 3.4711 = 0.9215 eV.

The table follows the longest of each kind of bond that the unstrained crystal has, which are the contacts within 1.2 times an atom's nearest distance and under 1 Å longer than the sum of the covalent radii, or else under 1.1 times that sum, counting only a cation's distances to anions. Together, the steps are:

| strain (%) | stress (GPa) | energy (meV/atom) | volume (Å³/atom) | space group | gap on the mesh (eV) | cell's moment (μB) | largest atom's moment (μB) | longest B–O (Å) | longest V–O (Å) | longest V–S (Å) |
| --- | --- | --- | --- | --- | --- | --- | --- | --- | --- | --- |
| 0.00 | -0.003 | 0.00 | 12.381 | P-1 | 1.180 | 0.00 | 1.25 | 1.422 | 2.253 | 2.476 |
| 2.99 | 5.186 | 5.83 | 12.569 | P-1 | 1.126 | 0.00 | 1.25 | 1.432 | 2.221 | 2.468 |
| 6.08 | 10.446 | 24.19 | 12.766 | P-1 | 1.062 | 0.00 | 1.25 | 1.444 | 2.274 | 2.463 |
| 9.27 | 14.085 | 53.83 | 12.992 | P-1 | 0.996 | 0.00 | 1.25 | 1.449 | 2.428 | 2.462 |
| 12.54 | 13.411 | 88.37 | 13.266 | P-1 | 0.921 | 0.00 | 1.25 | 1.441 | 2.653 | 2.463 |

In the relaxed steps the other five stresses stay within 0.028 GPa of the unstrained cell's. The first step's rise in stress over its strain is 173.6 GPa, where the elastic tensor, calculated separately, gives 165.2 for a very small one. The work of a step is the mean of stress times volume at its two ends, times its logarithmic strain, summed over the components. Up to step 3 that comes to 53.4 meV per atom, against a rise in energy of 53.8.

The highest stress is 14.09 GPa, at step 3, so the peak lies at a strain between 6.1 and 12.5%. The curve doesn't bend steadily downwards before it, so the steps set no upper limit, and the strength is at least that. At step 4 the bond that has stretched most in proportion, which need not be the longest, is V–O, from 2.12 Å at rest to 2.65.

### The shear on (0 0 −1) along [1 0 0]

In Cartesian axes the plane's normal is (0.00, 0.00, -1.00), and the side that it faces slides along (1.00, 0.00, 0.00). Each step adds a strain of 4% to the last cell. Step 8, where the stress falls, started without a guess.

Step 1:

```
point 1
DAV:  36    -0.239308265779E+03   -0.24232E-06   -0.33857E-06  7744   0.284E-02
   1 F= -.23930827E+03 E0= -.23930827E+03  d E =-.402467E-38  mag=    -0.0000
  in kB      -6.85743    -5.78286    -6.51326     0.18037    -0.57759     7.44691
  largest force 45.8 meV/Å
point 2
DAV:  15    -0.239310053629E+03   -0.96332E-06   -0.26139E-06  6824   0.217E-02
   1 F= -.23931005E+03 E0= -.23931005E+03  d E =-.196607E-52  mag=     0.0000
  in kB      -5.83350    -6.40246    -6.56814    -0.35424     0.45623     9.02949
  largest force 44.2 meV/Å
point 3
DAV:   8    -0.239310928501E+03    0.11973E-05   -0.10023E-05 10216   0.373E-02
   1 F= -.23931093E+03 E0= -.23931093E+03  d E =-.401463E-23  mag=    -0.0000
  in kB      -5.97394    -6.14180    -6.11781    -0.19928    -0.08557     8.80179
  largest force 9.8 meV/Å
```

The last point's cell, positions and forces are:

```
  volume of cell :      296.96
      direct lattice vectors                 reciprocal lattice vectors
     6.008723348 -0.021731238  0.020533734     0.166485518  0.059571947  0.045250002
    -2.155940836  6.041890579 -0.021972597     0.000548966  0.165760767  0.014785638
    -1.965810227 -0.723609200  8.185319994    -0.000416173  0.000295524  0.122096110

 POSITION                                       TOTAL-FORCE (eV/Angst)
 -----------------------------------------------------------------------------------
      3.99249      4.39028      1.22075        -0.000559     -0.001186      0.002429
     -2.26350      3.54556      6.67024        -0.002271      0.002750      0.001532
     -2.10551      0.90627      6.96313         0.000559      0.001186     -0.002429
      4.15047      1.75099      1.51364         0.002271     -0.002750     -0.001532
      2.79851      0.09344      6.79424         0.002174     -0.000490      0.005093
     -1.21798      4.32239      7.23925        -0.002815     -0.003922      0.002303
     -0.91154      5.20311      1.38964        -0.002174      0.000490     -0.005093
      0.85901      2.17418      6.89356         0.004788      0.001169      0.006421
      3.10495      0.97416      0.94463         0.002815      0.003922     -0.002303
      3.96901      3.09491      1.62690         0.003469      0.005458     -0.006937
      2.89674      4.91306      0.58288         0.005461     -0.004873     -0.000843
     -0.74404      1.18324      1.91676        -0.001959      0.002103      0.004839
     -1.00977      0.38349      7.60100        -0.005461      0.004873      0.000843
      1.02797      3.12237      1.29032        -0.004788     -0.001169     -0.006421
      2.63101      4.11331      6.26713         0.001959     -0.002103     -0.004839
     -2.08204      2.20164      6.55698        -0.003469     -0.005458      0.006937
      1.82278      1.28864      3.83116        -0.002236     -0.005184      0.004600
      1.38781      5.19406      3.50389        -0.009128      0.002081      0.002801
      0.06419      4.00791      4.35272         0.002236      0.005184     -0.004600
      0.49916      0.10249      4.67999         0.009128     -0.002081     -0.002801
      1.06548      1.20447      1.48288         0.005252      0.000159     -0.006079
      0.85843      0.51865      7.05764        -0.003102     -0.005094      0.000649
      0.82149      4.09208      6.70100        -0.005252     -0.000159      0.006079
      1.02854      4.77790      1.12624         0.003102      0.005094     -0.000649
 -----------------------------------------------------------------------------------
    total drift:                                0.000000      0.000000      0.000000
```

The levels, in eV, are:

```
on the mesh  k = 0.0000 0.0000 0.3333  spin 1  highest filled 4.0852  lowest empty 5.3120
on the mesh  k = 0.0000 0.0000 0.0000  spin 1  highest filled 4.0823  lowest empty 5.2931
```

The gap is 5.2931 − 4.0852 = 1.2079 eV.

Step 2:

```
point 1
DAV:  36    -0.239212186370E+03   -0.93153E-06   -0.18337E-06  6896   0.201E-02
   1 F= -.23921219E+03 E0= -.23921219E+03  d E =-.368943E-32  mag=     0.0000
  in kB      -7.38844    -6.15544    -5.37373     0.80015    -0.75961    16.06221
  largest force 38.1 meV/Å
point 2
DAV:  15    -0.239211494516E+03   -0.10196E-05   -0.10366E-06  6336   0.225E-02
   1 F= -.23921149E+03 E0= -.23921149E+03  d E =-.354443E-11  mag=    -0.0000
  in kB      -6.22794    -7.46480    -6.51919     0.01681     0.61513    17.90653
  largest force 104.3 meV/Å
point 3
DAV:  13    -0.239214034982E+03   -0.40786E-06   -0.15063E-06  6376   0.181E-02
   1 F= -.23921403E+03 E0= -.23921403E+03  d E =-.228355E-40  mag=     0.0000
  in kB      -6.19762    -5.69951    -5.82993    -0.16322    -0.26130    17.14776
  largest force 17.3 meV/Å
point 4
DAV:   8    -0.239214268062E+03    0.65843E-06   -0.90621E-06 10400   0.308E-02
   1 F= -.23921427E+03 E0= -.23921427E+03  d E =-.124990E-31  mag=    -0.0000
  in kB      -6.15708    -6.21851    -6.08049    -0.10056     0.03973    17.25959
  largest force 12.6 meV/Å
point 5
DAV:  19    -0.239212625882E+03    0.25939E-06   -0.20821E-06  7168   0.212E-02
   1 F= -.23921263E+03 E0= -.23921263E+03  d E =-.848426E-38  mag=     0.0000
  in kB      -6.50468    -7.39597    -6.21562     0.28777     0.10331    17.33136
  largest force 51.9 meV/Å
point 6
DAV:  12    -0.239214215960E+03   -0.45263E-06   -0.11263E-05 11936   0.341E-02
   1 F= -.23921422E+03 E0= -.23921422E+03  d E =-.909258E-30  mag=     0.0000
  in kB      -6.35909    -6.18499    -5.95415     0.04364    -0.01569    17.26625
  largest force 8.4 meV/Å
```

The last point's cell, positions and forces are:

```
  volume of cell :      297.20
      direct lattice vectors                 reciprocal lattice vectors
     6.035633132 -0.025596160  0.020650838     0.165757402  0.059764128  0.052243055
    -2.169126457  6.046226975 -0.034429793     0.000650773  0.165712394  0.015194263
    -2.303063039 -0.738407721  8.151897722    -0.000417157  0.000548494  0.122602651

 POSITION                                       TOTAL-FORCE (eV/Angst)
 -----------------------------------------------------------------------------------
      3.98411      4.38810      1.21250        -0.000561      0.001471      0.000988
     -2.58742      3.53009      6.63853        -0.004335      0.001815     -0.001884
     -2.42067      0.89412      6.92562         0.000561     -0.001471     -0.000988
      4.15086      1.75214      1.49959         0.004335     -0.001815      0.001884
      2.50485      0.07752      6.79126         0.001006     -0.000046     -0.000603
     -1.53550      4.31156      7.18784         0.000745     -0.001566     -0.000512
     -0.94141      5.20471      1.34686        -0.001006      0.000046      0.000603
      0.55253      2.15772      6.86340        -0.000063      0.004403     -0.002995
      3.09895      0.97066      0.95028        -0.000745      0.001566      0.000512
      3.96129      3.09433      1.62338        -0.001135     -0.005751      0.006002
      2.87737      4.91139      0.59686         0.000107     -0.001310      0.003137
     -0.75817      1.19392      1.87071        -0.004493      0.003737     -0.005654
     -1.31393      0.37083      7.54126        -0.000107      0.001310     -0.003137
      1.01092      3.12451      1.27472         0.000063     -0.004403      0.002995
      2.32162      4.08831      6.26741         0.004493     -0.003737      0.005654
     -2.39784      2.18789      6.51474         0.001135      0.005751     -0.006002
      1.70091      1.28096      3.83574         0.000839      0.002030      0.000817
      1.24082      5.17614      3.52627         0.000756     -0.000165     -0.001567
     -0.13747      4.00127      4.30238        -0.000839     -0.002030     -0.000817
      0.32262      0.10609      4.61184        -0.000756      0.000165      0.001567
      1.05310      1.20646      1.45739         0.002729      0.001840      0.006349
      0.56072      0.50058      7.01810        -0.006800     -0.002067      0.001227
      0.51034      4.07576      6.68073        -0.002729     -0.001840     -0.006349
      1.00272      4.78164      1.12002         0.006800      0.002067     -0.001227
 -----------------------------------------------------------------------------------
    total drift:                                0.000000      0.000000     -0.000000
```

The levels, in eV, are:

```
on the mesh  k = 0.0000 -0.3333 0.3333  spin 1  highest filled 4.0732  lowest empty 5.4386
on the mesh  k = 0.0000 0.0000 0.0000  spin 1  highest filled 4.0723  lowest empty 5.2925
```

The gap is 5.2925 − 4.0732 = 1.2193 eV.

Step 3:

```
point 1
DAV:  36    -0.239051104749E+03   -0.63279E-06   -0.70047E-06  8784   0.300E-02
   1 F= -.23905110E+03 E0= -.23905110E+03  d E =-.189282E-24  mag=     0.0000
  in kB      -8.17035    -6.24137    -4.61679     1.53879    -0.39015    24.08651
  largest force 46.6 meV/Å
point 2
DAV:  20    -0.239052841495E+03   -0.92419E-06   -0.34415E-06  7000   0.250E-02
   1 F= -.23905284E+03 E0= -.23905284E+03  d E =-.174810E-16  mag=    -0.0000
  in kB      -6.47811    -7.33518    -5.97960    -0.07494     0.58760    26.42539
  largest force 81.1 meV/Å
point 3
DAV:  11    -0.239054298669E+03   -0.55309E-06   -0.98161E-06 11216   0.284E-02
   1 F= -.23905430E+03 E0= -.23905430E+03  d E =-.315285E-11  mag=    -0.0000
  in kB      -6.02171    -5.88016    -5.95084    -0.29549    -0.07049    25.79820
  largest force 14.1 meV/Å
point 4
DAV:   9    -0.239054324990E+03    0.98494E-06   -0.96484E-06  9864   0.276E-02
   1 F= -.23905432E+03 E0= -.23905432E+03  d E =-.671074E-48  mag=    -0.0000
  in kB      -6.29839    -6.12382    -5.99643     0.03010    -0.04057    25.75286
  largest force 10.5 meV/Å
point 5
DAV:  24    -0.238998715682E+03   -0.75855E-07   -0.13799E-06  6432   0.154E-02
   1 F= -.23899872E+03 E0= -.23899872E+03  d E =-.403282E-51  mag=    -0.0000
  in kB     -11.95897   -15.96579    -5.22985     6.46107     1.69101    23.17562
  largest force 457.6 meV/Å
point 6
DAV:  25    -0.239054235071E+03    0.65456E-06   -0.59479E-07  5552   0.137E-02
   1 F= -.23905424E+03 E0= -.23905424E+03  d E =-.134475E-36  mag=     0.0000
  in kB      -6.33556    -6.05323    -5.87008     0.16690    -0.03608    25.76485
  largest force 12.1 meV/Å
point 7
DAV:   9    -0.239054315933E+03   -0.48245E-06   -0.16212E-06  5520   0.208E-02
   1 F= -.23905432E+03 E0= -.23905432E+03  d E =-.700419E-35  mag=     0.0000
  in kB      -6.16572    -6.10848    -5.81860     0.03421     0.02033    25.76726
  largest force 10.0 meV/Å
```

The last point's cell, positions and forces are:

```
  volume of cell :      297.38
      direct lattice vectors                 reciprocal lattice vectors
     6.062203374 -0.026933805  0.020760006     0.165019780  0.059903657  0.059247011
    -2.179180608  6.049605256 -0.047016243     0.000682567  0.165667280  0.015616097
    -2.640652906 -0.754302931  8.117632534    -0.000418068  0.000806325  0.123127554

 POSITION                                       TOTAL-FORCE (eV/Angst)
 -----------------------------------------------------------------------------------
      3.97439      4.38826      1.20920        -0.000855     -0.001236     -0.000975
     -2.90539      3.50998      6.60861        -0.000672      0.000122     -0.000545
     -2.73202      0.88011      6.88218         0.000855      0.001236      0.000975
      4.14776      1.75839      1.48277         0.000672     -0.000122      0.000545
      2.21395      0.06412      6.78354         0.002165      0.001207     -0.002459
     -1.84855      4.29923      7.13593         0.000763     -0.000453      0.000447
     -0.97158      5.20425      1.30784        -0.002165     -0.001207      0.002459
      0.24704      2.14039      6.82962        -0.000522      0.001030     -0.000179
      3.09092      0.96914      0.95544        -0.000763      0.000453     -0.000447
      3.94523      3.09659      1.62882        -0.007783     -0.003114      0.001697
      2.85825      4.91139      0.61222        -0.000831      0.002615      0.001927
     -0.77169      1.20969      1.80794        -0.003672      0.006616     -0.006461
     -1.61588      0.35698      7.47915         0.000831     -0.002615     -0.001927
      0.99532      3.12798      1.26176         0.000522     -0.001030      0.000179
      2.01406      4.05867      6.28344         0.003672     -0.006616      0.006461
     -2.70286      2.17178      6.46255         0.007783      0.003114     -0.001697
      1.57211      1.27316      3.83503         0.000579      0.000243     -0.000577
      1.09655      5.15849      3.54955        -0.000374     -0.000114      0.000761
     -0.32974      3.99521      4.25635        -0.000579     -0.000243      0.000577
      0.14582      0.10988      4.54183         0.000374      0.000114     -0.000761
      1.04099      1.20932      1.42991         0.001470     -0.000490      0.004394
      0.26417      0.48196      6.97509        -0.002219      0.000880      0.001607
      0.20138      4.05905      6.66147        -0.001470      0.000490     -0.004394
      0.97820      4.78640      1.11629         0.002219     -0.000880     -0.001607
 -----------------------------------------------------------------------------------
    total drift:                               -0.000000      0.000000      0.000000
```

The levels, in eV, are:

```
on the mesh  k = 0.0000 0.0000 0.0000  spin 1  highest filled 4.0938  lowest empty 5.2904
```

The gap is 5.2904 − 4.0938 = 1.1966 eV.

Step 4:

```
point 1
DAV:  30    -0.238825694346E+03   -0.54995E-06   -0.20182E-06  6864   0.244E-02
   1 F= -.23882569E+03 E0= -.23882569E+03  d E =-.123272E-66  mag=    -0.0000
  in kB      -8.18102    -5.77173    -4.66258     1.39415    -1.75534    32.93940
  largest force 52.5 meV/Å
point 2
DAV:  19    -0.238819900887E+03   -0.75599E-06   -0.20279E-06  6952   0.192E-02
   1 F= -.23881990E+03 E0= -.23881990E+03  d E =-.259909E-51  mag=    -0.0000
  in kB      -8.03017    -9.35600    -6.83848     0.53641     1.31137    35.58908
  largest force 273.7 meV/Å
point 3
DAV:  20    -0.238830366712E+03    0.25380E-06   -0.42613E-06  8448   0.311E-02
   1 F= -.23883037E+03 E0= -.23883037E+03  d E =-.492108E-55  mag=    -0.0000
  in kB      -5.93912    -5.31408    -5.87305    -0.40757    -0.61741    34.04071
  largest force 42.7 meV/Å
point 4
DAV:  13    -0.238831199449E+03   -0.13746E-06   -0.84767E-07  5680   0.167E-02
   1 F= -.23883120E+03 E0= -.23883120E+03  d E =-.353472E-53  mag=     0.0000
  in kB      -6.22857    -6.55039    -5.92665     0.00878    -0.09268    34.05602
  largest force 16.2 meV/Å
point 5
DAV:  10    -0.238831145026E+03   -0.72802E-06   -0.27977E-06  6312   0.222E-02
   1 F= -.23883115E+03 E0= -.23883115E+03  d E =-.295403E-54  mag=     0.0000
  in kB      -6.31719    -6.11422    -5.87689    -0.07802    -0.10397    34.04984
  largest force 14.2 meV/Å
point 6
DAV:   8    -0.238831211094E+03   -0.23651E-06   -0.36755E-06  6960   0.222E-02
   1 F= -.23883121E+03 E0= -.23883121E+03  d E =-.172385E-53  mag=    -0.0000
  in kB      -6.34874    -6.06439    -5.93930    -0.17160    -0.14863    34.02033
  largest force 5.0 meV/Å
```

The last point's cell, positions and forces are:

```
  volume of cell :      297.86
      direct lattice vectors                 reciprocal lattice vectors
     6.084562045 -0.025187951  0.020853235     0.164371519  0.059843533  0.066111029
    -2.184139117  6.056531046 -0.051942178     0.000630810  0.165474118  0.015812885
    -2.976649860 -0.761778984  8.090389950    -0.000419623  0.000908134  0.123534556

 POSITION                                       TOTAL-FORCE (eV/Angst)
 -----------------------------------------------------------------------------------
      3.96777      4.39759      1.20662         0.000047     -0.000930     -0.000305
     -3.22389      3.50081      6.60247        -0.001126      0.000593      0.000651
     -3.04399      0.87197      6.85268        -0.000047      0.000930      0.000305
      4.14766      1.76876      1.45683         0.001126     -0.000593     -0.000651
      1.92048      0.05919      6.77696        -0.000866      0.000968      0.000205
     -2.16141      4.30059      7.10018        -0.000475      0.000500     -0.000323
     -0.99671      5.21037      1.28234         0.000866     -0.000968     -0.000205
     -0.06619      2.13324      6.80034        -0.001645      0.000747     -0.003257
      3.08518      0.96898      0.95912         0.000475     -0.000500      0.000323
      3.93382      3.10268      1.61688         0.002333      0.000953     -0.003340
      2.84095      4.92248      0.63293         0.000798     -0.000401      0.000013
     -0.77777      1.23047      1.73279        -0.000652      0.000406      0.000033
     -1.91718      0.34709      7.42638        -0.000798      0.000401     -0.000013
      0.98996      3.13633      1.25896         0.001645     -0.000747      0.003257
      1.70154      4.03910      6.32651         0.000652     -0.000406     -0.000033
     -3.01005      2.16689      6.44242        -0.002333     -0.000953      0.003340
      1.44179      1.27013      3.83453        -0.000538      0.000614      0.000453
      0.95444      5.14623      3.58472        -0.000034     -0.000226      0.000887
     -0.51801      3.99944      4.22477         0.000538     -0.000614     -0.000453
     -0.03067      0.12333      4.47458         0.000034      0.000226     -0.000887
      1.03629      1.21642      1.40443        -0.000872      0.001024     -0.004054
     -0.03399      0.47299      6.93514         0.001796     -0.001988      0.004259
     -0.11252      4.05315      6.65487         0.000872     -0.001024      0.004054
      0.95776      4.79657      1.12417        -0.001796      0.001988     -0.004259
 -----------------------------------------------------------------------------------
    total drift:                               -0.000000      0.000000      0.000000
```

The levels, in eV, are:

```
on the mesh  k = 0.0000 0.0000 0.0000  spin 1  highest filled 4.0932  lowest empty 5.2728
```

The gap is 5.2728 − 4.0932 = 1.1796 eV.

Step 5:

```
point 1
DAV:  36    -0.238542788126E+03    0.25879E-06   -0.28791E-06  6616   0.343E-02
   1 F= -.23854279E+03 E0= -.23854279E+03  d E =-.176511E-13  mag=    -0.0000
  in kB      -8.13867    -5.98833    -4.48987     0.41980    -0.96824    41.29916
  largest force 64.5 meV/Å
point 2
DAV:  26    -0.238545706342E+03   -0.56851E-06   -0.98915E-07  5472   0.153E-02
   1 F= -.23854571E+03 E0= -.23854571E+03  d E =-.494818E-14  mag=    -0.0000
  in kB      -6.51207    -6.08853    -5.92480    -0.24215    -0.09760    42.10688
  largest force 56.6 meV/Å
point 3
DAV:  16    -0.238547114712E+03   -0.77286E-06   -0.26272E-06  5952   0.192E-02
   1 F= -.23854711E+03 E0= -.23854711E+03  d E =-.355239E-64  mag=     0.0000
  in kB      -6.11451    -6.10726    -5.84628    -0.04497    -0.09624    42.01248
  largest force 10.9 meV/Å
point 4
DAV:   8    -0.238547123476E+03   -0.84911E-06   -0.13498E-06  5424   0.193E-02
   1 F= -.23854712E+03 E0= -.23854712E+03  d E =-.505800E-62  mag=     0.0000
  in kB      -6.28262    -6.13642    -5.67631    -0.13299    -0.13943    42.10108
  largest force 3.8 meV/Å
```

The last point's cell, positions and forces are:

```
  volume of cell :      298.31
      direct lattice vectors                 reciprocal lattice vectors
     6.101289503 -0.023070052  0.020901186     0.163875869  0.059701903  0.072876599
    -2.186500306  6.064548864 -0.051463278     0.000570469  0.165232926  0.015852568
    -3.309836003 -0.762570966  8.067461933    -0.000420931  0.000899364  0.123867038

 POSITION                                       TOTAL-FORCE (eV/Angst)
 -----------------------------------------------------------------------------------
     -2.14090      4.43411      1.18591        -0.000677     -0.000188     -0.000856
     -3.54155      3.49818      6.60755        -0.000253      0.000832      0.000493
      2.74585      0.84479      6.85099         0.000677      0.000188      0.000856
      4.14650      1.78073      1.42935         0.000253     -0.000832     -0.000493
      1.62389      0.05740      6.76918        -0.003030     -0.001907     -0.000744
     -2.47433      4.30920      7.07372        -0.000073     -0.000598      0.000875
     -1.01894      5.22151      1.26772         0.003030      0.001907      0.000744
     -0.38328      2.13159      6.77255        -0.000210      0.000848     -0.001617
      3.07929      0.96971      0.96318         0.000073      0.000598     -0.000875
      3.92390      3.11058      1.59939         0.000930      0.001433     -0.003402
      2.82357      4.93775      0.65598         0.001610      0.001013      0.002195
     -0.78092      1.25324      1.65492        -0.000852      0.002545     -0.002514
     -2.21862      0.34116      7.38092        -0.001610     -0.001013     -0.002195
      0.98823      3.14732      1.26435         0.000210     -0.000848      0.001617
      1.38587      4.02567      6.38198         0.000852     -0.002545      0.002514
     -3.31895      2.16832      6.43751        -0.000930     -0.001433      0.003402
      1.30663      1.26962      3.83348         0.000465     -0.001619     -0.001762
      0.81239      5.13824      3.62694         0.000031     -0.002071      0.000247
     -0.70168      4.00929      4.20342        -0.000465      0.001619      0.001762
     -0.20744      0.14066      4.40996        -0.000031      0.002071     -0.000247
      1.03324      1.22642      1.38191         0.000662      0.003000     -0.001815
     -0.33342      0.46908      6.89781        -0.000361     -0.000575      0.001132
     -0.42829      4.05249      6.65499        -0.000662     -0.003000      0.001815
      0.93837      4.80983      1.13909         0.000361      0.000575     -0.001132
 -----------------------------------------------------------------------------------
    total drift:                               -0.000000      0.000000      0.000000
```

The levels, in eV, are:

```
on the mesh  k = 0.0000 0.0000 0.0000  spin 1  highest filled 4.0876  lowest empty 5.2531
```

The gap is 5.2531 − 4.0876 = 1.1655 eV.

Step 6:

```
point 1
DAV:  36    -0.238133504648E+03   -0.26467E-06   -0.11728E-06  6136   0.201E-02
   1 F= -.23813350E+03 E0= -.23813350E+03  d E =-.668024E-14  mag=    -0.0000
  in kB      -1.96668    -3.94919     0.94172    -5.81444     1.08800    68.98524
  largest force 736.5 meV/Å
point 2
DAV:  22    -0.238196785565E+03   -0.11108E-05   -0.60476E-06  7592   0.223E-02
   1 F= -.23819679E+03 E0= -.23819679E+03  d E =-.182042E-11  mag=     0.0000
  in kB     -10.35519    -7.83112    -5.28168     1.70733    -0.05132    48.52875
  largest force 139.8 meV/Å
point 3
DAV:  22    -0.238193625882E+03   -0.10818E-05   -0.47135E-06  7192   0.241E-02
   1 F= -.23819363E+03 E0= -.23819363E+03  d E =-.169816E-13  mag=     0.0000
  in kB      -5.50569    -6.74155    -7.89213     0.41582     0.53545    48.15916
  largest force 199.2 meV/Å
point 4
DAV:  16    -0.238204127514E+03   -0.11068E-05   -0.43166E-06  7984   0.287E-02
   1 F= -.23820413E+03 E0= -.23820413E+03  d E =-.192415E-15  mag=    -0.0000
  in kB      -5.87098    -5.41463    -5.46761    -0.39990     0.08939    50.14215
  largest force 49.4 meV/Å
point 5
DAV:  15    -0.238204665707E+03   -0.11911E-05   -0.24710E-06  7304   0.215E-02
   1 F= -.23820467E+03 E0= -.23820467E+03  d E =-.934482E-15  mag=     0.0000
  in kB      -6.35245    -5.78273    -5.60344    -0.21722    -0.06513    49.48590
  largest force 29.3 meV/Å
point 6
DAV:  10    -0.238204787491E+03   -0.11499E-05   -0.19216E-06  6168   0.195E-02
   1 F= -.23820479E+03 E0= -.23820479E+03  d E =-.223241E-15  mag=    -0.0000
  in kB      -6.26630    -6.00749    -5.80887     0.10927    -0.17193    49.55229
  largest force 11.9 meV/Å
point 7
DAV:   8    -0.238204807278E+03   -0.11188E-05   -0.30999E-06  7624   0.199E-02
   1 F= -.23820481E+03 E0= -.23820481E+03  d E =-.758795E-16  mag=    -0.0000
  in kB      -6.40000    -6.21047    -5.86323    -0.01951    -0.16690    49.48196
  largest force 11.6 meV/Å
point 8
DAV:  16    -0.238204855581E+03    0.29250E-06   -0.14843E-06  5192   0.168E-02
   1 F= -.23820486E+03 E0= -.23820486E+03  d E =-.154472E-15  mag=     0.0000
  in kB      -6.35272    -6.09679    -5.74542    -0.01534    -0.12508    49.45229
  largest force 6.4 meV/Å
```

The last point's cell, positions and forces are:

```
  volume of cell :      299.01
      direct lattice vectors                 reciprocal lattice vectors
     6.109775607 -0.021554207  0.020915706     0.163609971  0.059383971  0.079355040
    -2.186567052  6.074243828 -0.037408421     0.000528770  0.164915274  0.015488403
    -3.638080293 -0.745161196  8.058427549    -0.000422196  0.000611430  0.123959622

 POSITION                                       TOTAL-FORCE (eV/Angst)
 -----------------------------------------------------------------------------------
     -2.15500      4.44960      1.19003        -0.001567     -0.001606      0.002370
     -3.86240      3.51663      6.64220         0.002717     -0.000229     -0.002049
      2.44013      0.85793      6.85190         0.001567      0.001606     -0.002370
      4.14753      1.79090      1.39973        -0.002717      0.000229      0.002049
      1.32041      0.06677      6.76873         0.000336      0.000238      0.000068
     -2.78945      4.33631      7.07418         0.001693     -0.000389     -0.001372
     -1.03528      5.24075      1.27320        -0.000336     -0.000238     -0.000068
     -0.70574      2.14762      6.75344         0.001692      0.002064      0.002896
      3.07457      0.97122      0.96776        -0.001693      0.000389      0.001372
      3.92599      3.11841      1.57169        -0.002742      0.002802      0.005094
      2.80690      4.95351      0.68354        -0.000679     -0.001053      0.000338
     -0.77796      1.27071      1.57706         0.001689     -0.001233      0.000335
     -2.52177      0.35402      7.35839         0.000679      0.001053     -0.000338
      0.99087      3.15991      1.28849        -0.001692     -0.002064     -0.002896
      1.06308      4.03682      6.46488        -0.001689      0.001233     -0.000335
     -3.64086      2.18912      6.47024         0.002742     -0.002802     -0.005094
      1.17543      1.27575      3.83760        -0.002317      0.001284      0.001863
      0.66779      5.13215      3.68644        -0.000390     -0.001165      0.000734
     -0.89030      4.03178      4.20433         0.002317     -0.001284     -0.001863
     -0.38267      0.17538      4.35549         0.000390      0.001165     -0.000734
      1.03528      1.24138      1.36911         0.003357      0.000854      0.003626
     -0.63597      0.48154      6.87262        -0.003575     -0.001478     -0.002549
     -0.75015      4.06615      6.67282        -0.003357     -0.000854     -0.003626
      0.92110      4.82598      1.16931         0.003575      0.001478      0.002549
 -----------------------------------------------------------------------------------
    total drift:                                0.000000      0.000000     -0.000000
```

The levels, in eV, are:

```
on the mesh  k = 0.0000 0.0000 0.3333  spin 1  highest filled 4.0627  lowest empty 5.2237
on the mesh  k = 0.0000 0.0000 0.0000  spin 1  highest filled 4.0625  lowest empty 5.2173
```

The gap is 5.2173 − 4.0627 = 1.1546 eV.

Step 7:

```
point 1
DAV:  30    -0.237741839296E+03   -0.54608E-06   -0.13278E-06  6424   0.217E-02
   1 F= -.23774184E+03 E0= -.23774184E+03  d E =-.198688E-22  mag=    -0.0000
  in kB      -3.41376    -3.98934     1.09241    -5.04569     1.13276    74.41259
  largest force 670.2 meV/Å
point 2
DAV:  22    -0.237799834700E+03   -0.11978E-05   -0.45264E-06  7368   0.220E-02
   1 F= -.23779983E+03 E0= -.23779983E+03  d E =-.924943E-14  mag=     0.0000
  in kB     -11.82934    -6.79160    -5.91985     2.54360    -0.11260    55.02506
  largest force 161.8 meV/Å
point 3
DAV:  18    -0.237794970512E+03    0.32504E-06   -0.92511E-07  5592   0.203E-02
   1 F= -.23779497E+03 E0= -.23779497E+03  d E =-.489435E-43  mag=     0.0000
  in kB      -5.60693    -7.90184    -7.18739    -0.61664     0.52462    53.46866
  largest force 236.4 meV/Å
point 4
DAV:  17    -0.237808521132E+03   -0.49602E-06   -0.13520E-06  6248   0.206E-02
   1 F= -.23780852E+03 E0= -.23780852E+03  d E =-.221568E-35  mag=     0.0000
  in kB      -5.38552    -4.89846    -5.72157    -0.16163    -0.11592    56.37722
  largest force 52.3 meV/Å
point 5
DAV:  18    -0.237808862566E+03   -0.76647E-06   -0.17399E-06  6280   0.220E-02
   1 F= -.23780886E+03 E0= -.23780886E+03  d E =-.369909E-33  mag=     0.0000
  in kB      -6.55647    -5.96778    -5.28138    -0.22569    -0.14637    55.83254
  largest force 49.5 meV/Å
point 6
DAV:  10    -0.237809465172E+03    0.67118E-06   -0.10805E-05  9704   0.272E-02
   1 F= -.23780947E+03 E0= -.23780947E+03  d E =-.177642E-34  mag=     0.0000
  in kB      -6.47891    -6.00657    -5.75842    -0.02396    -0.10706    55.77067
  largest force 20.0 meV/Å
point 7
DAV:  11    -0.237809624105E+03   -0.34862E-06   -0.91732E-07  5536   0.184E-02
   1 F= -.23780962E+03 E0= -.23780962E+03  d E =-.125581E-34  mag=    -0.0000
  in kB      -6.31977    -6.03312    -5.81573     0.17569    -0.24024    55.93251
  largest force 16.1 meV/Å
point 8
DAV:   8    -0.237809630845E+03    0.21536E-06   -0.21550E-06  6960   0.167E-02
   1 F= -.23780963E+03 E0= -.23780963E+03  d E =-.316759E-34  mag=    -0.0000
  in kB      -6.31373    -6.01147    -5.79925     0.04951    -0.21472    55.88026
  largest force 11.3 meV/Å
point 9
DAV:   9    -0.237809563101E+03   -0.16107E-06   -0.32419E-06  8008   0.299E-02
   1 F= -.23780956E+03 E0= -.23780956E+03  d E =-.160906E-34  mag=     0.0000
  in kB      -6.42985    -6.04123    -5.63454     0.05500    -0.17196    55.76668
  largest force 7.6 meV/Å
```

The last point's cell, positions and forces are:

```
  volume of cell :      299.48
      direct lattice vectors                 reciprocal lattice vectors
     6.114424882 -0.018105431  0.020910866     0.163429197  0.058896230  0.085639338
    -2.183965362  6.077043327 -0.011574560     0.000437231  0.164739006  0.014789239
    -3.964196630 -0.712617938  8.055129751    -0.000423629  0.000083824  0.123943427

 POSITION                                       TOTAL-FORCE (eV/Angst)
 -----------------------------------------------------------------------------------
     -2.16520      4.46171      1.20818        -0.002186     -0.000862      0.001237
     -4.17993      3.54474      6.68683         0.001685      0.000570     -0.001102
      2.13146      0.88461      6.85629         0.002186      0.000862     -0.001237
      4.14619      1.80158      1.37763        -0.001685     -0.000570      0.001102
      1.01617      0.08730      6.76754         0.000607      0.001346     -0.001218
     -3.10212      4.37089      7.08759        -0.000661     -0.000604     -0.001170
     -1.04991      5.25902      1.29693        -0.000607     -0.001346      0.001218
     -1.02548      2.17840      6.74354         0.001639      0.006915      0.002603
      3.06839      0.97543      0.97688         0.000661      0.000604      0.001170
      3.93160      3.12622      1.56346        -0.001152      0.003155      0.002279
      2.79138      4.96254      0.71772         0.001935     -0.000537      0.001235
     -0.77489      1.28351      1.49531         0.000679      0.000166      0.000653
     -2.82512      0.38378      7.34675        -0.001935      0.000537     -0.001235
      0.99174      3.16792      1.32093        -0.001639     -0.006915     -0.002603
      0.74115      4.06281      6.56915        -0.000679     -0.000166     -0.000653
     -3.96534      2.22010      6.50101         0.001152     -0.003155     -0.002279
      1.04185      1.28844      3.83926        -0.001083     -0.000479      0.001269
      0.52289      5.12621      3.76067        -0.000764     -0.000939      0.000967
     -1.07559      4.05788      4.22521         0.001083      0.000479     -0.001269
     -0.55663      0.22011      4.30380         0.000764      0.000939     -0.000967
      1.03541      1.26103      1.35984         0.000499      0.002779      0.004729
     -0.93833      0.50470      6.85385        -0.002873     -0.004244      0.002262
     -1.06915      4.08529      6.70463        -0.000499     -0.002779     -0.004729
      0.90460      4.84162      1.21061         0.002873      0.004244     -0.002262
 -----------------------------------------------------------------------------------
    total drift:                               -0.000000     -0.000000      0.000000
```

The levels, in eV, are:

```
on the mesh  k = 0.0000 0.0000 0.3333  spin 1  highest filled 4.0392  lowest empty 5.1799
on the mesh  k = 0.0000 0.0000 0.0000  spin 1  highest filled 4.0362  lowest empty 5.1759
```

The gap is 5.1759 − 4.0392 = 1.1367 eV.

Step 8:

```
point 1
DAV:  29    -0.237305660655E+03   -0.59510E-06   -0.54843E-06  7224   0.190E-02
   1 F= -.23730566E+03 E0= -.23730566E+03  d E =-.657543E-49  mag=     0.0000
  in kB      -4.77861    -4.30304     1.53631    -4.18399     1.14531    78.79981
  largest force 635.0 meV/Å
point 2
DAV:  25    -0.237366560615E+03   -0.66540E-06   -0.34337E-06  6800   0.195E-02
   1 F= -.23736656E+03 E0= -.23736656E+03  d E =-.322443E-14  mag=     0.0000
  in kB     -11.07278    -7.69942    -5.55985     1.77739     0.36242    59.74796
  largest force 158.5 meV/Å
point 3
DAV:  19    -0.237370354041E+03   -0.59607E-06   -0.33712E-06  7296   0.217E-02
   1 F= -.23737035E+03 E0= -.23737035E+03  d E =-.213063E-39  mag=    -0.0000
  in kB      -5.34729    -6.32222    -7.67967     0.02568    -0.20012    59.21301
  largest force 223.0 meV/Å
point 4
DAV:  19    -0.237385805225E+03   -0.41101E-06   -0.13721E-06  5984   0.174E-02
   1 F= -.23738581E+03 E0= -.23738581E+03  d E =-.152984E-32  mag=    -0.0000
  in kB      -6.01340    -5.53610    -6.51858    -0.46922    -0.98228    59.37034
  largest force 460.9 meV/Å
point 5
DAV:  20    -0.237380022177E+03   -0.10103E-05   -0.10306E-05 10976   0.345E-02
   1 F= -.23738002E+03 E0= -.23738002E+03  d E =-.442200E-41  mag=    -0.0000
  in kB     -23.12941    61.27484     3.36241    -5.80323    -1.67344    61.24381
  largest force 2096.5 meV/Å
point 6
DAV:  20    -0.237427860857E+03   -0.85600E-06   -0.42128E-06  7608   0.273E-02
   1 F= -.23742786E+03 E0= -.23742786E+03  d E =-.433037E-36  mag=    -0.0000
  in kB      -4.27234    -7.54633    -4.50461     0.63306    -1.48939    60.20784
  largest force 704.8 meV/Å
point 7
DAV:  18    -0.237542893565E+03   -0.62460E-06   -0.35472E-06  7824   0.197E-02
   1 F= -.23754289E+03 E0= -.23754289E+03  d E =-.259103E-45  mag=     0.0000
  in kB      -3.18875     3.00585    -0.29412     1.69936    -1.41142    63.77738
  largest force 762.9 meV/Å
point 8
DAV:  22    -0.237333609382E+03   -0.87802E-06   -0.19477E-06  5608   0.204E-02
   1 F= -.23733361E+03 E0= -.23733361E+03  d E =-.685663E-49  mag=     0.0000
  in kB     -12.28996    51.82324     6.38432     1.35238     1.23012    65.42274
  largest force 3056.4 meV/Å
point 9
DAV:  17    -0.237614155709E+03   -0.54366E-07   -0.92888E-07  6240   0.191E-02
   1 F= -.23761416E+03 E0= -.23761416E+03  d E =-.102494E-44  mag=     0.0000
  in kB      -8.46049    -3.13627    -2.00998     1.90667    -0.90610    61.36437
  largest force 488.4 meV/Å
point 10
DAV:  17    -0.237667274896E+03   -0.79130E-06   -0.75811E-06  7360   0.207E-02
   1 F= -.23766727E+03 E0= -.23766727E+03  d E =-.381913E-47  mag=     0.0000
  in kB      -9.86647    -3.74843    -3.66815     1.00338    -0.50687    57.44904
  largest force 217.3 meV/Å
point 11
DAV:  12    -0.237676211628E+03   -0.74278E-06   -0.10192E-05 10664   0.363E-02
   1 F= -.23767621E+03 E0= -.23767621E+03  d E =-.169080E-51  mag=     0.0000
  in kB     -10.12779   -11.17713    -6.62306     0.15718     0.60431    54.69938
  largest force 191.3 meV/Å
point 12
DAV:  20    -0.237665599913E+03   -0.89226E-06   -0.31516E-06  6328   0.216E-02
   1 F= -.23766560E+03 E0= -.23766560E+03  d E =-.178607E-36  mag=     0.0000
  in kB      -6.00361    -8.02725    -5.02356    -0.18828    -0.22415    49.92797
  largest force 229.5 meV/Å
point 13
DAV:  16    -0.237679005019E+03   -0.29325E-06   -0.31383E-06  7024   0.242E-02
   1 F= -.23767901E+03 E0= -.23767901E+03  d E =-.143606E-46  mag=    -0.0000
  in kB      -3.90733    -5.26417    -5.37192     0.11242    -0.55946    54.14956
  largest force 100.8 meV/Å
point 14
DAV:  12    -0.237681867647E+03   -0.54188E-06   -0.12969E-06  6352   0.226E-02
   1 F= -.23768187E+03 E0= -.23768187E+03  d E =-.548259E-43  mag=    -0.0000
  in kB      -5.03829    -6.33133    -6.16724     0.01996    -0.26594    53.52814
  largest force 35.9 meV/Å
point 15
DAV:  12    -0.237682081034E+03   -0.35039E-06   -0.18251E-06  6616   0.252E-02
   1 F= -.23768208E+03 E0= -.23768208E+03  d E =-.951574E-45  mag=     0.0000
  in kB      -7.39663    -7.42805    -5.60488     0.77626     0.14265    53.54502
  largest force 59.5 meV/Å
point 16
DAV:  10    -0.237682350935E+03   -0.75884E-06   -0.24996E-06  6912   0.184E-02
   1 F= -.23768235E+03 E0= -.23768235E+03  d E =-.494516E-43  mag=     0.0000
  in kB      -6.26115    -6.62734    -5.73940     0.02060    -0.03255    53.58708
  largest force 13.9 meV/Å
```

The last point's cell, positions and forces are:

```
  volume of cell :      299.50
      direct lattice vectors                 reciprocal lattice vectors
     6.115303429 -0.000458877  0.020891291     0.163215263  0.058141759  0.091704418
    -2.167014789  6.056957931  0.016658977    -0.000035410  0.165048232  0.013990617
    -4.289572017 -0.684886546  8.068794854    -0.000422515 -0.000491299  0.123667924

 POSITION                                       TOTAL-FORCE (eV/Angst)
 -----------------------------------------------------------------------------------
     -2.12344      4.49233      1.24205        -0.001636     -0.002450     -0.001775
     -4.50280      3.52253      6.75693         0.004172     -0.002901     -0.001406
      1.78215      0.87928      6.86430         0.001636      0.002450      0.001775
      4.16152      1.84909      1.34942        -0.004172      0.002901      0.001406
      0.70778      0.04626      6.72460        -0.000683     -0.006078     -0.005778
     -3.39901      4.34024      7.09081         0.001554      0.002129     -0.001887
     -1.04906      5.32535      1.38175         0.000683      0.006078      0.005778
     -1.39380      2.25515      6.71819        -0.000432     -0.005840      0.004093
      3.05772      1.03137      1.01554        -0.001554     -0.002129      0.001887
      4.03898      3.17154      1.60359        -0.003520      0.000985      0.004507
      2.80928      4.92778      0.70611         0.002896     -0.001658     -0.001456
     -0.77128      1.26411      1.32035         0.007754     -0.004783     -0.003235
     -3.15056      0.44383      7.40024        -0.002896      0.001658      0.001456
      1.05251      3.11646      1.38815         0.000432      0.005840     -0.004093
      0.42999      4.10751      6.78600        -0.007754      0.004783      0.003235
     -4.38026      2.20007      6.50275         0.003520     -0.000985     -0.004507
      0.88060      1.29394      3.78558        -0.000310     -0.000037     -0.004294
      0.39411      5.14228      3.91540         0.001546     -0.001637     -0.001636
     -1.22188      4.07767      4.32077         0.000310      0.000037      0.004294
     -0.73539      0.22934      4.19094        -0.001546      0.001637      0.001636
      1.02798      1.41240      1.33234        -0.005664      0.006473      0.003102
     -1.25250      0.39389      6.82168        -0.000011      0.012329     -0.006389
     -1.36926      3.95922      6.77400         0.005664     -0.006473     -0.003102
      0.91122      4.97773      1.28467         0.000011     -0.012329      0.006389
 -----------------------------------------------------------------------------------
    total drift:                                0.000000     -0.000000      0.000000
```

The levels, in eV, are:

```
on the mesh  k = 0.5000 0.0000 0.0000  spin 1  highest filled 3.9456  lowest empty 5.2106
on the mesh  k = 0.0000 0.0000 0.0000  spin 1  highest filled 3.8625  lowest empty 5.0881
```

The gap is 5.0881 − 3.9456 = 1.1425 eV.

The table follows the longest of each kind of bond that the unstrained crystal has, which are the contacts within 1.2 times an atom's nearest distance and under 1 Å longer than the sum of the covalent radii, or else under 1.1 times that sum, counting only a cation's distances to anions. Together, the steps are:

| strain (%) | stress (GPa) | energy (meV/atom) | volume (Å³/atom) | space group | gap on the mesh (eV) | cell's moment (μB) | largest atom's moment (μB) | longest B–O (Å) | longest V–O (Å) | longest V–S (Å) |
| --- | --- | --- | --- | --- | --- | --- | --- | --- | --- | --- |
| 0.00 | 0.004 | 0.00 | 12.381 | P-1 | 1.180 | 0.00 | 1.25 | 1.422 | 2.253 | 2.476 |
| 4.02 | 0.880 | 1.37 | 12.373 | P-1 | 1.208 | 0.00 | 1.25 | 1.421 | 2.249 | 2.469 |
| 8.04 | 1.727 | 5.40 | 12.383 | P-1 | 1.219 | 0.00 | 1.25 | 1.421 | 2.246 | 2.466 |
| 12.05 | 2.577 | 12.06 | 12.391 | P-1 | 1.197 | 0.00 | 1.25 | 1.421 | 2.243 | 2.464 |
| 16.06 | 3.402 | 21.36 | 12.411 | P-1 | 1.180 | 0.00 | 1.24 | 1.420 | 2.240 | 2.485 |
| 20.05 | 4.210 | 33.20 | 12.430 | P-1 | 1.165 | 0.00 | 1.24 | 1.419 | 2.236 | 2.513 |
| 24.01 | 4.945 | 47.46 | 12.459 | P-1 | 1.155 | 0.00 | 1.23 | 1.418 | 2.233 | 2.548 |
| 27.95 | 5.577 | 63.93 | 12.478 | P-1 | 1.137 | 0.00 | 1.22 | 1.416 | 2.225 | 2.594 |
| 31.88 | 5.359 | 69.23 | 12.479 | P-1 | 1.143 | 0.00 | 1.32 | 1.414 | 2.263 | 2.686 |

In the relaxed steps the other five stresses stay within 0.060 GPa of the unstrained cell's. The first step's rise in stress over its strain is 21.8 GPa, where the elastic tensor, calculated separately, gives 21.8 for a very small one. The work of a step is the mean of stress times volume at its two ends, times its logarithmic strain, summed over the components. Up to step 7 that comes to 63.8 meV per atom, against a rise in energy of 63.9.

The highest stress is 5.58 GPa, at step 7, so the peak lies at a strain between 24.0 and 31.9%. If the curve bends downwards, no step rises by more than the one before it, so the peak is at most 2 × 5.577 − 4.945 = 6.21 GPa. The strength is then 5.58 to 6.21 GPa. At step 8 the bond that has stretched most in proportion, which need not be the longest, is V–O, from 1.66 Å at rest to 1.87.

### All the loads

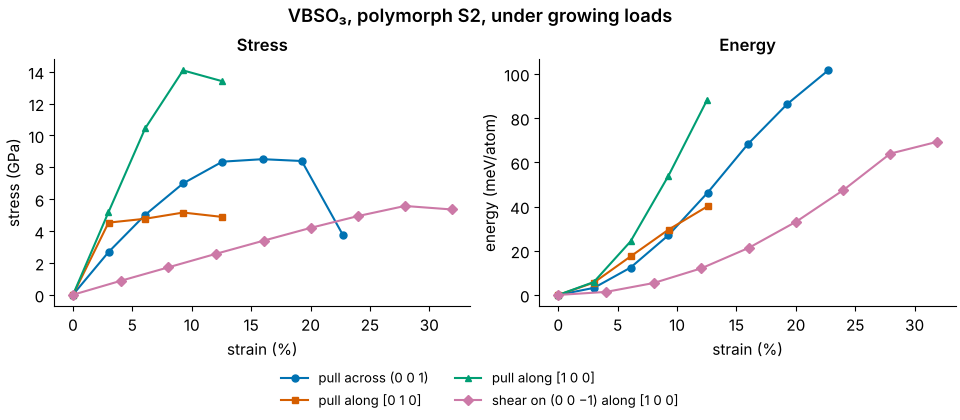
The stress (left) and the energy (right) of polymorph S2 along each load, with the other strains and the atoms relaxed at every step. A curve's peak, which lies near its highest point, is its ideal strength.

These strengths are for a perfect crystal at 0 K, with its symmetry kept, and along these loads alone. The weakest direction may be another, and vibrations and flaws would lower them all. Their ranges come from the steps' size alone, and leave out the k-mesh and the functional's error.

In the first pull and in the shear, a V atom's moment changes at the step past the peak, so those peaks may be changes of electronic state rather than the failure of a bond.

## The gap against temperature of VBSO3 in polymorph S2

Structure: S2 (P-1), 24 atoms
Spins: collinear, with opposed sublattices (V↑, V↓, V↓, V↑), held fully ordered at every temperature; U − J: V 1.9 eV, from the calculation of the Hubbard U

Atoms move even at 0 K, and that moves the band edges. The shift is found here by freezing the motion. In a supercell every phonon is given its root mean square amplitude at a temperature, with a random sign, and DFT gives the levels of that one arrangement. Each pattern of signs is calculated forward and reversed, which cancels every term that is odd in the displacements, and several patterns show how much is left of the cross terms between modes. The same signs serve at every temperature. Freezing the atoms is sound between levels that lie far more than a phonon's energy apart, and is rough for closer ones.

The levels are from VASP with r²SCAN+rVV10+U at a cutoff of 500 eV. The density is summed at the one wave vector (¼, ¼, ¼) of the supercell, which can split degenerate levels a little, and the wave vectors of the band edges are added with no weight. The weighted point alone sets the Fermi level, so the occupations that VASP prints at the others mean nothing, and the edges are found by counting bands. Only differences from the same supercell at rest are used. A single edge's shift is measured from the cell's mean electrostatic potential, and only the gap's is free of that reference.

### The magnetic state

The crystal's own cell was first run in r²SCAN+rVV10+U with its moment free, at 600 eV and on a 4×4×3 mesh. VASP's last line, and its levels at the edges, were:

```
   1 F= -.23926839E+03 E0= -.23926839E+03  d E =-.491621E-65  mag=     0.0000
 spin component 1
 k-point    11 :       0.0000    0.0000    0.3333
  band No.  band energies     occupation
     79       3.9984      1.00000
     80       4.3060      1.00000
     81       5.3249      0.00000
     82       5.5371      0.00000
 spin component 1
 k-point     1 :       0.0000    0.0000    0.0000
  band No.  band energies     occupation
     79       4.0625      1.00000
     80       4.2704      1.00000
     81       5.3136      0.00000
     82       5.5218      0.00000
```

The moments within the atoms' spheres, in μB, are +1.16 on V, −1.03 on V, −1.16 on V and +1.03 on V, and the gap is 1.008 eV. Every supercell is held at this cell's net moment, 0 μB for each cell in it, and takes these edges' wave vectors. The supercells' energies can't be compared with this one, as their cutoff and wave vectors differ.

### The supercells and their phonons

A displaced supercell samples only the phonons whose waves fit it, so it should be wide in every direction. Among the multiples of the cell of its size, the roundest was taken, and a smaller one to show how much the size matters.

| Supercell | Atoms | Rows, in the cell's vectors | Lengths (Å) | Volume (Å³) |
| --- | --- | --- | --- | --- |
| Main | 72 | −1 −1 −1; 1 −1 0; 0 −1 1 | 10.01, 10.07, 10.60 | 882 |
| Small | 24 | 1 0 0; 0 1 0; 0 0 1 | 5.98, 6.35, 8.41 | 294 |

The phonons come from PET-MAD, a potential learned from r²SCAN, which is the one meant here unless another is named, by displacements of 0.02 Å at DFT's lattice. Its atoms were first relaxed, and moved by at most 0.248 Å. The modes are then laid on DFT's own positions. All of that took 68 s of wall time on 16 virtual x86-64 CPUs (AMD EPYC), loading included. The main supercell has 213 modes besides the translations, all real. Their frequencies in THz are:

```
2.70 2.70 2.83 2.83 2.94 3.21 3.21 3.34 3.34 3.40 3.48 3.48 3.52 3.57 3.57 3.65
3.71 3.83 3.88 3.88 4.18 4.18 4.25 4.30 4.30 4.48 4.53 4.55 4.55 4.68 4.68 4.78
4.78 4.89 4.91 5.07 5.07 5.39 5.39 5.44 5.44 5.44 5.49 5.58 5.58 5.61 5.66 5.84
5.84 5.90 6.16 6.16 6.21 6.21 6.37 6.51 6.51 6.68 6.96 6.96 7.07 7.21 7.30 7.37
7.37 7.59 7.59 7.64 7.76 7.76 7.87 7.87 8.04 8.22 8.22 8.36 8.59 8.59 8.84 8.84
8.95 9.27 9.41 9.54 9.54 9.64 9.64 9.70 9.70 10.13 10.31 10.46 10.46 10.46 10.49 10.54
10.54 10.74 10.74 10.93 10.93 10.96 11.06 11.06 11.32 11.37 11.37 11.38 11.53 11.53 11.55 12.08
12.08 12.18 12.34 12.34 12.39 12.47 12.61 12.61 12.65 12.81 12.81 13.00 13.00 13.08 13.27 13.32
13.32 13.64 13.64 13.65 13.86 13.86 13.88 14.32 14.32 14.71 14.76 14.76 15.08 15.91 15.91 16.07
16.07 16.36 16.68 16.89 16.89 16.92 17.21 17.21 17.30 18.64 18.83 18.93 18.93 19.21 19.32 19.32
19.38 19.38 19.39 19.57 19.57 20.23 20.26 20.26 20.33 20.33 20.41 21.11 21.11 21.27 21.27 21.28
21.44 24.94 25.18 25.18 25.30 25.30 25.41 29.02 29.02 29.07 29.26 29.46 29.46 34.58 34.58 34.61
34.72 34.76 34.76 35.09 35.09 35.37 35.58 35.62 35.62 39.06 39.06 39.10 39.37 39.37 39.60 40.52
40.64 40.68 40.68 40.99 40.99
```

A mode of angular frequency ω has the mean square amplitude σ² = (ħ/2ω) coth(ħω/2kT), in coordinates weighted by the square root of the mass. Summed over the modes, that gives each element's root mean square displacement along one axis, in pm:

| T (K) | B | O | S | V |
| --- | --- | --- | --- | --- |
| 0 | 5.2 | 5.6 | 5.3 | 3.8 |
| 75 | 5.3 | 5.8 | 5.7 | 3.9 |
| 150 | 5.7 | 6.6 | 6.8 | 4.6 |
| 300 | 6.8 | 8.2 | 9.0 | 5.9 |
| 600 | 8.9 | 11.2 | 12.5 | 8.2 |

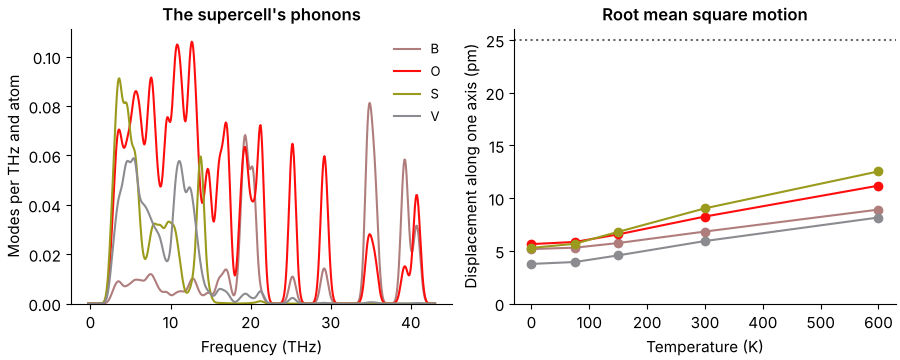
The phonons from which the supercell of 72 atoms is displaced, divided among the elements by their shares of each mode's kinetic energy (left), and each element's harmonic motion (right). Temperatures at which any element passes the dotted line aren't used.

Harmonic motion is taken as a guide only up to 25 pm, and the supercells are displaced as at 0, 300 and 600 K.

### The main supercell, of 72 atoms

At rest its 480 electrons fill 240 and 240 bands in the two spins. VASP's settings, its cycles and its levels round the gap were:

```
ENCUT = 500
EDIFF = 2.16e-05
NBANDS = 305
ISMEAR = 0
SIGMA = 0.02
ISPIN = 2
NUPDOWN = 0
LDAU = True
LDAUL = -1 -1 -1 2
LDAUU = 0.0 0.0 0.0 1.9
METAGGA = R2SCAN
LUSE_VDW = True
BPARAM = 11.95
CPARAM = 0.0093
ISYM = -1
```

```
       N       E                     dE             d eps       ncg     rms          rms(c)
DAV:   1     0.988057185266E+04    0.98806E+04   -0.20791E+05  4230   0.169E+03
DAV:   2     0.143931705868E+04   -0.84413E+04   -0.80092E+04  5240   0.961E+02
DAV:   3    -0.580644367654E+03   -0.20200E+04   -0.18643E+04  6870   0.579E+02
DAV:   4    -0.978241421875E+03   -0.39760E+03   -0.38235E+03  6810   0.334E+02
DAV:   5    -0.103367664069E+04   -0.55435E+02   -0.53786E+02  6940   0.112E+02
DAV:   6    -0.104264024944E+04   -0.89636E+01   -0.86053E+01  6850   0.345E+01    0.844E+01
DAV:   7    -0.714913040184E+03    0.32773E+03   -0.17115E+02  6730   0.904E+01    0.398E+01
DAV:   8    -0.711657426636E+03    0.32556E+01   -0.98878E+01  6980   0.457E+01    0.381E+01
DAV:   9    -0.712918288898E+03   -0.12609E+01   -0.17392E+01  6730   0.302E+01    0.315E+01
DAV:  10    -0.714225538589E+03   -0.13072E+01   -0.76791E+00  6940   0.199E+01    0.221E+01
DAV:  11    -0.715445785593E+03   -0.12202E+01   -0.46544E+00  6990   0.132E+01    0.160E+01
DAV:  12    -0.716511886193E+03   -0.10661E+01   -0.27328E+00  6910   0.958E+00    0.103E+01
DAV:  13    -0.716923184243E+03   -0.41130E+00   -0.10759E+00  7020   0.790E+00    0.518E+00
DAV:  14    -0.717113571927E+03   -0.19039E+00   -0.37008E-01  7000   0.471E+00    0.267E+00
DAV:  15    -0.717250460150E+03   -0.13689E+00   -0.18685E-01  6900   0.342E+00    0.166E+00
DAV:  16    -0.717284823540E+03   -0.34363E-01   -0.56886E-02  7080   0.153E+00    0.148E+00
DAV:  17    -0.717327308688E+03   -0.42485E-01   -0.25037E-02  6920   0.122E+00    0.131E+00
DAV:  18    -0.717380761649E+03   -0.53453E-01   -0.41805E-02  6980   0.161E+00    0.120E+00
DAV:  19    -0.717423610513E+03   -0.42849E-01   -0.33310E-02  6870   0.140E+00    0.109E+00
DAV:  20    -0.717482237184E+03   -0.58627E-01   -0.64942E-02  6900   0.221E+00    0.934E-01
DAV:  21    -0.717525502827E+03   -0.43266E-01   -0.59195E-02  6910   0.188E+00    0.791E-01
DAV:  22    -0.717551192257E+03   -0.25689E-01   -0.25964E-02  7070   0.119E+00    0.667E-01
DAV:  23    -0.717575665274E+03   -0.24473E-01   -0.62230E-02  6760   0.236E+00    0.690E-01
DAV:  24    -0.717587126862E+03   -0.11462E-01   -0.20500E-02  6870   0.846E-01    0.465E-01
DAV:  25    -0.717599484734E+03   -0.12358E-01   -0.52709E-02  6900   0.217E+00    0.469E-01
DAV:  26    -0.717610404146E+03   -0.10919E-01   -0.24363E-02  7100   0.863E-01    0.311E-01
DAV:  27    -0.717614211090E+03   -0.38069E-02   -0.35433E-03  6940   0.453E-01    0.184E-01
DAV:  28    -0.717615016742E+03   -0.80565E-03   -0.15282E-02  6810   0.117E+00    0.242E-01
DAV:  29    -0.717617854565E+03   -0.28378E-02   -0.46432E-03  6840   0.524E-01    0.110E-01
DAV:  30    -0.717618506128E+03   -0.65156E-03   -0.22044E-03  6430   0.428E-01    0.918E-02
DAV:  31    -0.717618911077E+03   -0.40495E-03   -0.16822E-03  5860   0.295E-01    0.571E-02
DAV:  32    -0.717619096135E+03   -0.18506E-03   -0.46093E-04  5350   0.112E-01    0.464E-02
DAV:  33    -0.717619150170E+03   -0.54035E-04   -0.15258E-04  3750   0.119E-01    0.326E-02
DAV:  34    -0.717619196024E+03   -0.45854E-04   -0.13163E-04  4440   0.584E-02    0.258E-02
DAV:  35    -0.717619216224E+03   -0.20200E-04   -0.45454E-05  3290   0.513E-02
   1 F= -.71761922E+03 E0= -.71761922E+03  d E =-.199194E-94  mag=    -0.0000
```

```
 spin component 1
 k-point     2 :      -0.3333    0.0000    0.3333
  band No.  band energies     occupation
    235       3.8836      1.00000
    236       3.9599      1.00000
    237       4.0016      1.00000
    238       4.0315      1.00000
    239       4.0381      1.00000
    240       4.3123      1.00000
    241       5.3328      0.00000
    242       5.4632      0.00000
    243       5.4678      0.00000
    244       5.5381      0.00000
    245       5.5490      0.00000
    246       5.5581      0.00000
 spin component 2
 k-point     3 :       0.0000    0.0000    0.0000
  band No.  band energies     occupation
    235       3.8744      1.00000
    236       3.8750      1.00000
    237       4.0444      1.00000
    238       4.0446      1.00000
    239       4.0660      1.00000
    240       4.2768      1.00000
    241       5.3215      0.00000
    242       5.4875      0.00000
    243       5.4876      0.00000
    244       5.5227      0.00000
    245       5.5547      0.00000
    246       5.5549      0.00000
```

In the supercell's zone the valence edge lies at (−0.333, 0, 0.333) in spin 1 (the other spin's is within 10 meV), and the conduction edge at Γ in spin 2 (the other spin's is within 10 meV). The gap at rest is 5.3215 − 4.3123 = 1.0092 eV, the energy is −717.6192 eV, and the root mean square force 0.144 eV/Å.

Vibrations mix levels that are closer than a phonon's energy, which here reaches 170 meV. So each edge is followed as the mean of a group of levels, cut off at the widest spacing that starts within 100 meV of the edge and ends beyond 35 meV. That is one level for the valence edge, at 4.3123 eV, and one level for the conduction edge, at 5.3215 eV. Their separation at rest is 1.0092 eV, and its change is taken as the gap's shift.

#### Main supercell at 0 K

Pattern 1, forward: 50 cycles, energy −714.4998 eV, root mean square force 1.060 eV/Å.

```
 spin component 1
 k-point     2 :      -0.3333    0.0000    0.3333
  band No.  band energies     occupation
    235       3.8916      1.00000
    236       3.9704      1.00000
    237       4.0439      1.00000
    238       4.1032      1.00000
    239       4.1497      1.00000
    240       4.3002      1.00000
    241       5.3581      0.00000
    242       5.4801      0.00000
    243       5.5375      0.00000
    244       5.5569      0.00000
    245       5.6067      0.00000
    246       5.6198      0.00000
 spin component 2
 k-point     3 :       0.0000    0.0000    0.0000
  band No.  band energies     occupation
    235       3.9592      1.00000
    236       3.9913      1.00000
    237       4.0591      1.00000
    238       4.0787      1.00000
    239       4.2010      1.00000
    240       4.3421      1.00000
    241       5.3085      0.00000
    242       5.4698      0.00000
    243       5.5125      0.00000
    244       5.6151      0.00000
    245       5.6684      0.00000
    246       5.7611      0.00000
```

Pattern 1, reversed: 43 cycles, energy −714.1670 eV, root mean square force 1.102 eV/Å.

```
 spin component 1
 k-point     2 :      -0.3333    0.0000    0.3333
  band No.  band energies     occupation
    235       3.8747      1.00000
    236       3.9937      1.00000
    237       4.0481      1.00000
    238       4.0901      1.00000
    239       4.1247      1.00000
    240       4.4113      0.08455
    241       5.3140      0.00000
    242       5.3999      0.00000
    243       5.4597      0.00000
    244       5.5320      0.00000
    245       5.5882      0.00000
    246       5.6876      0.00000
 spin component 2
 k-point     3 :       0.0000    0.0000    0.0000
  band No.  band energies     occupation
    235       3.8085      1.00000
    236       3.9168      1.00000
    237       4.0270      1.00000
    238       4.0645      1.00000
    239       4.1200      1.00000
    240       4.3623      0.98166
    241       5.2403      0.00000
    242       5.2757      0.00000
    243       5.4198      0.00000
    244       5.6321      0.00000
    245       5.6686      0.00000
    246       5.7272      0.00000
```

Pattern 2, forward: 40 cycles, energy −714.4637 eV, root mean square force 1.065 eV/Å.

```
 spin component 1
 k-point     2 :      -0.3333    0.0000    0.3333
  band No.  band energies     occupation
    235       3.8507      1.00000
    236       3.9562      1.00000
    237       4.0285      1.00000
    238       4.1263      1.00000
    239       4.1686      1.00000
    240       4.3470      1.00000
    241       5.2140      0.00000
    242       5.2998      0.00000
    243       5.4523      0.00000
    244       5.5245      0.00000
    245       5.5683      0.00000
    246       5.7213      0.00000
 spin component 2
 k-point     3 :       0.0000    0.0000    0.0000
  band No.  band energies     occupation
    235       3.9341      1.00000
    236       3.9977      1.00000
    237       4.0511      1.00000
    238       4.1631      1.00000
    239       4.2388      1.00000
    240       4.3535      1.00000
    241       5.2867      0.00000
    242       5.4477      0.00000
    243       5.5543      0.00000
    244       5.6668      0.00000
    245       5.6908      0.00000
    246       5.8212      0.00000
```

Pattern 2, reversed: 37 cycles, energy −714.3216 eV, root mean square force 1.199 eV/Å.

```
 spin component 1
 k-point     2 :      -0.3333    0.0000    0.3333
  band No.  band energies     occupation
    235       3.8683      1.00000
    236       3.9782      1.00000
    237       4.0140      1.00000
    238       4.0366      1.00000
    239       4.1057      1.00000
    240       4.2998      0.42807
    241       5.2746      0.00000
    242       5.3941      0.00000
    243       5.5294      0.00000
    244       5.6396      0.00000
    245       5.7279      0.00000
    246       5.8233      0.00000
 spin component 2
 k-point     3 :       0.0000    0.0000    0.0000
  band No.  band energies     occupation
    235       3.7905      1.00000
    236       3.8964      1.00000
    237       3.9954      1.00000
    238       4.0412      1.00000
    239       4.1466      1.00000
    240       4.2474      0.99979
    241       5.2201      0.00000
    242       5.3251      0.00000
    243       5.4211      0.00000
    244       5.5690      0.00000
    245       5.6747      0.00000
    246       5.8532      0.00000
```

Pattern 3, forward: 68 cycles, energy −714.2307 eV, root mean square force 1.166 eV/Å.

```
 spin component 1
 k-point     2 :      -0.3333    0.0000    0.3333
  band No.  band energies     occupation
    235       3.8776      1.00000
    236       3.9537      1.00000
    237       3.9944      1.00000
    238       4.0697      1.00000
    239       4.1190      1.00000
    240       4.3275      1.00000
    241       5.3494      0.00000
    242       5.4183      0.00000
    243       5.4606      0.00000
    244       5.5051      0.00000
    245       5.5820      0.00000
    246       5.6609      0.00000
 spin component 2
 k-point     3 :       0.0000    0.0000    0.0000
  band No.  band energies     occupation
    235       3.7771      1.00000
    236       3.8077      1.00000
    237       3.9740      1.00000
    238       4.0048      1.00000
    239       4.0542      1.00000
    240       4.2690      0.44190
    241       5.2722      0.00000
    242       5.3918      0.00000
    243       5.4345      0.00000
    244       5.4877      0.00000
    245       5.5289      0.00000
    246       5.6862      0.00000
```

Pattern 3, reversed: 82 cycles, energy −714.0617 eV, root mean square force 1.188 eV/Å.

```
 spin component 1
 k-point     2 :      -0.3333    0.0000    0.3333
  band No.  band energies     occupation
    235       3.9243      1.00000
    236       3.9738      1.00000
    237       4.0462      1.00000
    238       4.0992      1.00000
    239       4.1503      1.00000
    240       4.3972      0.99981
    241       5.3110      0.00000
    242       5.4362      0.00000
    243       5.4908      0.00000
    244       5.6338      0.00000
    245       5.6608      0.00000
    246       5.6908      0.00000
 spin component 2
 k-point     3 :       0.0000    0.0000    0.0000
  band No.  band energies     occupation
    235       3.9155      1.00000
    236       3.9379      1.00000
    237       4.0536      1.00000
    238       4.1635      1.00000
    239       4.2106      1.00000
    240       4.3518      1.00000
    241       5.4306      0.00000
    242       5.5188      0.00000
    243       5.5976      0.00000
    244       5.6294      0.00000
    245       5.6753      0.00000
    246       5.8503      0.00000
```

| Pattern | Separation, forward (eV) | Reversed (eV) | Their mean (eV) | Less that at rest (meV) | Valence edge's shift (meV) | Conduction edge's shift (meV) |
| --- | --- | --- | --- | --- | --- | --- |
| 1 | 1.0083 | 0.8290 | 0.9187 | −90.6 | +43.5 | −47.1 |
| 2 | 0.9397 | 0.9203 | 0.9300 | −79.2 | +11.1 | −68.1 |
| 3 | 0.9447 | 1.0334 | 0.9891 | −20.2 | +50.0 | +29.9 |

The mean shift of the gap is −63.3 meV, with a standard error of 21.8 meV over the 3 patterns.

#### Main supercell at 300 K

Pattern 1, forward: 55 cycles, energy −713.3668 eV, root mean square force 1.091 eV/Å.

```
 spin component 1
 k-point     2 :      -0.3333    0.0000    0.3333
  band No.  band energies     occupation
    235       3.8906      1.00000
    236       3.9689      1.00000
    237       4.0588      1.00000
    238       4.1362      1.00000
    239       4.1954      1.00000
    240       4.3180      1.00000
    241       5.3370      0.00000
    242       5.4564      0.00000
    243       5.5054      0.00000
    244       5.5807      0.00000
    245       5.6016      0.00000
    246       5.6295      0.00000
 spin component 2
 k-point     3 :       0.0000    0.0000    0.0000
  band No.  band energies     occupation
    235       3.9947      1.00000
    236       4.0063      1.00000
    237       4.0548      1.00000
    238       4.0621      1.00000
    239       4.2342      1.00000
    240       4.4196      1.00000
    241       5.2826      0.00000
    242       5.4413      0.00000
    243       5.4691      0.00000
    244       5.6088      0.00000
    245       5.6453      0.00000
    246       5.7048      0.00000
```

Pattern 1, reversed: 69 cycles, energy −712.7856 eV, root mean square force 1.184 eV/Å.

```
 spin component 1
 k-point     2 :      -0.3333    0.0000    0.3333
  band No.  band energies     occupation
    235       3.9001      1.00000
    236       4.0228      1.00000
    237       4.1145      1.00000
    238       4.1483      1.00000
    239       4.2483      1.00000
    240       4.4968      0.19712
    241       5.3192      0.00000
    242       5.4249      0.00000
    243       5.4543      0.00000
    244       5.5315      0.00000
    245       5.6543      0.00000
    246       5.7778      0.00000
 spin component 2
 k-point     3 :       0.0000    0.0000    0.0000
  band No.  band energies     occupation
    235       3.8519      1.00000
    236       3.9291      1.00000
    237       4.0486      1.00000
    238       4.0812      1.00000
    239       4.1510      1.00000
    240       4.4340      0.99984
    241       5.2037      0.00000
    242       5.2224      0.00000
    243       5.3813      0.00000
    244       5.6560      0.00000
    245       5.6983      0.00000
    246       5.7768      0.00000
```

Pattern 2, forward: 38 cycles, energy −713.3916 eV, root mean square force 1.123 eV/Å.

```
 spin component 1
 k-point     2 :      -0.3333    0.0000    0.3333
  band No.  band energies     occupation
    235       3.8177      1.00000
    236       3.9580      1.00000
    237       4.0508      1.00000
    238       4.1711      1.00000
    239       4.1929      1.00000
    240       4.3646      0.99999
    241       5.1354      0.00000
    242       5.2557      0.00000
    243       5.4244      0.00000
    244       5.5201      0.00000
    245       5.5922      0.00000
    246       5.7386      0.00000
 spin component 2
 k-point     3 :       0.0000    0.0000    0.0000
  band No.  band energies     occupation
    235       3.9645      1.00000
    236       4.0090      1.00000
    237       4.0816      1.00000
    238       4.2086      1.00000
    239       4.2890      1.00000
    240       4.3943      1.00000
    241       5.2631      0.00000
    242       5.4446      0.00000
    243       5.5614      0.00000
    244       5.7268      0.00000
    245       5.7600      0.00000
    246       5.8947      0.00000
```

Pattern 2, reversed: 37 cycles, energy −713.2534 eV, root mean square force 1.247 eV/Å.

```
 spin component 1
 k-point     2 :      -0.3333    0.0000    0.3333
  band No.  band energies     occupation
    235       3.8972      1.00000
    236       3.9754      1.00000
    237       4.0031      1.00000
    238       4.0694      1.00000
    239       4.1403      1.00000
    240       4.3167      1.00000
    241       5.2703      0.00000
    242       5.3631      0.00000
    243       5.5317      0.00000
    244       5.6142      0.00000
    245       5.7500      0.00000
    246       5.8278      0.00000
 spin component 2
 k-point     3 :       0.0000    0.0000    0.0000
  band No.  band energies     occupation
    235       3.7767      1.00000
    236       3.8831      1.00000
    237       4.0016      1.00000
    238       4.0552      1.00000
    239       4.1646      1.00000
    240       4.2550      1.00000
    241       5.1881      0.00000
    242       5.2715      0.00000
    243       5.3956      0.00000
    244       5.6355      0.00000
    245       5.7027      0.00000
    246       5.8872      0.00000
```

Pattern 3, forward: 62 cycles, energy −712.8936 eV, root mean square force 1.227 eV/Å.

```
 spin component 1
 k-point     2 :      -0.3333    0.0000    0.3333
  band No.  band energies     occupation
    235       3.8617      1.00000
    236       3.9403      1.00000
    237       3.9703      1.00000
    238       4.1031      1.00000
    239       4.1228      1.00000
    240       4.3652      1.00000
    241       5.3381      0.00000
    242       5.4092      0.00000
    243       5.4561      0.00000
    244       5.4927      0.00000
    245       5.5624      0.00000
    246       5.6582      0.00000
 spin component 2
 k-point     3 :       0.0000    0.0000    0.0000
  band No.  band energies     occupation
    235       3.7672      1.00000
    236       3.8048      1.00000
    237       3.9855      1.00000
    238       4.0031      1.00000
    239       4.0748      1.00000
    240       4.3275      0.26518
    241       5.2723      0.00000
    242       5.4117      0.00000
    243       5.4494      0.00000
    244       5.4878      0.00000
    245       5.5464      0.00000
    246       5.6802      0.00000
```

Pattern 3, reversed: 53 cycles, energy −712.3517 eV, root mean square force 1.324 eV/Å.

```
 spin component 1
 k-point     2 :      -0.3333    0.0000    0.3333
  band No.  band energies     occupation
    235       3.9312      1.00000
    236       3.9794      1.00000
    237       4.0705      1.00000
    238       4.1340      1.00000
    239       4.2218      1.00000
    240       4.4766      0.10733
    241       5.3265      0.00000
    242       5.4231      0.00000
    243       5.5110      0.00000
    244       5.6602      0.00000
    245       5.7068      0.00000
    246       5.8223      0.00000
 spin component 2
 k-point     3 :       0.0000    0.0000    0.0000
  band No.  band energies     occupation
    235       3.8804      1.00000
    236       3.9452      1.00000
    237       4.0962      1.00000
    238       4.1956      1.00000
    239       4.2728      1.00000
    240       4.4049      0.99994
    241       5.4068      0.00000
    242       5.5276      0.00000
    243       5.5688      0.00000
    244       5.6099      0.00000
    245       5.6708      0.00000
    246       5.8417      0.00000
```

| Pattern | Separation, forward (eV) | Reversed (eV) | Their mean (eV) | Less that at rest (meV) | Valence edge's shift (meV) | Conduction edge's shift (meV) |
| --- | --- | --- | --- | --- | --- | --- |
| 1 | 0.9646 | 0.7069 | 0.8358 | −173.5 | +95.1 | −78.4 |
| 2 | 0.8985 | 0.8714 | 0.8849 | −124.3 | +28.4 | −95.9 |
| 3 | 0.9071 | 0.9302 | 0.9186 | −90.6 | +108.6 | +18.0 |

The mean shift of the gap is −129.4 meV, with a standard error of 24.1 meV over the 3 patterns.

#### Main supercell at 600 K

Pattern 1, forward: 76 cycles, energy −710.8699 eV, root mean square force 1.242 eV/Å.

```
 spin component 1
 k-point     2 :      -0.3333    0.0000    0.3333
  band No.  band energies     occupation
    235       3.9048      1.00000
    236       3.9708      1.00000
    237       4.0830      1.00000
    238       4.1813      1.00000
    239       4.2496      1.00000
    240       4.3424      1.00000
    241       5.3180      0.00000
    242       5.4258      0.00000
    243       5.4851      0.00000
    244       5.5783      0.00000
    245       5.6067      0.00000
    246       5.6480      0.00000
 spin component 2
 k-point     3 :       0.0000    0.0000    0.0000
  band No.  band energies     occupation
    235       4.0191      1.00000
    236       4.0634      1.00000
    237       4.0731      1.00000
    238       4.1283      1.00000
    239       4.3464      1.00000
    240       4.4350      1.00000
    241       5.2736      0.00000
    242       5.4130      0.00000
    243       5.4668      0.00000
    244       5.6613      0.00000
    245       5.8324      0.00000
    246       5.8641      0.00000
```

Pattern 1, reversed: 61 cycles, energy −709.8918 eV, root mean square force 1.407 eV/Å.

```
 spin component 1
 k-point     2 :      -0.3333    0.0000    0.3333
  band No.  band energies     occupation
    235       3.9882      1.00000
    236       4.0603      1.00000
    237       4.1721      1.00000
    238       4.2450      1.00000
    239       4.3942      1.00000
    240       4.6101      1.00000
    241       5.3089      0.00000
    242       5.4518      0.00000
    243       5.4680      0.00000
    244       5.5298      0.00000
    245       5.7419      0.00000
    246       5.8520      0.00000
 spin component 2
 k-point     3 :       0.0000    0.0000    0.0000
  band No.  band energies     occupation
    235       3.9130      1.00000
    236       3.9543      1.00000
    237       4.0858      1.00000
    238       4.1257      1.00000
    239       4.2319      1.00000
    240       4.5386      0.56341
    241       5.1425      0.00000
    242       5.1633      0.00000
    243       5.3422      0.00000
    244       5.6921      0.00000
    245       5.7678      0.00000
    246       5.8671      0.00000
```

Pattern 2, forward: 38 cycles, energy −711.0982 eV, root mean square force 1.282 eV/Å.

```
 spin component 1
 k-point     2 :      -0.3333    0.0000    0.3333
  band No.  band energies     occupation
    235       3.7936      1.00000
    236       3.9612      1.00000
    237       4.0981      1.00000
    238       4.1951      1.00000
    239       4.2627      1.00000
    240       4.4014      1.00000
    241       5.0364      0.00000
    242       5.2098      0.00000
    243       5.4213      0.00000
    244       5.5309      0.00000
    245       5.6095      0.00000
    246       5.7531      0.00000
 spin component 2
 k-point     3 :       0.0000    0.0000    0.0000
  band No.  band energies     occupation
    235       4.0142      1.00000
    236       4.0518      1.00000
    237       4.1321      1.00000
    238       4.2719      1.00000
    239       4.3682      1.00000
    240       4.4690      1.00000
    241       5.2365      0.00000
    242       5.4764      0.00000
    243       5.5513      0.00000
    244       5.8127      0.00000
    245       5.8483      0.00000
    246       5.9746      0.00000
```

Pattern 2, reversed: 37 cycles, energy −710.8077 eV, root mean square force 1.425 eV/Å.

```
 spin component 1
 k-point     2 :      -0.3333    0.0000    0.3333
  band No.  band energies     occupation
    235       3.9433      1.00000
    236       3.9679      1.00000
    237       3.9998      1.00000
    238       4.1045      1.00000
    239       4.1803      1.00000
    240       4.3316      1.00000
    241       5.2853      0.00000
    242       5.3633      0.00000
    243       5.5151      0.00000
    244       5.5614      0.00000
    245       5.7814      0.00000
    246       5.8479      0.00000
 spin component 2
 k-point     3 :       0.0000    0.0000    0.0000
  band No.  band energies     occupation
    235       3.7474      1.00000
    236       3.8921      1.00000
    237       4.0153      1.00000
    238       4.0794      1.00000
    239       4.1754      1.00000
    240       4.2751      1.00000
    241       5.1479      0.00000
    242       5.2019      0.00000
    243       5.3783      0.00000
    244       5.7470      0.00000
    245       5.7750      0.00000
    246       5.9146      0.00000
```

Pattern 3, forward: 74 cycles, energy −709.8326 eV, root mean square force 1.423 eV/Å.

```
 spin component 1
 k-point     2 :      -0.3333    0.0000    0.3333
  band No.  band energies     occupation
    235       3.8875      1.00000
    236       3.9114      1.00000
    237       4.0056      1.00000
    238       4.1260      1.00000
    239       4.3000      1.00000
    240       4.3610      1.00000
    241       5.1776      0.00000
    242       5.3732      0.00000
    243       5.3974      0.00000
    244       5.5155      0.00000
    245       5.5851      0.00000
    246       5.7610      0.00000
 spin component 2
 k-point     3 :       0.0000    0.0000    0.0000
  band No.  band energies     occupation
    235       3.7454      1.00000
    236       3.7601      1.00000
    237       3.9565      1.00000
    238       4.0083      1.00000
    239       4.1213      1.00000
    240       4.3524      0.09543
    241       5.1783      0.00000
    242       5.3764      0.00000
    243       5.4331      0.00000
    244       5.5781      0.00000
    245       5.6363      0.00000
    246       5.7193      0.00000
```

Pattern 3, reversed: 94 cycles, energy −708.3598 eV, root mean square force 1.664 eV/Å.

```
 spin component 1
 k-point     2 :      -0.3333    0.0000    0.3333
  band No.  band energies     occupation
    235       3.9487      1.00000
    236       4.0524      1.00000
    237       4.1341      1.00000
    238       4.2466      1.00000
    239       4.3391      1.00000
    240       4.4166      1.00000
    241       5.1948      0.00000
    242       5.4792      0.00000
    243       5.6707      0.00000
    244       5.7416      0.00000
    245       5.7814      0.00000
    246       5.8768      0.00000
 spin component 2
 k-point     3 :       0.0000    0.0000    0.0000
  band No.  band energies     occupation
    235       3.9687      1.00000
    236       4.0961      1.00000
    237       4.2199      1.00000
    238       4.3400      1.00000
    239       4.3904      1.00000
    240       4.4522      1.00000
    241       5.3735      0.00000
    242       5.5023      0.00000
    243       5.6637      0.00000
    244       5.6965      0.00000
    245       5.7588      0.00000
    246       5.9253      0.00000
```

| Pattern | Separation, forward (eV) | Reversed (eV) | Their mean (eV) | Less that at rest (meV) | Valence edge's shift (meV) | Conduction edge's shift (meV) |
| --- | --- | --- | --- | --- | --- | --- |
| 1 | 0.9312 | 0.5324 | 0.7318 | −277.4 | +164.0 | −113.5 |
| 2 | 0.8351 | 0.8163 | 0.8257 | −183.5 | +54.2 | −129.3 |
| 3 | 0.8173 | 0.9569 | 0.8871 | −122.1 | +76.5 | −45.6 |

The mean shift of the gap is −194.3 meV, with a standard error of 45.2 meV over the 3 patterns.

### The small supercell, of 24 atoms

At rest its 160 electrons fill 80 and 80 bands in the two spins. VASP's settings, its cycles and its levels round the gap were:

```
ENCUT = 500
EDIFF = 7.2e-06
NBANDS = 102
ISMEAR = 0
SIGMA = 0.02
ISPIN = 2
NUPDOWN = 0
LDAU = True
LDAUL = -1 -1 -1 2
LDAUU = 0.0 0.0 0.0 1.9
METAGGA = R2SCAN
LUSE_VDW = True
BPARAM = 11.95
CPARAM = 0.0093
ISYM = -1
```

```
       N       E                     dE             d eps       ncg     rms          rms(c)
DAV:   1     0.312096952242E+04    0.31210E+04   -0.70655E+04  1440   0.166E+03
DAV:   2     0.346589415773E+03   -0.27744E+04   -0.26314E+04  1872   0.939E+02
DAV:   3    -0.241515155913E+03   -0.58810E+03   -0.54570E+03  2272   0.486E+02
DAV:   4    -0.336174277674E+03   -0.94659E+02   -0.91706E+02  2392   0.254E+02
DAV:   5    -0.346877629090E+03   -0.10703E+02   -0.10316E+02  2344   0.731E+01
DAV:   6    -0.348417085951E+03   -0.15395E+01   -0.14492E+01  2424   0.243E+01    0.490E+01
DAV:   7    -0.238748302539E+03    0.10967E+03   -0.50198E+01  2304   0.874E+01    0.226E+01
DAV:   8    -0.237613620732E+03    0.11347E+01   -0.26088E+01  2304   0.393E+01    0.191E+01
DAV:   9    -0.238637858078E+03   -0.10242E+01   -0.36549E+00  2376   0.242E+01    0.156E+01
DAV:  10    -0.238893480961E+03   -0.25562E+00   -0.18514E+00  2400   0.146E+01    0.107E+01
DAV:  11    -0.239240828170E+03   -0.34735E+00   -0.19305E+00  2392   0.129E+01    0.594E+00
DAV:  12    -0.239410782176E+03   -0.16995E+00   -0.30475E-01  2328   0.770E+00    0.345E+00
DAV:  13    -0.239469572827E+03   -0.58791E-01   -0.16291E-01  2432   0.438E+00    0.137E+00
DAV:  14    -0.239490203073E+03   -0.20630E-01   -0.33910E-02  2392   0.259E+00    0.874E-01
DAV:  15    -0.239502924170E+03   -0.12721E-01   -0.18755E-02  2416   0.162E+00    0.764E-01
DAV:  16    -0.239510692343E+03   -0.77682E-02   -0.75578E-03  2400   0.123E+00    0.574E-01
DAV:  17    -0.239521173186E+03   -0.10481E-01   -0.96649E-03  2384   0.155E+00    0.445E-01
DAV:  18    -0.239528922840E+03   -0.77497E-02   -0.74731E-03  2384   0.122E+00    0.363E-01
DAV:  19    -0.239535466656E+03   -0.65438E-02   -0.71025E-03  2360   0.136E+00    0.284E-01
DAV:  20    -0.239540173151E+03   -0.47065E-02   -0.81642E-03  2408   0.137E+00    0.237E-01
DAV:  21    -0.239542827280E+03   -0.26541E-02   -0.24120E-03  2440   0.649E-01    0.164E-01
DAV:  22    -0.239544073062E+03   -0.12458E-02   -0.52383E-03  2296   0.126E+00    0.155E-01
DAV:  23    -0.239545224328E+03   -0.11513E-02   -0.20503E-03  2432   0.356E-01    0.103E-01
DAV:  24    -0.239545522268E+03   -0.29794E-03   -0.37282E-04  1952   0.306E-01    0.608E-02
DAV:  25    -0.239545635905E+03   -0.11364E-03   -0.58082E-04  2240   0.314E-01    0.461E-02
DAV:  26    -0.239545738602E+03   -0.10270E-03   -0.85638E-05  1536   0.119E-01    0.295E-02
DAV:  27    -0.239545766329E+03   -0.27727E-04   -0.34132E-05  1344   0.118E-01    0.207E-02
DAV:  28    -0.239545785984E+03   -0.19654E-04   -0.77345E-05  1680   0.744E-02    0.177E-02
DAV:  29    -0.239545792838E+03   -0.68541E-05   -0.19546E-05  1136   0.500E-02
   1 F= -.23954579E+03 E0= -.23954579E+03  d E =-.189240E-27  mag=    -0.0000
```

```
 spin component 1
 k-point     2 :       0.0000    0.0000    0.3333
  band No.  band energies     occupation
     75       3.0351      1.00000
     76       3.3348      1.00000
     77       3.5325      1.00000
     78       3.8357      1.00000
     79       3.9898      1.00000
     80       4.2982      0.00000
     81       5.3323      0.00000
     82       5.5610      0.00000
     83       5.8416      0.00000
     84       6.5018      0.00000
     85       6.7048      0.00000
     86       7.0754      0.00000
 spin component 2
 k-point     3 :       0.0000    0.0000    0.0000
  band No.  band energies     occupation
     75       2.8506      1.00000
     76       3.3585      1.00000
     77       3.5316      1.00000
     78       3.8325      1.00000
     79       4.0508      1.00000
     80       4.2652      0.00000
     81       5.3171      0.00000
     82       5.5464      0.00000
     83       5.8613      0.00000
     84       6.5039      0.00000
     85       6.7156      0.00000
     86       7.0863      0.00000
```

In the supercell's zone the valence edge lies at (0, 0, 0.333) in spin 1 (the other spin's is within 10 meV), and the conduction edge at Γ in spin 2 (the other spin's is within 10 meV). The gap at rest is 5.3171 − 4.2982 = 1.0189 eV, the energy is −239.5458 eV, and the root mean square force 0.162 eV/Å.

Vibrations mix levels that are closer than a phonon's energy, which here reaches 168 meV. So each edge is followed as the mean of a group of levels, cut off at the widest spacing that starts within 100 meV of the edge and ends beyond 35 meV. That is one level for the valence edge, at 4.2982 eV, and one level for the conduction edge, at 5.3171 eV. Their separation at rest is 1.0189 eV, and its change is taken as the gap's shift.

#### Small supercell at 300 K

Pattern 1, forward: 36 cycles, energy −238.1614 eV, root mean square force 1.105 eV/Å.

```
 spin component 1
 k-point     2 :       0.0000    0.0000    0.3333
  band No.  band energies     occupation
     75       2.9582      1.00000
     76       3.4287      1.00000
     77       3.5419      1.00000
     78       3.8870      1.00000
     79       3.9949      1.00000
     80       4.1767      0.08415
     81       5.2346      0.00000
     82       5.5361      0.00000
     83       5.7989      0.00000
     84       6.5203      0.00000
     85       6.7749      0.00000
     86       7.1015      0.00000
 spin component 2
 k-point     3 :       0.0000    0.0000    0.0000
  band No.  band energies     occupation
     75       2.9074      1.00000
     76       3.2850      1.00000
     77       3.5724      1.00000
     78       3.9098      1.00000
     79       4.0393      1.00000
     80       4.3689      0.39935
     81       5.3345      0.00000
     82       5.4948      0.00000
     83       5.5506      0.00000
     84       6.5319      0.00000
     85       6.7961      0.00000
     86       6.8518      0.00000
```

Pattern 1, reversed: 39 cycles, energy −237.8619 eV, root mean square force 1.079 eV/Å.

```
 spin component 1
 k-point     2 :       0.0000    0.0000    0.3333
  band No.  band energies     occupation
     75       3.1507      1.00000
     76       3.3119      1.00000
     77       3.5923      1.00000
     78       3.8369      1.00000
     79       3.9811      1.00000
     80       4.5631      0.00000
     81       5.4079      0.00000
     82       5.6074      0.00000
     83       5.9424      0.00000
     84       6.4919      0.00000
     85       6.6741      0.00000
     86       6.9948      0.00000
 spin component 2
 k-point     3 :       0.0000    0.0000    0.0000
  band No.  band energies     occupation
     75       3.0393      1.00000
     76       3.3712      1.00000
     77       3.5710      1.00000
     78       3.8265      1.00000
     79       4.0708      1.00000
     80       4.3966      0.00000
     81       5.2160      0.00000
     82       5.5480      0.00000
     83       6.1439      0.00000
     84       6.5729      0.00000
     85       6.6048      0.00000
     86       7.1637      0.00000
```

Pattern 2, forward: 35 cycles, energy −237.9423 eV, root mean square force 1.161 eV/Å.

```
 spin component 1
 k-point     2 :       0.0000    0.0000    0.3333
  band No.  band energies     occupation
     75       2.9615      1.00000
     76       3.3997      1.00000
     77       3.5844      1.00000
     78       3.9129      1.00000
     79       4.0262      1.00000
     80       4.3328      0.00000
     81       5.4654      0.00000
     82       5.6529      0.00000
     83       6.0001      0.00000
     84       6.3956      0.00000
     85       6.7636      0.00000
     86       6.9099      0.00000
 spin component 2
 k-point     3 :       0.0000    0.0000    0.0000
  band No.  band energies     occupation
     75       2.9139      1.00000
     76       3.1883      1.00000
     77       3.4662      1.00000
     78       3.6689      1.00000
     79       3.8395      1.00000
     80       4.3478      0.00000
     81       5.2766      0.00000
     82       5.5488      0.00000
     83       6.0322      0.00000
     84       6.6279      0.00000
     85       6.6890      0.00000
     86       7.0099      0.00000
```

Pattern 2, reversed: 29 cycles, energy −238.0993 eV, root mean square force 1.140 eV/Å.

```
 spin component 1
 k-point     2 :       0.0000    0.0000    0.3333
  band No.  band energies     occupation
     75       3.0178      1.00000
     76       3.2590      1.00000
     77       3.4934      1.00000
     78       3.8480      1.00000
     79       4.0054      1.00000
     80       4.4280      0.00004
     81       5.1936      0.00000
     82       5.5074      0.00000
     83       5.7305      0.00000
     84       6.5649      0.00000
     85       6.7015      0.00000
     86       7.0046      0.00000
 spin component 2
 k-point     3 :       0.0000    0.0000    0.0000
  band No.  band energies     occupation
     75       2.9120      1.00000
     76       3.4691      1.00000
     77       3.8142      1.00000
     78       3.8839      1.00000
     79       4.2059      1.00000
     80       4.2705      1.00000
     81       5.4007      0.00000
     82       5.7192      0.00000
     83       5.9468      0.00000
     84       6.5314      0.00000
     85       6.7113      0.00000
     86       7.0717      0.00000
```

| Pattern | Separation, forward (eV) | Reversed (eV) | Their mean (eV) | Less that at rest (meV) | Valence edge's shift (meV) | Conduction edge's shift (meV) |
| --- | --- | --- | --- | --- | --- | --- |
| 1 | 1.1578 | 0.6529 | 0.9053 | −113.6 | +71.7 | −41.9 |
| 2 | 0.9438 | 0.9727 | 0.9583 | −60.7 | +82.2 | +21.5 |

The mean shift of the gap is −87.1 meV, with a standard error of 26.5 meV over the 2 patterns.

### Wider groups of levels

Displacements also make the edge's levels repel those a little further out. That narrows the gap in the real crystal too, but a supercell holds only a few of those levels, and one that happens to lie close can push far too hard. In a flat band the outermost level is also just that of the site which the displacements favour most. The mean of a wider group, cut off at the widest spacing between 0.15 and 0.35 eV from the edge, has none of these effects among its own levels, real or not, though it keeps those with deeper ones, and may take in other bands that move differently. Its difference from the edge's own shift is counted as an error. In the main supercell the wide groups have 1 and 6 of the valence and conduction levels, whose means lie 1.1759 eV apart at rest. In the small supercell the wide groups have 1 and 2 of the valence and conduction levels, whose means lie 1.1336 eV apart at rest.

| Supercell | T (K) | Pattern | Separation, forward (eV) | Reversed (eV) | Their mean less that at rest (meV) |
| --- | --- | --- | --- | --- | --- |
| Main | 0 | 1 | 1.2557 | 1.0827 | −6.7 |
| Main | 0 | 2 | 1.2309 | 1.2107 | +45.0 |
| Main | 0 | 3 | 1.1394 | 1.2198 | +3.7 |
| Main | 300 | 1 | 1.2073 | 0.9929 | −75.7 |
| Main | 300 | 2 | 1.2438 | 1.1967 | +44.4 |
| Main | 300 | 3 | 1.1094 | 1.1277 | −57.3 |
| Main | 600 | 1 | 1.2428 | 0.8857 | −111.6 |
| Main | 600 | 2 | 1.2486 | 1.1959 | +46.4 |
| Main | 600 | 3 | 1.1259 | 1.2368 | +5.5 |
| Small | 300 | 1 | 1.2379 | 0.8189 | −105.1 |
| Small | 300 | 2 | 1.0799 | 1.1319 | −27.6 |

### The amplitudes against DFT's forces

The displaced supercells also test the amplitudes. DFT's forces F do the work W = −F·u against the displacements u, which for harmonic motion is twice the energy E above rest. So 2E − W/2 is the quadratic part of DFT's energy, which should equal the potential's harmonic energy, and W/2 − E is the quartic part.

| T (K) | Pattern | Potential's harmonic energy (eV) | E, mean of the pair (eV) | W, mean of the pair (eV) | Quadratic part (eV) | Quartic part (eV) |
| --- | --- | --- | --- | --- | --- | --- |
| 0 | 1 | 3.175 | 3.286 | 6.580 | 3.282 | 0.004 |
| 0 | 2 | 3.175 | 3.227 | 6.528 | 3.189 | 0.037 |
| 0 | 3 | 3.175 | 3.473 | 7.015 | 3.439 | 0.034 |
| 300 | 1 | 4.180 | 4.543 | 9.170 | 4.501 | 0.042 |
| 300 | 2 | 4.180 | 4.297 | 8.732 | 4.228 | 0.069 |
| 300 | 3 | 4.180 | 4.997 | 10.227 | 4.880 | 0.117 |
| 600 | 1 | 6.357 | 7.238 | 14.716 | 7.119 | 0.120 |
| 600 | 2 | 6.357 | 6.666 | 13.718 | 6.473 | 0.193 |
| 600 | 3 | 6.357 | 8.523 | 16.823 | 8.635 | −0.112 |

The mean work over twice the potential's mean harmonic energy is r = 1.056 at 0 K, r = 1.122 at 300 K and r = 1.187 at 600 K. A ratio above 1, from either part, means that DFT's own amplitudes would be smaller. Their squares, and with them the shift, go as 1/√r at 0 K and nearer to 1/r when warm.

### Polar waves longer than the supercell

A periodic supercell holds no wave longer than itself, and so misses the long-range field of those longitudinal optical phonons, which binds a free electron and a free hole. That part is added by Fröhlich's model, to lowest order, over a sphere of wave vectors with the volume of the supercell's zone. Its radius is q = (6π²/882)^(1/3) = 0.4065 Å⁻¹. A phonon of energy ħω and strength s moves an edge of mass m into the gap by s (e²k/π) [(n + 1) arctan(q/k) + (n/2) ln|(q − k)/(q + k)|], where k = √(2mω/ħ), n is its Bose occupation and e² = 14.400 eV Å. The second term, for absorption, works against the first, so this part need not grow on warming. Its singularity at q = k is rounded off over a tenth of k.

The phonons and strengths are the poles of the inverse of the direction-averaged permittivity, from this structure's Born charges, modes at Γ and electronic permittivity, ε∞ = 6.301. Those three are taken from the calculation of the permittivity and Born charges, by perturbation theory and finite displacements. The strengths add up to 0.0752, which is 1/ε∞ less the inverse of the permittivity summed over the safely real modes alone. The bands' curvatures are second differences of VASP's r²SCAN levels in the relaxed structure, at each edge and 0.05 Å⁻¹ to either side of it:

| Inverse mass (1/mₑ) | Along x | Along y | Along z |
| --- | --- | --- | --- |
| Holes | 0.126 | 1.911 | 0.472 |
| Electrons | 0.493 | 0.871 | 0.472 |

The masses are the inverses of these. The formula is averaged over 400 directions d, along each of which the inverse mass is the sum of d²/m over x, y and z. Those masses are from a run without a U that started from parallel spins, and the permittivity has its own calculation's spin order and U, so they need not be of the supercell's electronic state.

| Phonon (meV) | Strength s | Hole at 0 K (meV) | Electron at 0 K (meV) | Hole at 300 K (meV) | Electron at 300 K (meV) | Hole at 600 K (meV) | Electron at 600 K (meV) |
| --- | --- | --- | --- | --- | --- | --- | --- |
| 7.09 | 0.0113 | 4.0 | 4.1 | 15.4 | 15.9 | 28.5 | 29.5 |
| 10.85 | 0.0018 | 0.8 | 0.8 | 2.0 | 2.1 | 3.6 | 3.8 |
| 13.73 | 0.0029 | 1.4 | 1.4 | 3.1 | 3.2 | 5.2 | 5.5 |
| 24.76 | 0.0001 | 0.1 | 0.1 | 0.1 | 0.1 | 0.2 | 0.2 |
| 25.17 | 0.0002 | 0.1 | 0.1 | 0.2 | 0.2 | 0.3 | 0.3 |
| 29.14 | 0.0002 | 0.1 | 0.1 | 0.2 | 0.2 | 0.2 | 0.2 |
| 30.00 | 0.0012 | 0.8 | 0.8 | 1.1 | 1.1 | 1.6 | 1.7 |
| 31.32 | 0.0005 | 0.3 | 0.3 | 0.4 | 0.4 | 0.6 | 0.6 |
| 32.84 | 0.0020 | 1.3 | 1.4 | 1.7 | 1.8 | 2.4 | 2.6 |
| 35.08 | 0.0004 | 0.3 | 0.3 | 0.4 | 0.4 | 0.5 | 0.6 |
| 36.63 | 0.0018 | 1.3 | 1.3 | 1.6 | 1.6 | 2.2 | 2.3 |
| 40.95 | 0.0017 | 1.3 | 1.3 | 1.5 | 1.6 | 2.0 | 2.1 |
| 46.11 | 0.0013 | 1.0 | 1.0 | 1.1 | 1.2 | 1.4 | 1.5 |
| 51.19 | 0.0006 | 0.5 | 0.5 | 0.6 | 0.6 | 0.7 | 0.8 |
| 58.36 | 0.0115 | 9.7 | 10.0 | 10.3 | 10.8 | 12.4 | 13.1 |
| 60.33 | 0.0005 | 0.5 | 0.5 | 0.5 | 0.5 | 0.6 | 0.6 |
| 70.55 | 0.0002 | 0.2 | 0.2 | 0.2 | 0.2 | 0.2 | 0.2 |
| 71.23 | 0.0005 | 0.5 | 0.5 | 0.5 | 0.5 | 0.6 | 0.6 |
| 73.80 | 0.0002 | 0.2 | 0.2 | 0.2 | 0.2 | 0.2 | 0.2 |
| 75.21 | 0.0013 | 1.2 | 1.2 | 1.2 | 1.3 | 1.4 | 1.5 |
| 84.39 | 0.0029 | 2.8 | 2.9 | 2.9 | 3.0 | 3.1 | 3.3 |
| 88.77 | 0.0082 | 7.9 | 8.3 | 8.1 | 8.4 | 8.7 | 9.2 |
| 91.57 | 0.0099 | 9.7 | 10.1 | 9.8 | 10.3 | 10.5 | 11.2 |
| 102.45 | 0.0002 | 0.2 | 0.2 | 0.2 | 0.2 | 0.2 | 0.2 |
| 121.15 | 0.0016 | 1.7 | 1.8 | 1.7 | 1.8 | 1.7 | 1.8 |
| 149.39 | 0.0018 | 2.0 | 2.1 | 2.0 | 2.1 | 2.0 | 2.1 |
| 158.30 | 0.0044 | 5.0 | 5.2 | 5.0 | 5.2 | 5.0 | 5.3 |
| 169.67 | 0.0016 | 1.9 | 2.0 | 1.9 | 2.0 | 1.9 | 2.0 |
| 175.42 | 0.0045 | 5.3 | 5.6 | 5.3 | 5.6 | 5.4 | 5.6 |
| Sum | 0.0752 | 62.1 | 64.5 | 79.2 | 82.4 | 103.3 | 108.5 |

Both edges move into the gap, so its shift is minus their sum. A band isn't parabolic over the whole sphere, so the sum is repeated with every mass halved and doubled, and the larger change is its error bar.

| T (K) | Shift of the gap (meV) | With the masses halved | Doubled | Error bar |
| --- | --- | --- | --- | --- |
| 0 | −126.6 | −98.9 | −156.5 | 29.9 |
| 300 | −161.6 | −126.4 | −198.1 | 36.6 |
| 600 | −211.8 | −168.1 | −251.8 | 43.7 |

Fröhlich's coupling constant, the sum of s e²k/2ħω averaged over directions, is 1.85 for holes and 1.87 for electrons with these masses. Thermally averaged masses and one effective phonon would give other constants.

### Thermal expansion

The supercells keep the static lattice. In the calculation of compression and biaxial strain, VASP's relaxations under pressure changed this polymorph's gap by dE/d ln V = 0.26 eV. The calculation of thermal expansion and heat capacity works to first order in the phonons' Grüneisen tensors, in the structure search's learned potential, which isn't PET-MAD. It gave the volume's expansion coefficient, in 10⁻⁶/K, as 9.3 at 100 K, 17.1 at 200 K, 20.5 at 300 K, 22.3 at 400 K and 24.1 at 600 K. That is joined by straight lines from zero at 0 K and integrated. This leaves out the expansion by zero-point motion, and takes the cell to swell in the shape in which it shrinks under pressure.

| T (K) | ΔV/V | Shift of the gap (meV) |
| --- | --- | --- |
| 300 | 0.00366 | 0.26 eV × 0.00366 = +0.9 |
| 600 | 0.01044 | 0.26 eV × 0.01044 = +2.7 |

### Error bars and the sum

The sampling error is the standard error over the patterns. The error from the choice of levels is the difference from the wide groups' mean shifts, of +14.0 meV at 0 K, −29.5 meV at 300 K and −19.9 meV at 600 K. The error from the size is the difference between the two supercells' wide groups at 300 K, |−29.5 − (−66.4)| = 36.8 meV, or that difference's standard error of 53.8 meV if it is more. It includes the smaller supercell's sampling noise and its coarser sum over the electrons' wave vectors, and tests no direction in which the two are equally long. At another temperature it is multiplied by the ratio of the wide groups' shifts, capped at 2. The error from the amplitudes is the shift times |1/√r − 1| at 0 K, and times |1/r − 1| above.

| T (K) | Sampling (meV) | Choice of levels (meV) | Supercell's size, by the wider groups (meV) | Amplitudes (meV) | In quadrature (meV) | DFT's restoring work over the harmonic one |
| --- | --- | --- | --- | --- | --- | --- |
| 0 | 21.8 | 77.3 | 25.5 | 1.7 | 84.3 | 1.06 |
| 300 | 24.1 | 99.9 | 53.8 | 14.0 | 116.8 | 1.12 |
| 600 | 45.2 | 174.4 | 36.3 | 30.6 | 186.3 | 1.19 |

The parts add up as follows, and their bars in quadrature.

| T (K) | In the supercell (meV) | By longer polar waves (meV) | By expansion (meV) | In all (meV) |
| --- | --- | --- | --- | --- |
| 0 | −63 ± 84 | −127 ± 30 | 0 | −190 ± 89 |
| 300 | −129 ± 117 | −162 ± 37 | +1 | −290 ± 122 |
| 600 | −194 ± 186 | −212 ± 44 | +3 | −403 ± 191 |

Between 300 and 600 K the slope is (−403 − (−290))/300 = −0.377 meV/K. The patterns' own slopes in the supercell are −0.347, −0.197 and −0.105 meV/K, with a standard error of 0.070. The errors from the levels, the size and the amplitudes change between those temperatures by 0.248, 0.058 and 0.055 meV/K, and all four in quadrature give ±0.270 meV/K.

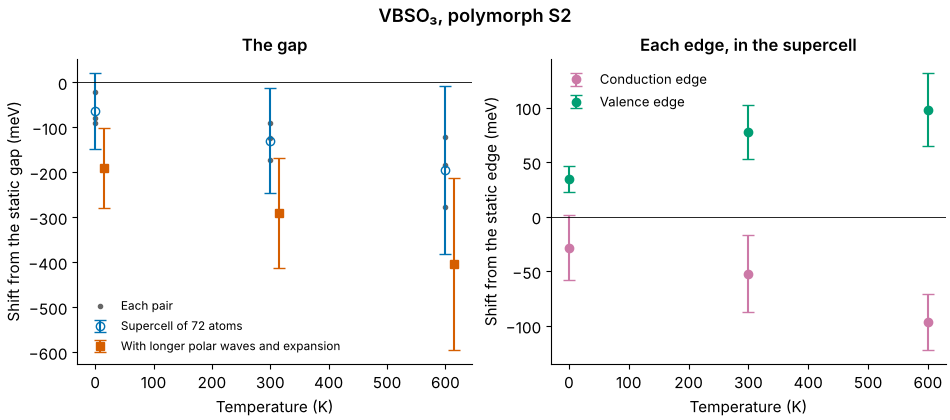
The gap's shift from its value with the atoms at rest, with its error bars (left), and each edge's shift in the main supercell, with its standard error (right). Points of one temperature are set a little apart.

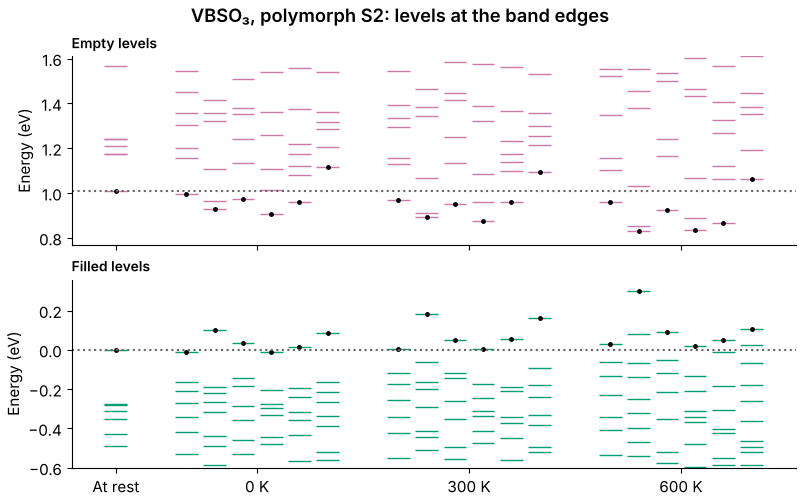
The levels at each band edge's wave vector in the main supercell, at rest and in each displaced arrangement that is used, measured from the highest filled level at rest. Black dots are the means that stand for the edges, and the dotted lines are those at rest.

### Limits

No bar covers the functional's error in the coupling, or the error of the expansion's part. Self-trapping, spin disorder and spin–orbit coupling are left out. Each edge is followed at one wave vector and in one spin, and another may pass it.

The phonons are those of the potential's own structure, whose atoms lie up to 0.25 Å from DFT's.

The longer polar waves' part is for a free electron and a free hole, and would be smaller for a bound pair. Its bar is from halving and doubling the masses. They come from a run without a U that started from parallel spins, so this state's own may lie outside that range.

DFT's modes at Γ that aren't safely real are left out of the longer polar waves' part, which no bar covers.

The expansion by zero-point motion is left out.

### Wall time and hardware

Phonons by finite displacements in PET-MAD, supercells of 72 and 24 atoms: 68 s of wall time on 16 virtual x86-64 CPUs (AMD EPYC), loading included
VASP, r²SCAN+rVV10+U with spin, self-consistent supercell of 72 atoms: 12 min of wall time in one run, on 60 virtual x86-64 CPUs of shared hosts
VASP, r²SCAN+rVV10+U with spin, self-consistent supercell of 72 atoms: a median of 40 min of wall time each (21 to 122 over 18 runs, to the nearest minute), on 16 virtual x86-64 CPUs of shared hosts
VASP, r²SCAN+rVV10+U with spin, self-consistent supercell of 24 atoms: a median of 3 min of wall time each (2 to 4 over 5 runs, to the nearest minute), on 16 virtual x86-64 CPUs of shared hosts
VASP, r²SCAN+rVV10+U with spin, the cell of 24 atoms on a 4×4×3 mesh: 4 min of wall time on 60 virtual x86-64 CPUs

Further known sources of error: an incomplete relaxation; the choice of spin order or orbital filling.

## Absorption with the atoms in motion, of VBSO3 in polymorph S2

Structure: S2 (P-1), 24 atoms
Spins: collinear, with opposed sublattices (V↑, V↓, V↓, V↑), held fully ordered at every temperature; U − J: V 1.9 eV, from the calculation of the Hubbard U in polymorph S7

Displacing a supercell's atoms lets light drive transitions that the static crystal forbids, by momentum or by symmetry, and it shifts and smears the allowed ones. So the independent-particle spectrum of the main supercell of 72 atoms, from the calculation of the gap against temperature, is compared at rest and as displaced for 300 K. Each is VASP's, in r²SCAN+rVV10+U at the held density, on a 3×3×3 mesh of 14 distinct wave vectors, with Gaussians of 0.1 eV. It is used up to 5.01 eV, within which the empty bands cover every transition. The density comes from one wave vector and the mesh need not have the crystal's symmetry, so directions that should be alike can differ a little.

### At rest

The least gap on the mesh is 1.0088 eV. VASP printed these diagonal components:

```
  frequency dependent IMAGINARY DIELECTRIC FUNCTION (independent particle, no local field effects) density-density
     E(ev)      X         Y         Z
    0.500000    0.000000    0.000000    0.000000
    0.600000    0.000000    0.000000    0.000000
    0.700000    0.000000    0.000003    0.000001
    0.800000    0.000101    0.000781    0.000236
    0.900000    0.003301    0.026576    0.008202
    1.000000    0.026789    0.208558    0.051532
    1.100000    0.131578    1.132970    0.182458
    1.200000    0.235453    3.863738    0.466763
    1.300000    0.358122   12.988299    0.852375
    1.400000    0.522989   23.299972    0.962524
    1.500000    1.044333   26.573632    1.045213
    1.600000    1.371250   22.011286    1.062999
    1.700000    0.999143   11.510676    0.998876
    1.800000    1.308808   12.173804    1.565914
    1.900000    1.278102   10.636749    1.331627
    2.000000    1.303136    7.435413    1.017783
    2.100000    1.546677    5.745287    1.110598
    2.200000    1.799427    4.946669    1.383976
    2.300000    2.090376    4.954561    1.608363
    2.400000    2.277400    3.722470    1.668677
    2.500000    2.625151    3.976552    2.093410
    2.600000    3.132583    4.384465    2.537670
    2.700000    2.889801    2.178783    2.533301
    2.800000    2.756847    1.685511    2.385361
    2.900000    3.343613    1.946131    2.487669
    3.000000    3.744422    2.585975    2.520799
    3.100000    4.357510    3.311101    2.974462
    3.200000    4.244328    3.262995    2.932789
    3.300000    3.727785    2.376925    2.416317
    3.400000    3.231875    1.959531    2.327893
    3.500000    3.399652    2.868395    3.151534
    3.600000    3.882475    3.498350    3.905323
    3.700000    3.064913    3.317372    4.335422
    3.800000    2.393250    3.217290    4.463100
    3.900000    1.935054    2.488310    5.179435
    4.000000    2.009223    2.148729    5.674156
    4.100000    2.528518    2.453553    5.943025
    4.200000    2.773077    2.637458    5.746951
    4.300000    2.857212    2.794068    5.014129
    4.400000    2.658194    2.654231    4.674449
    4.500000    2.184606    2.414708    4.762877
    4.600000    2.226282    2.487589    4.907630
    4.700000    2.660534    2.740029    5.005315
    4.800000    2.877760    2.945211    4.615110
    4.900000    2.523362    2.807554    4.276614
    5.000000    2.295627    2.582763    4.182565
```

### At 300 K, pattern 1, forward

The least gap on the mesh is 0.9168 eV. VASP printed these diagonal components:

```
  frequency dependent IMAGINARY DIELECTRIC FUNCTION (independent particle, no local field effects) density-density
     E(ev)      X         Y         Z
    0.500000    0.000000    0.000000    0.000000
    0.600000    0.000004    0.000033    0.000000
    0.700000    0.001211    0.010323    0.000101
    0.800000    0.054970    0.452091    0.004916
    0.900000    0.444827    3.306607    0.045461
    1.000000    1.282228    8.797337    0.184483
    1.100000    1.760492   13.196074    0.402295
    1.200000    1.327243   11.264866    0.593352
    1.300000    1.618953   16.140693    0.899779
    1.400000    1.904622   23.069401    1.011136
    1.500000    1.926240   22.049554    1.017078
    1.600000    2.089631   17.605297    1.192596
    1.700000    1.941838   13.936378    1.399351
    1.800000    1.525375   11.455076    1.442885
    1.900000    1.457895    8.813085    1.315065
    2.000000    1.850602    6.617760    1.322783
    2.100000    2.066832    5.478644    1.472900
    2.200000    2.056778    4.996544    1.661256
    2.300000    1.972288    4.187202    1.731077
    2.400000    2.029637    3.402236    1.787581
    2.500000    1.981920    2.808325    1.939641
    2.600000    2.059441    2.559027    2.102476
    2.700000    2.388233    2.228111    2.242820
    2.800000    2.919648    2.040994    2.542581
    2.900000    3.105342    2.058161    2.752362
    3.000000    3.119002    2.174821    2.663195
    3.100000    3.259065    2.137616    2.693917
    3.200000    3.322143    2.095687    3.108207
    3.300000    3.080114    2.109309    3.624855
    3.400000    2.830916    2.113673    3.716630
    3.500000    2.773130    2.394478    3.715312
    3.600000    3.029816    3.055114    4.221560
    3.700000    3.074762    3.279721    4.673584
    3.800000    2.734183    2.746784    4.757232
    3.900000    2.439347    2.289085    5.042273
    4.000000    2.417557    2.232953    5.348644
    4.100000    2.314328    2.319256    5.429516
    4.200000    2.161310    2.307083    5.430612
    4.300000    2.142224    2.330226    5.299703
    4.400000    2.225191    2.401239    5.095620
    4.500000    2.279816    2.492502    4.770659
    4.600000    2.402556    2.626138    4.692078
    4.700000    2.501135    2.785643    4.478029
    4.800000    2.676065    3.023372    4.061140
    4.900000    2.847025    2.995237    3.791750
    5.000000    2.830643    2.884428    3.510612
```

### At 300 K, pattern 1, reversed

The least gap on the mesh is 0.6786 eV. VASP printed these diagonal components:

```
  frequency dependent IMAGINARY DIELECTRIC FUNCTION (independent particle, no local field effects) density-density
     E(ev)      X         Y         Z
    0.500000    0.000054    0.000142    0.000093
    0.600000    0.002876    0.018264    0.005735
    0.700000    0.029651    0.387436    0.072436
    0.800000    0.091262    1.493552    0.222039
    0.900000    0.175558    1.987893    0.327273
    1.000000    0.269630    3.047232    0.427557
    1.100000    0.355870    4.763967    0.417788
    1.200000    0.513723    6.521224    0.499955
    1.300000    0.702148   10.703462    0.633583
    1.400000    0.827580   14.523261    0.851614
    1.500000    0.849805   12.975676    1.048986
    1.600000    1.028239   14.634633    1.200429
    1.700000    1.149133   14.063711    1.341472
    1.800000    0.894242    9.586937    1.363174
    1.900000    0.931459    6.799222    1.133911
    2.000000    1.003341    5.947416    1.253254
    2.100000    1.014490    6.450156    1.469580
    2.200000    1.094236    6.586679    1.662293
    2.300000    1.364723    5.041174    2.090930
    2.400000    1.810423    3.836470    2.350206
    2.500000    2.292361    3.726036    2.523642
    2.600000    2.657583    4.343025    2.757780
    2.700000    2.810010    3.770245    2.713757
    2.800000    2.632678    3.239077    2.572207
    2.900000    2.447777    2.950296    2.545123
    3.000000    2.925625    2.702971    2.767373
    3.100000    3.367584    2.662621    2.854066
    3.200000    3.572741    2.858713    2.840420
    3.300000    3.749517    3.183426    2.927871
    3.400000    3.346093    3.201390    3.007463
    3.500000    3.411583    3.095780    3.170558
    3.600000    3.596588    3.276517    3.427711
    3.700000    3.645499    3.528500    3.849977
    3.800000    3.642832    3.525351    4.271903
    3.900000    3.505084    3.289408    4.648791
    4.000000    3.243369    3.059535    4.970478
    4.100000    3.005503    3.040968    5.146137
    4.200000    2.894411    2.915238    5.377482
    4.300000    2.789228    2.908335    5.326081
    4.400000    2.738512    3.060799    5.139326
    4.500000    2.747395    3.056096    4.985305
    4.600000    2.775729    2.854331    4.798439
    4.700000    2.804822    2.730247    4.692250
    4.800000    2.866150    2.654306    4.523172
    4.900000    2.916982    2.640518    4.322381
    5.000000    2.895672    2.690678    4.259187
```

### At 300 K, pattern 2, forward

The least gap on the mesh is 0.7381 eV. VASP printed these diagonal components:

```
  frequency dependent IMAGINARY DIELECTRIC FUNCTION (independent particle, no local field effects) density-density
     E(ev)      X         Y         Z
    0.500000    0.000001    0.000001    0.000004
    0.600000    0.000093    0.000131    0.000355
    0.700000    0.003288    0.007920    0.006220
    0.800000    0.034770    0.109807    0.038856
    0.900000    0.134977    0.517149    0.113032
    1.000000    0.280063    1.960293    0.225362
    1.100000    0.415395    5.261297    0.441156
    1.200000    0.539540    9.527560    0.666466
    1.300000    0.744413   13.544788    0.893315
    1.400000    0.790260   14.664560    1.158693
    1.500000    0.854474   15.359513    1.144614
    1.600000    1.184364   16.445223    1.272043
    1.700000    1.250787   13.643876    1.351315
    1.800000    1.201204   10.043328    1.277026
    1.900000    1.300215    8.204331    1.234523
    2.000000    1.381564    7.170034    1.246773
    2.100000    1.557910    6.537650    1.606820
    2.200000    1.696115    5.893410    2.027190
    2.300000    1.900005    5.064022    2.049300
    2.400000    2.419203    4.943719    1.895466
    2.500000    2.728094    4.212991    1.893513
    2.600000    2.917810    3.513003    2.101973
    2.700000    3.012301    3.077961    2.208164
    2.800000    3.149840    2.866054    2.242921
    2.900000    3.268706    3.093343    2.527308
    3.000000    3.431446    3.346335    2.744617
    3.100000    3.603461    3.217021    2.919554
    3.200000    4.087960    3.141032    3.017318
    3.300000    4.476285    3.231866    3.147756
    3.400000    4.232455    3.316539    3.565311
    3.500000    3.545395    3.167297    3.917711
    3.600000    3.137152    2.845934    4.392463
    3.700000    2.861390    2.789947    4.941969
    3.800000    2.499946    2.913394    5.261787
    3.900000    2.418019    3.024474    5.392127
    4.000000    2.461819    2.972822    5.288017
    4.100000    2.438011    2.742647    5.131057
    4.200000    2.545885    2.667209    5.222149
    4.300000    2.741715    2.651819    5.076609
    4.400000    2.830161    2.555190    4.950134
    4.500000    2.608115    2.568236    4.772753
    4.600000    2.460444    2.699943    4.623094
    4.700000    2.399463    2.757623    4.492992
    4.800000    2.393947    2.928275    4.198433
    4.900000    2.417412    2.966428    3.949438
    5.000000    2.414372    2.961082    3.886966
```

### At 300 K, pattern 2, reversed

The least gap on the mesh is 0.8538 eV. VASP printed these diagonal components:

```
  frequency dependent IMAGINARY DIELECTRIC FUNCTION (independent particle, no local field effects) density-density
     E(ev)      X         Y         Z
    0.500000    0.000000    0.000000    0.000000
    0.600000    0.000000    0.000001    0.000000
    0.700000    0.000055    0.000375    0.000067
    0.800000    0.003216    0.026300    0.004255
    0.900000    0.042486    0.390437    0.058983
    1.000000    0.172823    1.588581    0.271796
    1.100000    0.332722    2.705946    0.515232
    1.200000    0.586372    5.174858    0.582533
    1.300000    0.878876    9.372684    0.727861
    1.400000    1.048008   12.850131    0.927022
    1.500000    1.105417   13.169060    1.045027
    1.600000    1.151266   13.652234    1.050751
    1.700000    1.462676   14.662281    1.045855
    1.800000    1.616674   14.008546    1.301908
    1.900000    1.565824   12.307257    1.284329
    2.000000    1.493283    9.428411    1.232451
    2.100000    1.576349    7.047689    1.359677
    2.200000    1.708202    5.974047    1.646305
    2.300000    1.902870    5.375804    1.870015
    2.400000    2.112217    4.930654    2.107974
    2.500000    2.189500    4.177799    2.371054
    2.600000    2.479403    3.568954    2.507167
    2.700000    2.912060    3.274342    2.643343
    2.800000    3.183447    3.258409    3.017976
    2.900000    3.149571    3.230181    3.082333
    3.000000    3.139526    2.966894    2.892187
    3.100000    3.256492    2.553929    2.752651
    3.200000    3.337648    2.465792    2.610268
    3.300000    3.572864    2.936172    2.557103
    3.400000    3.442419    3.015333    2.739993
    3.500000    3.194625    2.906451    3.288119
    3.600000    3.024191    2.836671    3.881723
    3.700000    3.097295    2.910333    4.221745
    3.800000    2.964391    2.710069    4.652736
    3.900000    2.730104    2.445267    5.142809
    4.000000    2.607953    2.419689    5.255261
    4.100000    2.690477    2.545832    5.085498
    4.200000    2.737279    2.586720    4.820552
    4.300000    2.843505    2.724192    4.639711
    4.400000    2.980790    2.827287    4.659406
    4.500000    2.786587    2.873667    4.857148
    4.600000    2.493881    2.901828    4.792814
    4.700000    2.464956    2.962805    4.744770
    4.800000    2.553543    2.888672    4.602683
    4.900000    2.546870    2.707471    4.453433
    5.000000    2.537053    2.705763    4.128991
```

### The onset and the weight

VASP's data file has the same curves more finely. Averaged over the three directions, over steps of 0.02 eV, and over each pair of arrangements, they are:

```
E (eV), at rest, pattern 1, pattern 2
0.50 0.0000 0.0001 0.0000
0.52 0.0000 0.0001 0.0000
0.54 0.0000 0.0004 0.0000
0.56 0.0000 0.0009 0.0000
0.58 0.0000 0.0021 0.0000
0.60 0.0000 0.0046 0.0001
0.62 0.0000 0.0094 0.0002
0.64 0.0000 0.0179 0.0004
0.66 0.0000 0.0319 0.0009
0.68 0.0000 0.0534 0.0017
0.70 0.0000 0.0842 0.0030
0.72 0.0000 0.1251 0.0054
0.74 0.0000 0.1763 0.0091
0.76 0.0000 0.2372 0.0150
0.78 0.0002 0.3072 0.0238
0.80 0.0004 0.3873 0.0365
0.82 0.0009 0.4800 0.0544
0.84 0.0020 0.5894 0.0790
0.86 0.0040 0.7193 0.1118
0.88 0.0074 0.8724 0.1549
0.90 0.0129 1.0495 0.2104
0.92 0.0210 1.2510 0.2811
0.94 0.0324 1.4786 0.3693
0.96 0.0478 1.7355 0.4769
0.98 0.0684 2.0229 0.6046
1.00 0.0963 2.3354 0.7508
1.02 0.1350 2.6567 0.9116
1.04 0.1892 2.9597 1.0817
1.06 0.2635 3.2125 1.2560
1.08 0.3615 3.3888 1.4322
1.10 0.4838 3.4777 1.6126
1.12 0.6291 3.4889 1.8045
1.14 0.7967 3.4513 2.0178
1.16 0.9912 3.4058 2.2616
1.18 1.2268 3.3963 2.5395
1.20 1.5280 3.4595 2.8474
1.22 1.9255 3.6188 3.1733
1.24 2.4461 3.8801 3.5009
1.26 3.1009 4.2332 3.8140
1.28 3.8768 4.6552 4.1013
1.30 4.7344 5.1170 4.3585
1.32 5.6144 5.5885 4.5869
1.34 6.4510 6.0415 4.7899
1.36 7.1877 6.4493 4.9686
1.38 7.7903 6.7853 5.1196
1.40 8.2545 7.0238 5.2374
1.42 8.6040 7.1452 5.3185
1.44 8.8800 7.1434 5.3663
1.46 9.1228 7.0332 5.3924
1.48 9.3514 6.8509 5.4141
1.50 9.5494 6.6464 5.4478
1.52 9.6647 6.4687 5.5025
1.54 9.6251 6.3503 5.5771
1.56 9.3670 6.2971 5.6605
1.58 8.8630 6.2889 5.7368
1.60 8.1394 6.2900 5.7905
1.62 7.2740 6.2637 5.8113
1.64 6.3769 6.1856 5.7957
1.66 5.5629 6.0485 5.7459
1.68 4.9252 5.8607 5.6680
1.70 4.5182 5.6374 5.5685
1.72 4.3511 5.3942 5.4530
1.74 4.3905 5.1416 5.3255
1.76 4.5697 4.8856 5.1894
1.78 4.8043 4.6299 5.0487
1.80 5.0100 4.3786 4.9085
1.82 5.1209 4.1382 4.7741
1.84 5.1028 3.9160 4.6492
1.86 4.9565 3.7188 4.5342
1.88 4.7122 3.5502 4.4251
1.90 4.4151 3.4100 4.3156
1.92 4.1106 3.2946 4.1991
1.94 3.8320 3.1990 4.0719
1.96 3.5963 3.1191 3.9352
1.98 3.4058 3.0527 3.7947
2.00 3.2539 3.0002 3.6597
2.02 3.1312 2.9638 3.5395
2.04 3.0290 2.9458 3.4410
2.06 2.9416 2.9466 3.3672
2.08 2.8659 2.9641 3.3160
2.10 2.8017 2.9923 3.2816
2.12 2.7504 3.0227 3.2566
2.14 2.7143 3.0458 3.2346
2.16 2.6956 3.0536 3.2114
2.18 2.6947 3.0413 3.1856
2.20 2.7110 3.0086 3.1575
2.22 2.7417 2.9596 3.1281
2.24 2.7827 2.9010 3.0986
2.26 2.8270 2.8402 3.0704
2.28 2.8643 2.7828 3.0456
2.30 2.8825 2.7316 3.0276
2.32 2.8702 2.6866 3.0199
2.34 2.8219 2.6457 3.0239
2.36 2.7421 2.6071 3.0376
2.38 2.6462 2.5701 3.0550
2.40 2.5584 2.5365 3.0674
2.42 2.5054 2.5100 3.0669
2.44 2.5096 2.4950 3.0494
2.46 2.5820 2.4955 3.0162
2.48 2.7185 2.5129 2.9733
2.50 2.8992 2.5460 2.9293
2.52 3.0917 2.5903 2.8919
2.54 3.2587 2.6391 2.8659
2.56 3.3673 2.6850 2.8520
2.58 3.3976 2.7219 2.8474
2.60 3.3473 2.7456 2.8481
2.62 3.2295 2.7549 2.8502
2.64 3.0668 2.7507 2.8513
2.66 2.8837 2.7360 2.8514
2.68 2.7012 2.7151 2.8518
2.70 2.5358 2.6924 2.8550
2.72 2.3998 2.6724 2.8632
2.74 2.3027 2.6586 2.8777
2.76 2.2504 2.6525 2.8985
2.78 2.2440 2.6533 2.9244
2.80 2.2777 2.6579 2.9531
2.82 2.3394 2.6623 2.9818
2.84 2.4135 2.6632 3.0079
2.86 2.4852 2.6590 3.0296
2.88 2.5451 2.6512 3.0462
2.90 2.5920 2.6435 3.0584
2.92 2.6329 2.6408 3.0674
2.94 2.6795 2.6473 3.0745
2.96 2.7441 2.6649 3.0804
2.98 2.8347 2.6923 3.0848
3.00 2.9516 2.7255 3.0866
3.02 3.0873 2.7592 3.0845
3.04 3.2283 2.7881 3.0781
3.06 3.3593 2.8089 3.0687
3.08 3.4677 2.8215 3.0585
3.10 3.5457 2.8292 3.0509
3.12 3.5911 2.8378 3.0485
3.14 3.6055 2.8535 3.0531
3.16 3.5911 2.8805 3.0651
3.18 3.5488 2.9193 3.0843
3.20 3.4783 2.9664 3.1104
3.22 3.3800 3.0152 3.1437
3.24 3.2576 3.0583 3.1838
3.26 3.1193 3.0901 3.2292
3.28 2.9766 3.1078 3.2762
3.30 2.8414 3.1118 3.3198
3.32 2.7230 3.1047 3.3550
3.34 2.6268 3.0901 3.3784
3.36 2.5562 3.0717 3.3896
3.38 2.5150 3.0527 3.3907
3.40 2.5091 3.0364 3.3851
3.42 2.5464 3.0257 3.3764
3.44 2.6325 3.0236 3.3666
3.46 2.7674 3.0331 3.3566
3.48 2.9423 3.0564 3.3464
3.50 3.1399 3.0944 3.3367
3.52 3.3373 3.1465 3.3287
3.54 3.5116 3.2106 3.3245
3.56 3.6444 3.2828 3.3264
3.58 3.7268 3.3590 3.3360
3.60 3.7595 3.4342 3.3534
3.62 3.7520 3.5044 3.3770
3.64 3.7181 3.5659 3.4038
3.66 3.6711 3.6159 3.4302
3.68 3.6209 3.6524 3.4529
3.70 3.5728 3.6744 3.4701
3.72 3.5277 3.6821 3.4815
3.74 3.4845 3.6768 3.4883
3.76 3.4419 3.6611 3.4926
3.78 3.3995 3.6386 3.4962
3.80 3.3580 3.6131 3.5004
3.82 3.3189 3.5883 3.5057
3.84 3.2833 3.5670 3.5115
3.86 3.2517 3.5510 3.5173
3.88 3.2242 3.5408 3.5221
3.90 3.2013 3.5359 3.5253
3.92 3.1852 3.5353 3.5265
3.94 3.1800 3.5372 3.5251
3.96 3.1913 3.5403 3.5205
3.98 3.2237 3.5433 3.5123
4.00 3.2786 3.5453 3.5008
4.02 3.3519 3.5461 3.4866
4.04 3.4350 3.5459 3.4714
4.06 3.5167 3.5450 3.4574
4.08 3.5871 3.5439 3.4464
4.10 3.6406 3.5426 3.4391
4.12 3.6768 3.5408 3.4354
4.14 3.6994 3.5378 3.4339
4.16 3.7127 3.5325 3.4330
4.18 3.7193 3.5246 3.4317
4.20 3.7185 3.5142 3.4300
4.22 3.7075 3.5025 3.4287
4.24 3.6839 3.4907 3.4291
4.26 3.6479 3.4802 3.4322
4.28 3.6032 3.4720 3.4382
4.30 3.5552 3.4661 3.4463
4.32 3.5084 3.4620 3.4550
4.34 3.4644 3.4587 3.4627
4.36 3.4215 3.4550 3.4678
4.38 3.3770 3.4501 3.4693
4.40 3.3287 3.4433 3.4669
4.42 3.2774 3.4345 3.4609
4.44 3.2262 3.4239 3.4519
4.46 3.1803 3.4122 3.4403
4.48 3.1443 3.4002 3.4266
4.50 3.1217 3.3887 3.4110
4.52 3.1138 3.3787 3.3938
4.54 3.1203 3.3706 3.3758
4.56 3.1394 3.3648 3.3580
4.58 3.1691 3.3609 3.3419
4.60 3.2076 3.3582 3.3289
4.62 3.2537 3.3556 3.3197
4.64 3.3059 3.3520 3.3140
4.66 3.3618 3.3468 3.3105
4.68 3.4176 3.3399 3.3075
4.70 3.4679 3.3320 3.3037
4.72 3.5070 3.3242 3.2982
4.74 3.5297 3.3171 3.2911
4.76 3.5326 3.3111 3.2825
4.78 3.5148 3.3059 3.2724
4.80 3.4784 3.3006 3.2608
4.82 3.4276 3.2942 3.2471
4.84 3.3686 3.2861 3.2311
4.86 3.3080 3.2762 3.2129
4.88 3.2517 3.2647 3.1934
4.90 3.2030 3.2523 3.1736
4.92 3.1619 3.2392 3.1547
4.94 3.1261 3.2256 3.1380
4.96 3.0919 3.2112 3.1240
4.98 3.0567 3.1955 3.1133
```

Each is summed from zero, a row standing for 0.01 eV on either side, and the table gives the photon energy by which the area reaches each value. Areas are used since the mesh leaves spikes in the curve itself.

| Area under ε₂ from zero (eV) | Reached at rest by (eV) | At 300 K, pattern 1 (eV) | At 300 K, pattern 2 (eV) | Shift (meV) |
| --- | --- | --- | --- | --- |
| 0.01 | 1.038 | 0.749 | 0.890 | −219 ± 71 |
| 0.03 | 1.101 | 0.813 | 0.956 | −217 ± 72 |
| 0.1 | 1.184 | 0.907 | 1.047 | −207 ± 70 |
| 0.3 | 1.273 | 1.018 | 1.165 | −181 ± 74 |
| 1 | 1.390 | 1.227 | 1.353 | −100 ± 63 |
| 3 | 1.612 | 1.557 | 1.716 | +24 ± 80 |

The area in each window, in eV, shows how the motion changes the absorption there.

| Window (eV) | At rest | At 300 K |
| --- | --- | --- |
| 0.5 to 1.0 | 0.0049 | 0.1562 ± 0.0999 |
| 1.0 to 1.5 | 1.9753 | 2.0496 ± 0.3295 |
| 1.5 to 2.0 | 2.8619 | 2.4838 ± 0.0369 |
| 2.0 to 2.5 | 1.3893 | 1.4900 ± 0.0893 |
| 2.5 to 3.0 | 1.3709 | 1.4041 ± 0.0663 |
| 3.0 to 3.5 | 1.5388 | 1.5466 ± 0.0616 |
| 3.5 to 4.0 | 1.7159 | 1.7432 ± 0.0163 |
| 4.0 to 4.5 | 1.7477 | 1.7339 ± 0.0100 |
| 4.5 to 5.0 | 1.5830 | 1.5796 ± 0.0096 |

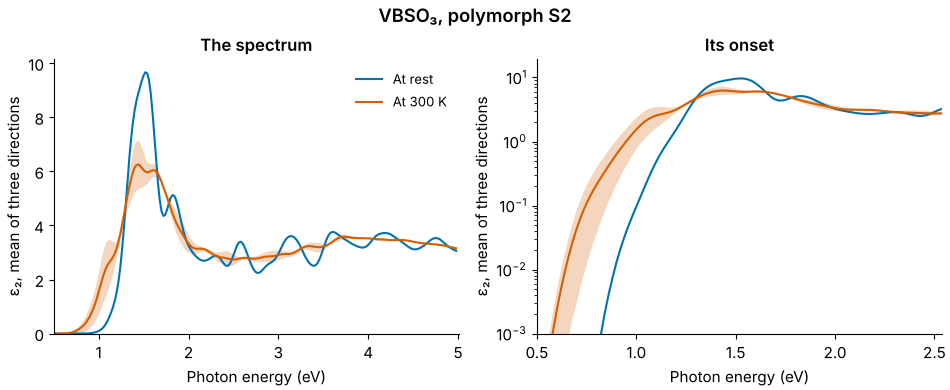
The imaginary part of the permittivity in a supercell of 72 atoms, at rest and displaced as at 300 K, on a linear and a logarithmic scale. The shading spans the two pairs of arrangements. Both curves have the same Gaussian smearing of 0.1 eV.

### Limits

The mesh's least gap at rest is 1.01 eV, against 1.01 eV at the wave vectors where the gap's shift is followed. A mesh this coarse can leave false peaks in either curve, and no finer one was tried.

The smallest areas can follow the smearing's tail and each arrangement's outermost levels, whose least gaps on the mesh are 0.92, 0.68, 0.74 and 0.85 eV. Those depend on the supercell's size, so these shifts aren't the gap's.

Electrons and holes don't interact, the gap is that of r²SCAN+rVV10+U, and spin–orbit coupling, thermal expansion and polar waves longer than the supercell are left out.

The bars are half the difference between two pairs of arrangements, and at least one in the last digit. They cover sampling alone, and two pairs can agree by chance.

The displacements are those of PET-MAD's harmonic phonons, and DFT's restoring work on them is 1.12 times the harmonic one.

### Wall time and hardware

VASP, r²SCAN+rVV10+U with spin, self-consistent density and optical spectrum of a supercell of 72 atoms: 37 min of wall time in one run, on 60 virtual x86-64 CPUs of shared hosts, with one rank on each or on every other one
VASP, r²SCAN+rVV10+U with spin, self-consistent density and optical spectrum of a supercell of 72 atoms: a median of 87 min of wall time each (56 to 178 over 4 runs, to the nearest minute), on 16 virtual x86-64 CPUs of shared hosts
The supercells ran on VASP 6.6.1, in the patched build r10

## Molecular dynamics of VBSO3, polymorph S2

Classical molecular dynamics in a learned interatomic potential, by velocity Verlet with stochastic rescaling of the velocities and of the cell, which sample the constant-temperature, constant-pressure ensemble. It asks whether the structure survives heat, where it melts, and how its atoms move. The nuclei are classical, which overstates the heat capacity and the expansion of light or stiffly bound atoms near room temperature, and understates their motion. The potential has no explicit electrons or spins. The runs last tens of picoseconds in small boxes, so surviving them shows that nothing happens quickly, and says nothing of slow decomposition.

### The box

Relaxed again in the learned potential, the cell has 24 atoms, with a = 5.971, b = 6.411 and c = 8.372 Å, α = 91.2°, β = 101.2° and γ = 109.6°. Its volume is 12.283 Å³ per atom, 0.3% more than in r²SCAN+rVV10. This is the smallest cell with its shortest edges, and all directions below refer to it.

| Atom | Element | x | y | z |
| --- | --- | --- | --- | --- |
| 1 | B | 0.9752 | 0.7473 | 0.1495 |
| 2 | B | 0.1445 | 0.6835 | 0.8152 |
| 3 | B | 0.0248 | 0.2527 | 0.8505 |
| 4 | B | 0.8555 | 0.3165 | 0.1848 |
| 5 | O | 0.7853 | 0.1180 | 0.8255 |
| 6 | O | 0.3864 | 0.8206 | 0.8868 |
| 7 | O | 0.2147 | 0.8820 | 0.1745 |
| 8 | O | 0.5923 | 0.4591 | 0.8406 |
| 9 | O | 0.6136 | 0.1794 | 0.1132 |
| 10 | O | 0.9103 | 0.5408 | 0.2024 |
| 11 | O | 0.7992 | 0.8225 | 0.0678 |
| 12 | O | 0.0234 | 0.2241 | 0.2364 |
| 13 | O | 0.2008 | 0.1775 | 0.9322 |
| 14 | O | 0.4077 | 0.5409 | 0.1594 |
| 15 | O | 0.9766 | 0.7759 | 0.7636 |
| 16 | O | 0.0897 | 0.4592 | 0.7976 |
| 17 | S | 0.5444 | 0.2694 | 0.4645 |
| 18 | S | 0.7009 | 0.9194 | 0.4239 |
| 19 | S | 0.4556 | 0.7306 | 0.5355 |
| 20 | S | 0.2991 | 0.0806 | 0.5761 |
| 21 | V | 0.3053 | 0.2162 | 0.1811 |
| 22 | V | 0.4989 | 0.1922 | 0.8617 |
| 23 | V | 0.6947 | 0.7838 | 0.8189 |
| 24 | V | 0.5011 | 0.8078 | 0.1383 |

It was repeated 3×2×2 times, which gives 288 atoms and a box 12.0 Å wide at its narrowest. The time step was 2 fs, set by the lightest atom.

### Heating until it flows

Three independent runs began at 100 K and were heated at 20 K/ps at zero pressure, with the cell free to change size and shape. The first run's table has every element. Each row is a mean over 2 ps. An element's order is the projection of its 20 strongest Bragg amplitudes on those of the crystal at rest, Re Σ F(hkl) F₀(hkl)* / Σ |F₀(hkl)|². Vibration lowers it gently, and melting takes it to 0. Its move is the mean squared shift, in Å², of its atoms' mean positions since two rows before. The order counts as lost from where its mean over the atoms stays under 0.25, which sliding layers or turning groups can bring about too. The box flows from where every element's move stays over 1.5 Å².

| T (K) | Enthalpy (meV/atom) | V (Å³/atom) | B order | O order | S order | V order | Mean order | B move | O move | S move | V move |
| --- | --- | --- | --- | --- | --- | --- | --- | --- | --- | --- | --- |
| 120 | 0.0 | 12.321 | 0.99 | 0.99 | 0.99 | 1.00 | 0.99 | 0.00 | 0.00 | 0.00 | 0.00 |
| 160 | 11.6 | 12.349 | 0.99 | 0.98 | 0.99 | 0.99 | 0.99 | 0.00 | 0.00 | 0.00 | 0.00 |
| 200 | 22.6 | 12.375 | 0.99 | 0.98 | 0.98 | 0.99 | 0.98 | 0.00 | 0.00 | 0.00 | 0.00 |
| 240 | 30.2 | 12.327 | 0.99 | 0.98 | 0.98 | 0.99 | 0.98 | 0.00 | 0.00 | 0.00 | 0.00 |
| 280 | 39.9 | 12.348 | 0.98 | 0.97 | 0.98 | 0.99 | 0.98 | 0.00 | 0.00 | 0.00 | 0.00 |
| 320 | 50.9 | 12.395 | 0.98 | 0.97 | 0.97 | 0.99 | 0.97 | 0.00 | 0.00 | 0.00 | 0.00 |
| 360 | 64.6 | 12.380 | 0.98 | 0.96 | 0.96 | 0.98 | 0.97 | 0.00 | 0.00 | 0.00 | 0.00 |
| 400 | 72.2 | 12.409 | 0.97 | 0.95 | 0.96 | 0.98 | 0.96 | 0.00 | 0.00 | 0.00 | 0.00 |
| 440 | 86.7 | 12.420 | 0.97 | 0.95 | 0.95 | 0.98 | 0.96 | 0.00 | 0.00 | 0.00 | 0.00 |
| 480 | 94.5 | 12.420 | 0.97 | 0.94 | 0.95 | 0.97 | 0.95 | 0.00 | 0.00 | 0.00 | 0.00 |
| 520 | 104.6 | 12.425 | 0.97 | 0.94 | 0.94 | 0.97 | 0.95 | 0.00 | 0.00 | 0.00 | 0.00 |
| 560 | 122.2 | 12.439 | 0.97 | 0.93 | 0.94 | 0.97 | 0.95 | 0.00 | 0.00 | 0.00 | 0.00 |
| 600 | 124.8 | 12.429 | 0.97 | 0.94 | 0.93 | 0.97 | 0.95 | 0.00 | 0.00 | 0.00 | 0.00 |
| 640 | 141.3 | 12.450 | 0.96 | 0.93 | 0.94 | 0.96 | 0.94 | 0.00 | 0.00 | 0.00 | 0.00 |
| 680 | 155.5 | 12.482 | 0.96 | 0.92 | 0.93 | 0.96 | 0.94 | 0.00 | 0.00 | 0.00 | 0.00 |
| 720 | 156.2 | 12.440 | 0.96 | 0.92 | 0.93 | 0.96 | 0.94 | 0.00 | 0.00 | 0.00 | 0.00 |
| 760 | 176.9 | 12.550 | 0.95 | 0.91 | 0.92 | 0.96 | 0.93 | 0.00 | 0.00 | 0.00 | 0.00 |
| 800 | 184.3 | 12.492 | 0.95 | 0.90 | 0.91 | 0.95 | 0.92 | 0.00 | 0.00 | 0.00 | 0.00 |
| 840 | 193.6 | 12.465 | 0.95 | 0.90 | 0.90 | 0.94 | 0.92 | 0.00 | 0.00 | 0.00 | 0.00 |
| 880 | 201.1 | 12.511 | 0.95 | 0.91 | 0.90 | 0.95 | 0.92 | 0.00 | 0.00 | 0.03 | 0.00 |
| 920 | 214.4 | 12.581 | 0.95 | 0.90 | 0.90 | 0.95 | 0.92 | 0.00 | 0.00 | 0.03 | 0.00 |
| 960 | 225.5 | 12.609 | 0.94 | 0.89 | 0.89 | 0.94 | 0.91 | 0.00 | 0.00 | 0.00 | 0.00 |
| 1000 | 228.2 | 12.567 | 0.95 | 0.89 | 0.87 | 0.94 | 0.91 | 0.00 | 0.00 | 0.00 | 0.00 |
| 1040 | 243.0 | 12.628 | 0.94 | 0.89 | 0.88 | 0.94 | 0.91 | 0.00 | 0.00 | 0.00 | 0.00 |
| 1080 | 257.5 | 12.623 | 0.94 | 0.88 | 0.87 | 0.94 | 0.90 | 0.00 | 0.00 | 0.00 | 0.00 |
| 1120 | 272.2 | 12.543 | 0.94 | 0.87 | 0.87 | 0.94 | 0.89 | 0.00 | 0.00 | 0.00 | 0.00 |
| 1160 | 272.8 | 12.618 | 0.94 | 0.87 | 0.87 | 0.94 | 0.89 | 0.00 | 0.00 | 0.00 | 0.00 |
| 1200 | 291.6 | 12.634 | 0.94 | 0.88 | 0.87 | 0.94 | 0.90 | 0.00 | 0.00 | 0.00 | 0.00 |
| 1240 | 322.8 | 12.649 | 0.93 | 0.86 | 0.84 | 0.92 | 0.88 | 0.00 | 0.00 | 0.01 | 0.00 |
| 1280 | 318.9 | 12.696 | 0.92 | 0.85 | 0.85 | 0.93 | 0.88 | 0.00 | 0.00 | 0.02 | 0.00 |
| 1320 | 346.3 | 12.685 | 0.92 | 0.84 | 0.86 | 0.91 | 0.87 | 0.00 | 0.01 | 0.04 | 0.00 |
| 1360 | 327.9 | 12.727 | 0.91 | 0.83 | 0.85 | 0.91 | 0.86 | 0.00 | 0.01 | 0.04 | 0.00 |
| 1400 | 336.7 | 12.745 | 0.92 | 0.85 | 0.83 | 0.92 | 0.87 | 0.00 | 0.00 | 0.01 | 0.00 |
| 1440 | 375.2 | 12.804 | 0.91 | 0.84 | 0.83 | 0.91 | 0.86 | 0.00 | 0.01 | 0.01 | 0.00 |
| 1480 | 356.5 | 12.655 | 0.92 | 0.84 | 0.85 | 0.91 | 0.87 | 0.00 | 0.01 | 0.03 | 0.01 |
| 1520 | 386.9 | 12.816 | 0.91 | 0.83 | 0.83 | 0.90 | 0.85 | 0.01 | 0.01 | 0.02 | 0.00 |
| 1560 | 413.6 | 12.854 | 0.91 | 0.82 | 0.82 | 0.90 | 0.85 | 0.01 | 0.01 | 0.06 | 0.01 |
| 1600 | 416.5 | 12.933 | 0.90 | 0.82 | 0.78 | 0.90 | 0.84 | 0.01 | 0.01 | 0.05 | 0.01 |
| 1640 | 428.5 | 12.930 | 0.90 | 0.82 | 0.81 | 0.89 | 0.84 | 0.01 | 0.01 | 0.05 | 0.01 |
| 1680 | 424.8 | 12.976 | 0.90 | 0.80 | 0.79 | 0.88 | 0.83 | 0.01 | 0.01 | 0.03 | 0.00 |
| 1720 | 455.9 | 12.905 | 0.89 | 0.79 | 0.75 | 0.86 | 0.81 | 0.01 | 0.01 | 0.20 | 0.01 |
| 1760 | 480.5 | 12.892 | 0.87 | 0.77 | 0.73 | 0.85 | 0.79 | 0.01 | 0.02 | 0.19 | 0.01 |
| 1800 | 482.9 | 12.878 | 0.86 | 0.76 | 0.73 | 0.85 | 0.79 | 0.01 | 0.01 | 0.12 | 0.01 |
| 1840 | 503.0 | 13.060 | 0.87 | 0.76 | 0.70 | 0.84 | 0.78 | 0.02 | 0.03 | 0.53 | 0.05 |
| 1880 | 502.5 | 13.156 | 0.85 | 0.75 | 0.68 | 0.84 | 0.77 | 0.02 | 0.02 | 0.26 | 0.04 |
| 1920 | 504.2 | 13.054 | 0.86 | 0.75 | 0.74 | 0.84 | 0.78 | 0.02 | 0.03 | 0.24 | 0.05 |
| 1960 | 532.4 | 13.064 | 0.88 | 0.77 | 0.69 | 0.85 | 0.79 | 0.02 | 0.02 | 0.25 | 0.04 |
| 2000 | 559.0 | 13.092 | 0.85 | 0.73 | 0.67 | 0.83 | 0.76 | 0.02 | 0.03 | 0.66 | 0.02 |
| 2040 | 603.9 | 13.596 | 0.79 | 0.63 | 0.52 | 0.72 | 0.65 | 0.10 | 0.09 | 1.60 | 0.13 |
| 2080 | 624.7 | 14.104 | 0.54 | 0.33 | 0.27 | 0.41 | 0.37 | 0.40 | 0.58 | 3.19 | 0.70 |
| 2120 | 689.7 | 15.329 | 0.20 | 0.07 | 0.08 | 0.10 | 0.10 | 2.17 | 2.83 | 10.22 | 3.29 |
| 2160 | 692.0 | 16.505 | 0.08 | 0.03 | 0.04 | 0.03 | 0.04 | 4.41 | 5.88 | 10.61 | 6.55 |
| 2200 | 729.8 | 17.242 | 0.07 | 0.03 | 0.04 | -0.01 | 0.03 | 4.02 | 7.04 | 15.75 | 8.43 |
| 2240 | 744.9 | 17.928 | 0.09 | 0.03 | 0.04 | 0.01 | 0.04 | 5.92 | 9.21 | 20.18 | 10.71 |
| 2280 | 779.5 | 18.479 | 0.02 | 0.01 | 0.00 | 0.01 | 0.01 | 5.25 | 7.74 | 18.49 | 6.90 |

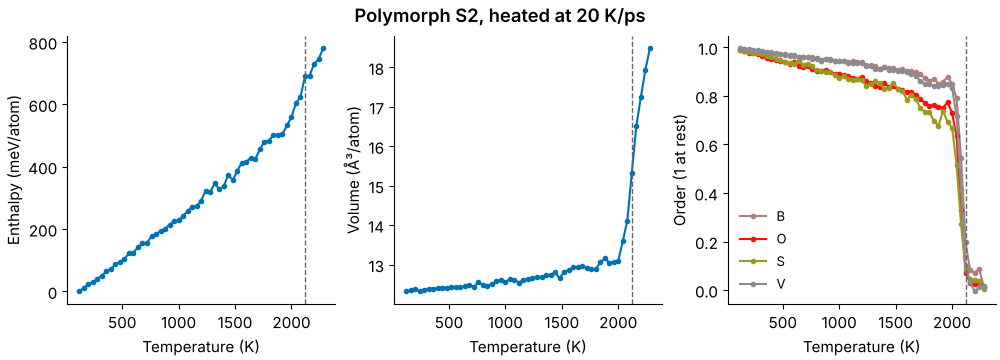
The enthalpy (from the first point), volume and each element's order as polymorph S2 is heated at 20 K/ps in the learned potential. The dashed line, at 2120 K, is where the order's mean over the atoms falls under 0.25 for good.

Heated at 20 K/ps, the crystal lost its order at about 2120 K and flowed from there. A perfect crystal with no surface superheats at this rate, so it would melt below where it flowed.

Another run, with the order's mean over the atoms, and the least move among the elements:

| T (K) | Enthalpy (meV/atom) | V (Å³/atom) | Mean order | Move |
| --- | --- | --- | --- | --- |
| 120 | 0.0 | 12.311 | 0.99 | 0.00 |
| 160 | 10.9 | 12.326 | 0.98 | 0.00 |
| 200 | 21.7 | 12.330 | 0.98 | 0.00 |
| 240 | 34.1 | 12.349 | 0.98 | 0.00 |
| 280 | 43.2 | 12.352 | 0.97 | 0.00 |
| 320 | 52.2 | 12.423 | 0.97 | 0.00 |
| 360 | 61.8 | 12.410 | 0.96 | 0.00 |
| 400 | 73.8 | 12.441 | 0.96 | 0.00 |
| 440 | 82.1 | 12.413 | 0.96 | 0.00 |
| 480 | 97.9 | 12.438 | 0.95 | 0.00 |
| 520 | 106.0 | 12.474 | 0.95 | 0.00 |
| 560 | 120.0 | 12.445 | 0.94 | 0.00 |
| 600 | 125.6 | 12.445 | 0.94 | 0.00 |
| 640 | 137.7 | 12.489 | 0.94 | 0.00 |
| 680 | 147.9 | 12.468 | 0.94 | 0.00 |
| 720 | 162.8 | 12.435 | 0.94 | 0.00 |
| 760 | 172.5 | 12.513 | 0.93 | 0.00 |
| 800 | 188.8 | 12.484 | 0.92 | 0.00 |
| 840 | 192.7 | 12.475 | 0.92 | 0.00 |
| 880 | 192.3 | 12.490 | 0.92 | 0.00 |
| 920 | 219.2 | 12.650 | 0.91 | 0.00 |
| 960 | 225.3 | 12.569 | 0.91 | 0.00 |
| 1000 | 234.0 | 12.605 | 0.91 | 0.00 |
| 1040 | 247.7 | 12.663 | 0.89 | 0.00 |
| 1080 | 253.1 | 12.673 | 0.90 | 0.00 |
| 1120 | 263.8 | 12.649 | 0.90 | 0.00 |
| 1160 | 269.3 | 12.630 | 0.89 | 0.00 |
| 1200 | 281.9 | 12.589 | 0.89 | 0.00 |
| 1240 | 305.8 | 12.620 | 0.88 | 0.00 |
| 1280 | 306.9 | 12.603 | 0.88 | 0.00 |
| 1320 | 317.1 | 12.636 | 0.89 | 0.00 |
| 1360 | 351.0 | 12.799 | 0.86 | 0.00 |
| 1400 | 366.8 | 12.752 | 0.85 | 0.00 |
| 1440 | 370.1 | 12.672 | 0.86 | 0.00 |
| 1480 | 379.6 | 12.762 | 0.85 | 0.00 |
| 1520 | 379.8 | 12.989 | 0.85 | 0.00 |
| 1560 | 395.6 | 12.858 | 0.85 | 0.00 |
| 1600 | 409.2 | 12.800 | 0.84 | 0.00 |
| 1640 | 430.3 | 12.894 | 0.83 | 0.01 |
| 1680 | 438.9 | 13.136 | 0.84 | 0.01 |
| 1720 | 444.3 | 12.989 | 0.83 | 0.01 |
| 1760 | 446.1 | 12.858 | 0.82 | 0.01 |
| 1800 | 491.0 | 13.052 | 0.80 | 0.01 |
| 1840 | 514.2 | 13.228 | 0.77 | 0.02 |
| 1880 | 537.8 | 13.399 | 0.71 | 0.11 |
| 1920 | 559.7 | 13.543 | 0.60 | 0.16 |
| 1960 | 604.0 | 14.146 | 0.41 | 0.66 |
| 2000 | 647.3 | 15.673 | 0.11 | 1.89 |
| 2040 | 672.1 | 16.046 | 0.05 | 2.46 |
| 2080 | 682.2 | 16.695 | 0.02 | 4.28 |
| 2120 | 705.2 | 17.185 | 0.02 | 3.58 |
| 2160 | 710.8 | 16.846 | 0.01 | 3.21 |

Another run, with the order's mean over the atoms, and the least move among the elements:

| T (K) | Enthalpy (meV/atom) | V (Å³/atom) | Mean order | Move |
| --- | --- | --- | --- | --- |
| 120 | 0.0 | 12.328 | 0.99 | 0.00 |
| 160 | 9.6 | 12.360 | 0.99 | 0.00 |
| 200 | 22.2 | 12.385 | 0.98 | 0.00 |
| 240 | 31.7 | 12.390 | 0.98 | 0.00 |
| 280 | 41.7 | 12.410 | 0.98 | 0.00 |
| 320 | 51.7 | 12.356 | 0.97 | 0.00 |
| 360 | 65.1 | 12.387 | 0.97 | 0.00 |
| 400 | 74.8 | 12.467 | 0.96 | 0.00 |
| 440 | 84.7 | 12.438 | 0.96 | 0.00 |
| 480 | 97.2 | 12.433 | 0.95 | 0.00 |
| 520 | 105.7 | 12.419 | 0.96 | 0.00 |
| 560 | 115.9 | 12.453 | 0.95 | 0.00 |
| 600 | 127.6 | 12.442 | 0.94 | 0.00 |
| 640 | 134.1 | 12.448 | 0.94 | 0.00 |
| 680 | 152.1 | 12.466 | 0.93 | 0.00 |
| 720 | 158.3 | 12.544 | 0.93 | 0.00 |
| 760 | 172.6 | 12.485 | 0.92 | 0.00 |
| 800 | 185.7 | 12.449 | 0.92 | 0.00 |
| 840 | 195.4 | 12.554 | 0.92 | 0.00 |
| 880 | 199.5 | 12.561 | 0.92 | 0.00 |
| 920 | 209.7 | 12.545 | 0.91 | 0.00 |
| 960 | 233.6 | 12.681 | 0.91 | 0.00 |
| 1000 | 240.0 | 12.582 | 0.90 | 0.00 |
| 1040 | 244.0 | 12.615 | 0.90 | 0.00 |
| 1080 | 252.3 | 12.610 | 0.90 | 0.00 |
| 1120 | 266.9 | 12.548 | 0.89 | 0.00 |
| 1160 | 270.4 | 12.552 | 0.90 | 0.00 |
| 1200 | 285.3 | 12.638 | 0.89 | 0.00 |
| 1240 | 300.5 | 12.645 | 0.89 | 0.00 |
| 1280 | 311.9 | 12.642 | 0.87 | 0.00 |
| 1320 | 327.7 | 12.606 | 0.87 | 0.00 |
| 1360 | 357.9 | 12.827 | 0.86 | 0.00 |
| 1400 | 338.0 | 12.613 | 0.87 | 0.00 |
| 1440 | 357.8 | 12.765 | 0.86 | 0.00 |
| 1480 | 390.2 | 12.757 | 0.86 | 0.00 |
| 1520 | 389.7 | 12.758 | 0.86 | 0.00 |
| 1560 | 410.8 | 12.828 | 0.84 | 0.01 |
| 1600 | 407.7 | 12.867 | 0.85 | 0.00 |
| 1640 | 425.2 | 12.860 | 0.83 | 0.01 |
| 1680 | 454.9 | 12.887 | 0.83 | 0.01 |
| 1720 | 459.5 | 13.169 | 0.81 | 0.01 |
| 1760 | 481.3 | 13.016 | 0.79 | 0.01 |
| 1800 | 471.1 | 12.781 | 0.80 | 0.01 |
| 1840 | 483.6 | 12.874 | 0.82 | 0.01 |
| 1880 | 496.0 | 12.974 | 0.81 | 0.01 |
| 1920 | 491.9 | 12.872 | 0.82 | 0.01 |
| 1960 | 516.3 | 12.996 | 0.80 | 0.01 |
| 2000 | 551.2 | 13.153 | 0.74 | 0.01 |
| 2040 | 576.0 | 13.413 | 0.70 | 0.03 |
| 2080 | 638.9 | 13.806 | 0.54 | 0.15 |
| 2120 | 652.3 | 14.520 | 0.28 | 0.69 |
| 2160 | 739.7 | 15.864 | 0.06 | 3.86 |
| 2200 | 744.0 | 16.861 | 0.02 | 8.75 |
| 2240 | 750.3 | 17.641 | 0.02 | 6.72 |
| 2280 | 782.2 | 18.218 | 0.01 | 5.51 |
| 2320 | 781.1 | 18.277 | 0.01 | 5.79 |

Read in the same way, the runs give:

| Run | Order lost (K) | Flows (K) |
| --- | --- | --- |
| 1 | 2120 | 2120 |
| 2 | 2000 | 2000 |
| 3 | 2160 | 2160 |

Over 3 independent heating runs the order was lost at 2093 ± 48 K. That error is the runs' scatter, and leaves out the potential's own. It is the standard error of the mean, or half the step between rows if that is larger.

### The crystal beside its own melt

A second copy of the box was melted, and cooled to 1480 K. That melt and the crystal were each followed there for 8 ps at zero pressure. The enthalpy is from the crystal at rest. Errors are from five blocks, and are doubled, since blocks so short are correlated.

|  | Enthalpy (meV/atom) | V (Å³/atom) |
| --- | --- | --- |
| Crystal | 397.4 ± 5.5 | 12.722 ± 0.057 |
| Melt | 529.6 ± 11.7 | 17.247 ± 0.163 |

So the heat of melting at that temperature is 529.6 − 397.4 = 132 ± 13 meV per atom, and the volume changes by 17.247/12.722 − 1 = 36%. A melt that is thick at that temperature may not have had time to settle, which those errors leave out.

A surface takes away the barrier to melting, so such a melt was stacked on a slab of the crystal 33.4 Å thick, cut across the c axis where that leaves the least dipole. That gave 864 atoms, 57.4 Å long, with two interfaces of 218 Å². Copies settled for 4 ps at each temperature and then ran for 40 ps at zero pressure. Melting takes up heat and freezing gives it out, so the enthalpy shows which side grows. The table has it in meV per atom, from the mean of each run's first three values.

| Time (ps) | 1190 K | 1340 K | 1480 K | 1630 K | 1780 K | 1930 K |
| --- | --- | --- | --- | --- | --- | --- |
| 1 | 1.5 | 7.2 | 0.9 | 2.8 | -6.4 | -19.2 |
| 3 | -1.2 | -2.0 | -3.8 | 0.4 | -0.7 | -1.0 |
| 5 | -0.4 | -5.2 | 2.9 | -3.2 | 7.1 | 20.2 |
| 7 | -10.0 | -2.8 | -1.3 | -11.5 | 17.3 | 23.4 |
| 9 | -2.1 | 2.0 | -7.1 | -8.4 | 29.4 | 19.1 |
| 11 | 2.7 | 7.4 | -1.4 | -2.2 | 35.2 | 26.9 |
| 13 | -5.5 | -4.2 | 6.9 | -0.3 | 33.4 | 23.2 |
| 15 | -9.3 | 4.3 | 4.9 | 8.7 | 14.3 | 27.0 |
| 17 | -7.6 | 7.8 | -0.4 | 9.4 | 26.9 | 27.2 |
| 19 | -1.4 | 6.5 | 3.2 | -3.3 | 36.1 | 32.6 |
| 21 | -6.9 | 8.9 | 5.3 | 16.1 | 35.2 | 26.9 |
| 23 | -10.5 | 6.3 | -0.2 | 17.0 | 41.1 | 21.1 |
| 25 | -4.2 | 3.9 | 5.9 | -2.8 | 30.3 | 25.0 |
| 27 | -7.0 | 4.2 | -1.7 | 8.3 | 19.8 | 25.3 |
| 29 | -8.5 | -3.5 | 0.1 | 14.7 | 32.0 | 27.1 |
| 31 | -16.7 | 0.1 | 3.9 | 16.1 | 33.9 | 29.7 |
| 33 | -13.2 | -3.8 | 1.6 | 36.5 | 39.6 | 22.0 |
| 35 | -10.0 | 1.6 | 2.3 | 20.2 | 37.3 | 27.2 |
| 37 | -11.7 | 0.4 | 5.1 | 23.6 | 44.5 | 33.3 |
| 39 | -13.2 | -12.2 | 1.7 | 32.2 | 39.7 | 33.2 |

The mean of the last three values, over the heat of melting of 132 meV per atom, is the run's rise, which is about the share of the box that melted between those times. It misses what melted sooner, so it can be small in a hot run whose slab has gone. Its error is from the scatter between successive values, taken 1.6 times since they are correlated. The table also gives the share of each element's atoms in the slab that ended within 1.5 Å of where they began, and the share of the melt's atoms within 0.7 Å of the crystal's lattice, carried on beyond its faces, at the start and at the end. A run melts if its rise is over 6% and over twice its error. If instead no element kept 30% of its places, its slab counts as gone, by melting while it settled, provided that a colder run melted. Otherwise it has only left its places, as sliding would do too. It grows if half the melt ends on the lattice, or if the enthalpy fell by 6% and the share on the lattice rose by 10 points, since a cold melt also gives out heat by relaxing.

| T (K) | Rise (%) | B kept (%) | O kept (%) | S kept (%) | V kept (%) | Melt on the lattice (%) | Verdict |
| --- | --- | --- | --- | --- | --- | --- | --- |
| 1190 | -9 ± 4 | 91 | 87 | 78 | 91 | 4 to 4 | steady |
| 1340 | -3 ± 4 | 78 | 77 | 61 | 75 | 3 to 3 | steady |
| 1480 | 2 ± 3 | 76 | 76 | 56 | 75 | 3 to 5 | steady |
| 1630 | 19 ± 7 | 50 | 50 | 32 | 50 | 2 to 3 | melts |
| 1780 | 31 ± 6 | 8 | 6 | 1 | 5 | 1 to 3 | melts |
| 1930 | 24 ± 5 | 0 | 0 | 0 | 1 | 2 to 2 | melts |

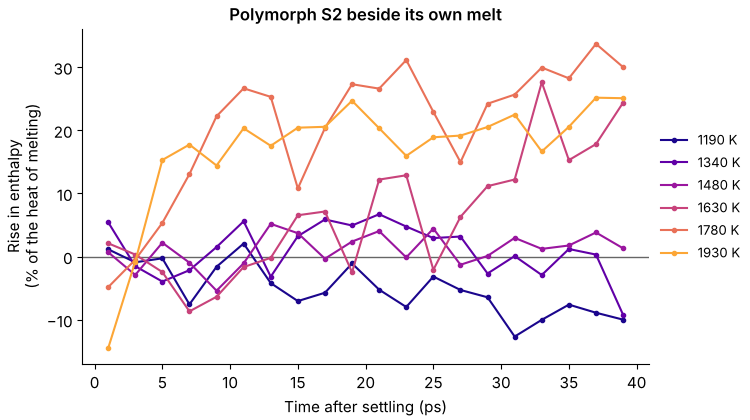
The enthalpy of a box of polymorph S2 and its melt against time, at 6 temperatures, from each run's start and as a share of the heat of melting. A rising line is melting, and a falling one is growth or a relaxing melt. A level line is a slab that neither melts nor grows, or one that has already gone.

Beside its own melt it melted from 1630 K, and at 1480 K did not clearly melt in 40 ps. It was never seen to grow, so the melting point may be well below 1630 K, and below runs in which the slab stood. A complex crystal grows far more slowly than it melts, and a slab this thin can melt a little below the bulk. This is melting to a liquid of the same composition, and a real sample may first split into other compounds, which takes longer than any of these runs.

### Runs at fixed temperatures

Independent runs began from the crystal at rest. Each settled for 10 ps and was measured for 20 ps at zero pressure, and then ran for 20 ps in its mean cell with a weak thermostat, so that the vibrations are undisturbed. The temperatures were chosen from the runs above. The enthalpy is measured from the crystal at rest, and errors are from five blocks.

| T set (K) | T found (K) | Enthalpy (meV/atom) | V (Å³/atom) | a (Å) | b (Å) | c (Å) | α (°) | β (°) | γ (°) |
| --- | --- | --- | --- | --- | --- | --- | --- | --- | --- |
| 300 | 304 | 80.1 ± 0.8 | 12.396 ± 0.011 | 5.981 ± 0.005 | 6.427 ± 0.004 | 8.400 ± 0.006 | 91.05 ± 0.16 | 100.91 ± 0.12 | 109.59 ± 0.04 |
| 600 | 594 | 157.9 ± 1.5 | 12.478 ± 0.028 | 5.985 ± 0.008 | 6.429 ± 0.006 | 8.434 ± 0.014 | 91.20 ± 0.23 | 100.63 ± 0.18 | 109.48 ± 0.05 |
| 900 | 896 | 241.0 ± 3.5 | 12.591 ± 0.014 | 6.003 ± 0.007 | 6.429 ± 0.007 | 8.504 ± 0.005 | 90.60 ± 0.10 | 101.04 ± 0.25 | 109.72 ± 0.05 |
| 1200 | 1191 | 323.5 ± 3.4 | 12.680 ± 0.027 | 6.029 ± 0.007 | 6.433 ± 0.005 | 8.543 ± 0.018 | 91.46 ± 0.22 | 101.14 ± 0.20 | 109.79 ± 0.14 |
| 1500 | 1492 | 409.4 ± 3.5 | 12.795 ± 0.031 | 6.033 ± 0.008 | 6.453 ± 0.016 | 8.576 ± 0.022 | 90.78 ± 0.16 | 100.62 ± 0.27 | 110.06 ± 0.09 |

A run that is still changing shows a drift. These are successive tenths of each measured stretch, as the enthalpy in meV per atom and V in Å³ per atom.

| Tenth | 300 K | 600 K | 900 K | 1200 K | 1500 K |
| --- | --- | --- | --- | --- | --- |
| 1 | 82.9, 12.439 | 159.0, 12.365 | 245.5, 12.597 | 308.2, 12.658 | 402.9, 12.771 |
| 2 | 83.2, 12.411 | 148.7, 12.376 | 232.2, 12.629 | 322.3, 12.711 | 413.6, 12.903 |
| 3 | 81.0, 12.407 | 160.2, 12.441 | 228.1, 12.492 | 327.4, 12.621 | 415.4, 13.013 |
| 4 | 78.1, 12.363 | 163.0, 12.559 | 232.9, 12.590 | 337.3, 12.699 | 423.6, 12.718 |
| 5 | 78.7, 12.427 | 156.6, 12.528 | 250.1, 12.539 | 333.2, 12.569 | 399.3, 12.806 |
| 6 | 77.5, 12.402 | 158.2, 12.548 | 254.6, 12.623 | 328.7, 12.658 | 401.0, 12.675 |
| 7 | 79.6, 12.423 | 154.6, 12.465 | 241.9, 12.630 | 319.3, 12.827 | 412.4, 12.852 |
| 8 | 79.2, 12.356 | 156.9, 12.502 | 243.4, 12.566 | 320.1, 12.730 | 416.7, 12.801 |
| 9 | 81.4, 12.356 | 161.4, 12.512 | 242.1, 12.584 | 315.1, 12.596 | 404.6, 12.698 |
| 10 | 79.2, 12.376 | 160.6, 12.480 | 239.1, 12.659 | 323.6, 12.733 | 404.5, 12.712 |

Straight lines were put through the runs at 300, 600, 900 and 1200 K. They take the two coldest runs, and further ones for as long as the framework stands, no element diffuses and the relaxed frame stays within 3 meV per atom of the coldest's (below). A line's slope is Σ (T − T̄) y / Σ (T − T̄)², where T is the temperature found and Σ (T − T̄)² = 438993 K². With y = ln V, the volume's expansion is 11.421/438993 = 26 ± 2 × 10⁻⁶/K. The same for a, b and c gives 9 ± 2, 1 ± 1 and 20 ± 2 × 10⁻⁶/K. With y the enthalpy in meV, the heat capacity is 120512/438993 = 0.2745 meV/K per atom, or 3.19 ± 0.04 k. The errors are from the blocks' errors, or from the points' scatter about the line where that is larger. These are means over that range with classical nuclei, and a classical harmonic crystal has exactly 3 k.

### Whether it survives

The last frame of each run was relaxed at 0 K, cell and all. A crystal that only vibrated returns to its starting energy, one that gathered defects ends above it, and an end below it is a lower structure or distortion that this box can hold. The framework counts as standing if the order's mean over the atoms is over 0.2 and some element's is over 0.3.

| T (K) | B order | O order | S order | V order | Mean order | Relaxed energy (meV/atom) | Relaxed V (Å³/atom) | Atoms off their sites |
| --- | --- | --- | --- | --- | --- | --- | --- | --- |
| 300 | 0.98 | 0.96 | 0.96 | 0.98 | 0.97 | 0.0 | 12.283 | 0 |
| 600 | 0.96 | 0.93 | 0.93 | 0.97 | 0.94 | 1.9 | 12.266 | 0 |
| 900 | 0.94 | 0.90 | 0.90 | 0.95 | 0.91 | 2.2 | 12.261 | 0 |
| 1200 | 0.93 | 0.86 | 0.84 | 0.92 | 0.88 | 1.7 | 12.209 | 0 |
| 1500 | 0.90 | 0.83 | 0.82 | 0.91 | 0.85 | 4.1 | 12.242 | 0 |

The framework stood for 50 ps at 300, 600, 900, 1200 and 1500 K. Relaxed at 0 K, the last frame from 300 K returned to the starting structure. That from 1500 K ended 4.1 meV per atom above the starting structure, with every atom near a starting site, and 600, 900 and 1200 K gave a higher state too. No element's own diffusion was resolved while the framework stood.

### Thermal motion

The atoms' paths were followed over the last 40 ps of each run.

The mean squared displacement of B, in Å²:

| Time (ps) | 300 K | 600 K | 900 K | 1200 K | 1500 K |
| --- | --- | --- | --- | --- | --- |
| 0.05 | 0.019 | 0.039 | 0.059 | 0.080 | 0.102 |
| 0.10 | 0.031 | 0.064 | 0.096 | 0.128 | 0.168 |
| 0.15 | 0.035 | 0.070 | 0.104 | 0.137 | 0.181 |
| 0.25 | 0.034 | 0.072 | 0.107 | 0.137 | 0.190 |
| 0.45 | 0.031 | 0.063 | 0.096 | 0.129 | 0.183 |
| 0.75 | 0.027 | 0.058 | 0.087 | 0.118 | 0.161 |
| 1.35 | 0.029 | 0.060 | 0.094 | 0.126 | 0.184 |
| 2.30 | 0.027 | 0.060 | 0.091 | 0.119 | 0.175 |
| 4.00 | 0.031 | 0.061 | 0.094 | 0.129 | 0.174 |
| 6.00 | 0.030 | 0.064 | 0.100 | 0.117 | 0.178 |
| 8.00 | 0.028 | 0.060 | 0.100 | 0.125 | 0.159 |
| 10.00 | 0.029 | 0.063 | 0.093 | 0.123 | 0.184 |
| 12.00 | 0.032 | 0.059 | 0.094 | 0.122 | 0.165 |
| 14.00 | 0.029 | 0.063 | 0.095 | 0.124 | 0.181 |
| 16.00 | 0.028 | 0.064 | 0.102 | 0.132 | 0.170 |

The mean squared displacement of O, in Å²:

| Time (ps) | 300 K | 600 K | 900 K | 1200 K | 1500 K |
| --- | --- | --- | --- | --- | --- |
| 0.05 | 0.040 | 0.080 | 0.121 | 0.165 | 0.205 |
| 0.10 | 0.058 | 0.116 | 0.173 | 0.231 | 0.294 |
| 0.15 | 0.062 | 0.122 | 0.181 | 0.239 | 0.306 |
| 0.25 | 0.056 | 0.119 | 0.176 | 0.228 | 0.302 |
| 0.45 | 0.052 | 0.104 | 0.159 | 0.215 | 0.289 |
| 0.75 | 0.048 | 0.101 | 0.151 | 0.205 | 0.267 |
| 1.35 | 0.050 | 0.104 | 0.158 | 0.211 | 0.289 |
| 2.30 | 0.049 | 0.105 | 0.154 | 0.204 | 0.284 |
| 4.00 | 0.055 | 0.105 | 0.160 | 0.215 | 0.284 |
| 6.00 | 0.051 | 0.109 | 0.168 | 0.205 | 0.281 |
| 8.00 | 0.051 | 0.105 | 0.166 | 0.209 | 0.265 |
| 10.00 | 0.051 | 0.109 | 0.159 | 0.213 | 0.295 |
| 12.00 | 0.055 | 0.103 | 0.158 | 0.209 | 0.275 |
| 14.00 | 0.052 | 0.108 | 0.161 | 0.210 | 0.290 |
| 16.00 | 0.051 | 0.103 | 0.174 | 0.219 | 0.280 |

The mean squared displacement of S, in Å²:

| Time (ps) | 300 K | 600 K | 900 K | 1200 K | 1500 K |
| --- | --- | --- | --- | --- | --- |
| 0.05 | 0.036 | 0.073 | 0.110 | 0.150 | 0.184 |
| 0.10 | 0.070 | 0.144 | 0.220 | 0.305 | 0.388 |
| 0.15 | 0.089 | 0.183 | 0.274 | 0.371 | 0.484 |
| 0.25 | 0.073 | 0.150 | 0.228 | 0.307 | 0.429 |
| 0.45 | 0.068 | 0.129 | 0.186 | 0.261 | 0.339 |
| 0.75 | 0.065 | 0.139 | 0.201 | 0.281 | 0.377 |
| 1.35 | 0.069 | 0.137 | 0.200 | 0.267 | 0.378 |
| 2.30 | 0.061 | 0.132 | 0.198 | 0.275 | 0.409 |
| 4.00 | 0.070 | 0.130 | 0.206 | 0.304 | 0.433 |
| 6.00 | 0.066 | 0.135 | 0.218 | 0.300 | 0.447 |
| 8.00 | 0.064 | 0.126 | 0.218 | 0.303 | 0.436 |
| 10.00 | 0.065 | 0.124 | 0.211 | 0.326 | 0.444 |
| 12.00 | 0.067 | 0.127 | 0.204 | 0.311 | 0.428 |
| 14.00 | 0.063 | 0.125 | 0.227 | 0.295 | 0.441 |
| 16.00 | 0.063 | 0.124 | 0.235 | 0.325 | 0.424 |

The mean squared displacement of V, in Å²:

| Time (ps) | 300 K | 600 K | 900 K | 1200 K | 1500 K |
| --- | --- | --- | --- | --- | --- |
| 0.05 | 0.020 | 0.041 | 0.063 | 0.087 | 0.110 |
| 0.10 | 0.029 | 0.061 | 0.098 | 0.139 | 0.186 |
| 0.15 | 0.031 | 0.065 | 0.107 | 0.152 | 0.208 |
| 0.25 | 0.029 | 0.063 | 0.102 | 0.141 | 0.197 |
| 0.45 | 0.030 | 0.062 | 0.100 | 0.140 | 0.196 |
| 0.75 | 0.022 | 0.052 | 0.087 | 0.126 | 0.171 |
| 1.35 | 0.025 | 0.057 | 0.095 | 0.135 | 0.193 |
| 2.30 | 0.023 | 0.055 | 0.090 | 0.127 | 0.188 |
| 4.00 | 0.028 | 0.060 | 0.093 | 0.136 | 0.189 |
| 6.00 | 0.025 | 0.060 | 0.099 | 0.126 | 0.199 |
| 8.00 | 0.024 | 0.056 | 0.094 | 0.127 | 0.177 |
| 10.00 | 0.026 | 0.056 | 0.096 | 0.129 | 0.201 |
| 12.00 | 0.030 | 0.060 | 0.089 | 0.128 | 0.177 |
| 14.00 | 0.023 | 0.062 | 0.099 | 0.119 | 0.186 |
| 16.00 | 0.024 | 0.061 | 0.103 | 0.126 | 0.184 |

U is the variance of an atom's position along one direction, for the atoms that kept to one site, with their mean position over each picosecond within 1 Å of it, and B = 8π²U is the thermal factor that diffraction would measure. Their errors are from the scatter among copies of one site, and from how far the run was off its temperature, and are doubled, since the copies don't move independently. The counts and the furthest move compare an atom's mean position in the last picosecond with that in the first, so they leave out vibration and fast turning. D is a sixth of the slope of the mean squared displacement, between a tenth and four tenths of the run. It is resolved if it's over three times its error, from resampling the atoms, and ten atoms went beyond 2 Å, or if it's over twice its error and five went beyond 6 Å. The element then diffuses if two went beyond 6 Å, and otherwise D is an upper limit. Short of that, it changes place if any atom went beyond 2 Å, and strays if over a quarter of its atoms didn't keep to one site. Otherwise it vibrates, off its site if half its atoms ended over 0.5 Å from any.

| T (K) | Element | Atoms | Kept one site | Median from a site (Å) | U (Å²) | B (Å²) | Over 2 Å | Over 6 Å | Furthest (Å) | D (cm²/s) | Verdict |
| --- | --- | --- | --- | --- | --- | --- | --- | --- | --- | --- | --- |
| 300 | B | 48 | 48 | 0.03 | 0.0050 ± 0.0001 | 0.40 ± 0.01 | 0 | 0 | 0.1 | not resolved | vibrates |
| 300 | O | 144 | 144 | 0.02 | 0.0088 ± 0.0003 | 0.70 ± 0.02 | 0 | 0 | 0.2 | not resolved | vibrates |
| 300 | S | 48 | 48 | 0.02 | 0.0107 ± 0.0003 | 0.85 ± 0.03 | 0 | 0 | 0.1 | not resolved | vibrates |
| 300 | V | 48 | 48 | 0.02 | 0.0044 ± 0.0001 | 0.35 ± 0.01 | 0 | 0 | 0.1 | not resolved | vibrates |
| 600 | B | 48 | 48 | 0.05 | 0.0105 ± 0.0003 | 0.83 ± 0.02 | 0 | 0 | 0.1 | not resolved | vibrates |
| 600 | O | 144 | 144 | 0.04 | 0.0179 ± 0.0004 | 1.42 ± 0.04 | 0 | 0 | 0.3 | not resolved | vibrates |
| 600 | S | 48 | 48 | 0.04 | 0.0216 ± 0.0006 | 1.71 ± 0.05 | 0 | 0 | 0.1 | not resolved | vibrates |
| 600 | V | 48 | 48 | 0.03 | 0.0098 ± 0.0003 | 0.77 ± 0.02 | 0 | 0 | 0.1 | not resolved | vibrates |
| 900 | B | 48 | 48 | 0.06 | 0.0158 ± 0.0002 | 1.25 ± 0.02 | 0 | 0 | 0.1 | not resolved | vibrates |
| 900 | O | 144 | 144 | 0.06 | 0.0267 ± 0.0004 | 2.11 ± 0.03 | 0 | 0 | 0.2 | not resolved | vibrates |
| 900 | S | 48 | 48 | 0.05 | 0.0353 ± 0.0015 | 2.79 ± 0.12 | 0 | 0 | 0.5 | not resolved | vibrates |
| 900 | V | 48 | 48 | 0.05 | 0.0159 ± 0.0002 | 1.25 ± 0.02 | 0 | 0 | 0.1 | not resolved | vibrates |
| 1200 | B | 48 | 48 | 0.06 | 0.0209 ± 0.0004 | 1.65 ± 0.03 | 0 | 0 | 0.1 | not resolved | vibrates |
| 1200 | O | 144 | 144 | 0.06 | 0.0354 ± 0.0007 | 2.79 ± 0.05 | 0 | 0 | 0.3 | not resolved | vibrates |
| 1200 | S | 48 | 48 | 0.24 | 0.0517 ± 0.0015 | 4.09 ± 0.12 | 0 | 0 | 0.6 | not resolved | vibrates |
| 1200 | V | 48 | 48 | 0.09 | 0.0222 ± 0.0004 | 1.75 ± 0.03 | 0 | 0 | 0.1 | not resolved | vibrates |
| 1500 | B | 48 | 48 | 0.08 | 0.0288 ± 0.0004 | 2.28 ± 0.03 | 0 | 0 | 0.2 | not resolved | vibrates |
| 1500 | O | 144 | 144 | 0.08 | 0.0468 ± 0.0007 | 3.69 ± 0.06 | 0 | 0 | 0.3 | not resolved | vibrates |
| 1500 | S | 48 | 46 | 0.09 | 0.0671 ± 0.0016 | 5.30 ± 0.13 | 0 | 0 | 0.5 | not resolved | vibrates |
| 1500 | V | 48 | 48 | 0.08 | 0.0307 ± 0.0005 | 2.42 ± 0.04 | 0 | 0 | 0.2 | not resolved | vibrates |

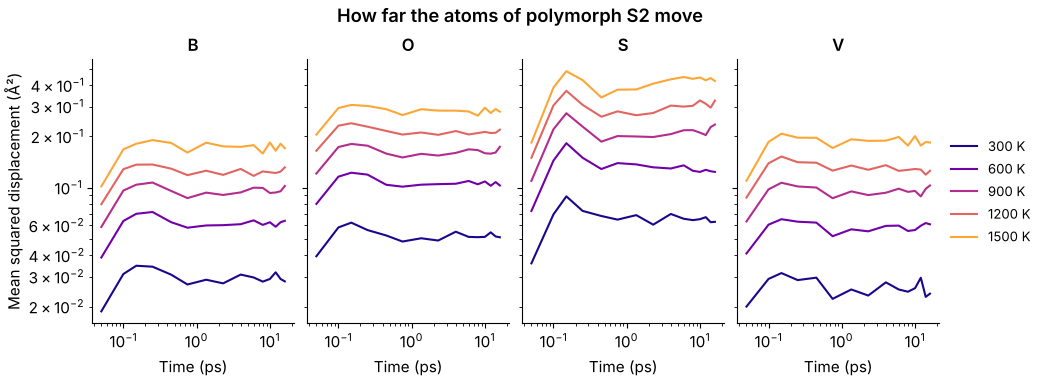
Each element's mean squared displacement against time in polymorph S2, with no defects put in. A level line is bounded motion, such as vibration or a group's turning, and one that keeps rising is hopping, diffusion or the sliding of layers or chains.

### Radial distributions

g(r) is the density of one element's atoms at a distance r from another's, over their mean density. It was gathered in the mean cell in steps of 0.05 Å, and is printed in steps of 0.1 Å from the first that isn't empty.

At 300 K:

| r (Å) | B–B | B–O | B–S | B–V | O–O | O–S | O–V | S–S | S–V | V–V |
| --- | --- | --- | --- | --- | --- | --- | --- | --- | --- | --- |
| 1.25 | 0 | 0.55 | 0 | 0 | 0 | 0 | 0 | 0 | 0 | 0 |
| 1.35 | 0 | 24.58 | 0 | 0 | 0 | 0 | 0 | 0 | 0 | 0 |
| 1.45 | 0 | 6.30 | 0 | 0 | 0 | 0 | 0 | 0 | 0 | 0 |
| 1.55 | 0 | 0.04 | 0 | 0 | 0 | 0 | 0.28 | 0 | 0 | 0 |
| 1.65 | 0 | 0 | 0 | 0 | 0 | 0 | 3.33 | 0 | 0 | 0 |
| 1.75 | 0 | 0 | 0 | 0 | 0 | 0 | 0.38 | 0 | 0 | 0 |
| 1.85 | 0 | 0 | 0 | 0 | 0 | 0 | 2.80 | 0.38 | 0 | 0 |
| 1.95 | 0 | 0 | 0 | 0 | 0 | 0 | 5.84 | 11.03 | 0 | 0 |
| 2.05 | 0 | 0 | 0 | 0 | 0 | 0 | 7.44 | 3.76 | 0 | 0 |
| 2.15 | 0 | 0 | 0 | 0 | 0 | 0 | 3.04 | 0.01 | 0 | 0 |
| 2.25 | 0 | 0 | 0 | 0 | 0.49 | 0 | 1.12 | 0.03 | 0.04 | 0 |
| 2.35 | 0 | 0 | 0 | 0 | 4.48 | 0 | 0.66 | 0.23 | 1.91 | 0 |
| 2.45 | 0.03 | 0 | 0 | 0 | 2.03 | 0 | 0.16 | 0.57 | 5.39 | 0 |
| 2.55 | 1.40 | 0 | 0 | 0 | 0.86 | 0 | 0.04 | 1.09 | 2.26 | 0 |
| 2.65 | 5.59 | 0 | 0 | 0 | 2.58 | 0.02 | 0 | 1.73 | 0.20 | 0 |
| 2.75 | 1.40 | 0.01 | 0 | 0.05 | 3.08 | 0.08 | 0 | 1.63 | 0.01 | 0 |
| 2.85 | 0.05 | 0.11 | 0 | 1.71 | 2.91 | 0.34 | 0 | 1.28 | 0 | 0 |
| 2.95 | 0.33 | 0.57 | 0.06 | 8.93 | 2.44 | 0.83 | 0.03 | 0.93 | 0 | 0.10 |
| 3.05 | 1.30 | 1.50 | 0.38 | 8.66 | 1.55 | 1.70 | 0.17 | 0.65 | 0 | 1.49 |
| 3.15 | 1.79 | 2.59 | 1.26 | 4.13 | 0.85 | 2.69 | 0.53 | 1.02 | 0.02 | 4.21 |
| 3.25 | 1.65 | 2.77 | 2.24 | 1.75 | 0.54 | 2.89 | 0.91 | 2.40 | 0.21 | 4.24 |
| 3.35 | 0.61 | 2.30 | 1.99 | 0.41 | 0.36 | 2.24 | 1.10 | 3.64 | 1.35 | 2.08 |
| 3.45 | 0.13 | 2.41 | 1.21 | 0.01 | 0.26 | 1.35 | 1.38 | 2.62 | 2.15 | 1.46 |
| 3.55 | 0.02 | 2.58 | 0.63 | 0 | 0.20 | 0.92 | 1.68 | 0.67 | 1.13 | 1.99 |
| 3.65 | 0 | 1.14 | 0.28 | 0 | 0.18 | 0.69 | 2.19 | 0.17 | 0.42 | 2.62 |
| 3.75 | 0.09 | 0.66 | 0.34 | 0 | 0.28 | 0.66 | 2.01 | 0.35 | 0.91 | 0.36 |
| 3.85 | 0.73 | 1.64 | 0.88 | 0.02 | 0.75 | 0.65 | 1.11 | 0.61 | 1.27 | 0.01 |
| 3.95 | 2.09 | 1.96 | 1.25 | 0.18 | 1.33 | 0.56 | 1.07 | 0.84 | 1.11 | 0 |
| 4.05 | 2.82 | 1.07 | 1.11 | 1.05 | 1.21 | 0.43 | 1.54 | 0.81 | 0.83 | 0.01 |
| 4.15 | 2.03 | 0.38 | 1.32 | 1.98 | 1.02 | 0.37 | 1.58 | 0.52 | 0.74 | 0.07 |
| 4.25 | 0.97 | 0.07 | 1.95 | 2.10 | 0.93 | 0.38 | 1.33 | 0.31 | 0.82 | 0.41 |
| 4.35 | 0.21 | 0.10 | 2.19 | 2.46 | 0.85 | 0.57 | 0.68 | 0.12 | 1.25 | 0.77 |
| 4.45 | 0.03 | 0.22 | 1.96 | 2.32 | 1.12 | 1.01 | 0.72 | 0.11 | 1.91 | 1.24 |
| 4.55 | 0 | 0.34 | 1.39 | 1.64 | 1.49 | 1.19 | 1.03 | 0.38 | 1.98 | 1.92 |
| 4.65 | 0 | 0.49 | 0.91 | 0.67 | 1.34 | 1.16 | 1.27 | 0.77 | 1.32 | 1.15 |
| 4.75 | 0 | 0.84 | 0.78 | 0.14 | 1.06 | 0.96 | 0.93 | 1.01 | 0.47 | 0.28 |
| 4.85 | 0 | 1.12 | 0.88 | 0.06 | 1.11 | 0.95 | 0.56 | 0.93 | 0.18 | 0.27 |
| 4.95 | 0.25 | 1.18 | 1.12 | 0.33 | 1.42 | 1.14 | 0.35 | 0.82 | 0.56 | 1.13 |
| 5.05 | 1.26 | 0.88 | 1.15 | 0.55 | 1.35 | 1.31 | 0.19 | 0.75 | 1.31 | 1.51 |
| 5.15 | 1.74 | 0.77 | 1.10 | 0.29 | 1.03 | 1.42 | 0.31 | 0.77 | 1.53 | 0.55 |
| 5.25 | 1.67 | 0.80 | 1.16 | 0.31 | 0.74 | 1.59 | 0.56 | 0.62 | 0.77 | 0.17 |
| 5.35 | 0.88 | 0.76 | 1.45 | 0.69 | 0.63 | 1.64 | 0.68 | 0.64 | 0.29 | 0.41 |
| 5.45 | 0.97 | 0.70 | 1.57 | 1.01 | 0.54 | 1.60 | 0.90 | 0.76 | 0.16 | 0.50 |
| 5.55 | 1.32 | 0.81 | 1.21 | 0.78 | 0.47 | 1.38 | 1.23 | 0.72 | 0.21 | 0.75 |
| 5.65 | 0.86 | 1.01 | 1.24 | 0.48 | 0.51 | 1.17 | 1.38 | 0.68 | 0.29 | 0.78 |
| 5.75 | 0.52 | 1.21 | 1.03 | 0.84 | 0.59 | 1.01 | 1.02 | 0.72 | 0.32 | 0.36 |
| 5.85 | 1.02 | 1.26 | 0.82 | 0.90 | 0.70 | 0.88 | 0.91 | 0.99 | 0.59 | 0.75 |
| 5.95 | 2.24 | 1.32 | 0.83 | 0.51 | 0.94 | 0.90 | 0.99 | 1.20 | 0.89 | 2.13 |

At 600 K:

| r (Å) | B–B | B–O | B–S | B–V | O–O | O–S | O–V | S–S | S–V | V–V |
| --- | --- | --- | --- | --- | --- | --- | --- | --- | --- | --- |
| 1.25 | 0 | 1.77 | 0 | 0 | 0 | 0 | 0 | 0 | 0 | 0 |
| 1.35 | 0 | 21.44 | 0 | 0 | 0 | 0 | 0 | 0 | 0 | 0 |
| 1.45 | 0 | 8.00 | 0 | 0 | 0 | 0 | 0 | 0 | 0 | 0 |
| 1.55 | 0 | 0.37 | 0 | 0 | 0 | 0 | 0.58 | 0 | 0 | 0 |
| 1.65 | 0 | 0.01 | 0 | 0 | 0 | 0 | 2.66 | 0 | 0 | 0 |
| 1.75 | 0 | 0 | 0 | 0 | 0 | 0 | 1.01 | 0 | 0 | 0 |
| 1.85 | 0 | 0 | 0 | 0 | 0 | 0 | 2.92 | 0.76 | 0 | 0 |
| 1.95 | 0 | 0 | 0 | 0 | 0 | 0 | 5.79 | 9.46 | 0 | 0 |
| 2.05 | 0 | 0 | 0 | 0 | 0 | 0 | 6.04 | 4.75 | 0 | 0 |
| 2.15 | 0 | 0 | 0 | 0 | 0.03 | 0 | 3.57 | 0.24 | 0.02 | 0 |
| 2.25 | 0 | 0 | 0 | 0 | 0.91 | 0 | 1.52 | 0.26 | 0.37 | 0 |
| 2.35 | 0 | 0 | 0 | 0 | 3.65 | 0 | 0.64 | 0.53 | 2.28 | 0 |
| 2.45 | 0.29 | 0 | 0 | 0 | 2.47 | 0 | 0.28 | 0.74 | 3.91 | 0 |
| 2.55 | 1.71 | 0 | 0 | 0 | 1.35 | 0.01 | 0.08 | 1.00 | 2.42 | 0 |
| 2.65 | 4.35 | 0.02 | 0 | 0.02 | 2.30 | 0.07 | 0.03 | 1.33 | 0.66 | 0 |
| 2.75 | 2.00 | 0.10 | 0 | 0.36 | 2.87 | 0.18 | 0.01 | 1.10 | 0.13 | 0 |
| 2.85 | 0.38 | 0.29 | 0.05 | 2.80 | 2.77 | 0.43 | 0.02 | 1.17 | 0.02 | 0.03 |
| 2.95 | 0.72 | 0.80 | 0.17 | 7.22 | 2.31 | 1.01 | 0.08 | 0.99 | 0 | 0.31 |
| 3.05 | 1.41 | 1.58 | 0.55 | 7.82 | 1.54 | 1.72 | 0.24 | 1.05 | 0.01 | 1.87 |
| 3.15 | 1.67 | 2.20 | 1.11 | 4.53 | 0.97 | 2.24 | 0.57 | 1.54 | 0.07 | 3.41 |
| 3.25 | 1.09 | 2.46 | 1.69 | 2.07 | 0.65 | 2.44 | 0.89 | 2.26 | 0.41 | 3.68 |
| 3.35 | 0.61 | 2.44 | 1.65 | 0.73 | 0.43 | 2.07 | 1.18 | 2.73 | 1.19 | 2.58 |
| 3.45 | 0.21 | 2.53 | 1.35 | 0.16 | 0.31 | 1.50 | 1.38 | 2.44 | 1.52 | 1.61 |
| 3.55 | 0.04 | 2.33 | 0.83 | 0.03 | 0.28 | 1.04 | 1.62 | 1.13 | 1.29 | 2.25 |
| 3.65 | 0.04 | 1.40 | 0.49 | 0 | 0.27 | 0.80 | 1.86 | 0.68 | 0.95 | 2.08 |
| 3.75 | 0.32 | 0.96 | 0.45 | 0.02 | 0.41 | 0.66 | 1.70 | 0.49 | 0.84 | 0.71 |
| 3.85 | 1.01 | 1.34 | 0.77 | 0.08 | 0.78 | 0.60 | 1.43 | 0.49 | 1.04 | 0.09 |
| 3.95 | 2.04 | 1.65 | 0.94 | 0.37 | 1.14 | 0.60 | 1.28 | 0.66 | 1.08 | 0 |
| 4.05 | 2.48 | 1.17 | 1.20 | 0.98 | 1.11 | 0.48 | 1.47 | 0.64 | 0.95 | 0.02 |
| 4.15 | 1.81 | 0.51 | 1.43 | 1.76 | 0.97 | 0.44 | 1.49 | 0.46 | 0.84 | 0.13 |
| 4.25 | 0.88 | 0.21 | 1.84 | 2.19 | 0.88 | 0.44 | 1.27 | 0.39 | 1.02 | 0.36 |
| 4.35 | 0.41 | 0.15 | 2.00 | 2.33 | 0.95 | 0.61 | 0.92 | 0.26 | 1.30 | 0.71 |
| 4.45 | 0.08 | 0.24 | 1.95 | 2.28 | 1.16 | 0.91 | 0.82 | 0.38 | 1.56 | 1.17 |
| 4.55 | 0 | 0.36 | 1.45 | 1.55 | 1.33 | 1.09 | 0.95 | 0.55 | 1.58 | 1.56 |
| 4.65 | 0 | 0.52 | 1.13 | 0.76 | 1.34 | 1.13 | 1.08 | 0.70 | 1.23 | 1.22 |
| 4.75 | 0 | 0.75 | 0.90 | 0.29 | 1.16 | 1.05 | 0.94 | 0.77 | 0.75 | 0.57 |
| 4.85 | 0.06 | 1.05 | 0.90 | 0.18 | 1.15 | 1.07 | 0.65 | 0.78 | 0.48 | 0.56 |
| 4.95 | 0.44 | 1.15 | 1.02 | 0.29 | 1.29 | 1.11 | 0.38 | 0.81 | 0.67 | 0.93 |
| 5.05 | 1.02 | 0.94 | 1.11 | 0.44 | 1.27 | 1.24 | 0.29 | 0.68 | 1.03 | 1.12 |
| 5.15 | 1.48 | 0.78 | 1.17 | 0.40 | 1.03 | 1.37 | 0.31 | 0.76 | 1.11 | 0.75 |
| 5.25 | 1.54 | 0.76 | 1.26 | 0.46 | 0.81 | 1.51 | 0.50 | 0.72 | 0.91 | 0.39 |
| 5.35 | 1.11 | 0.77 | 1.35 | 0.61 | 0.67 | 1.53 | 0.72 | 0.69 | 0.54 | 0.33 |
| 5.45 | 0.91 | 0.75 | 1.43 | 0.85 | 0.58 | 1.56 | 0.95 | 0.71 | 0.31 | 0.48 |
| 5.55 | 0.97 | 0.82 | 1.33 | 0.75 | 0.52 | 1.48 | 1.17 | 0.76 | 0.27 | 0.66 |
| 5.65 | 0.97 | 0.97 | 1.12 | 0.62 | 0.52 | 1.28 | 1.25 | 0.81 | 0.30 | 0.66 |
| 5.75 | 0.85 | 1.12 | 1.02 | 0.80 | 0.58 | 1.07 | 1.08 | 0.84 | 0.42 | 0.64 |
| 5.85 | 1.32 | 1.30 | 0.96 | 0.82 | 0.70 | 1.00 | 0.96 | 0.96 | 0.59 | 0.99 |
| 5.95 | 1.73 | 1.37 | 1.02 | 0.62 | 0.89 | 1.01 | 0.98 | 1.02 | 0.74 | 1.61 |

At 900 K:

| r (Å) | B–B | B–O | B–S | B–V | O–O | O–S | O–V | S–S | S–V | V–V |
| --- | --- | --- | --- | --- | --- | --- | --- | --- | --- | --- |
| 1.25 | 0 | 2.34 | 0 | 0 | 0 | 0 | 0 | 0 | 0 | 0 |
| 1.35 | 0 | 19.45 | 0 | 0 | 0 | 0 | 0 | 0 | 0 | 0 |
| 1.45 | 0 | 9.09 | 0 | 0 | 0 | 0 | 0 | 0 | 0 | 0 |
| 1.55 | 0 | 0.77 | 0 | 0 | 0 | 0 | 0.63 | 0 | 0 | 0 |
| 1.65 | 0 | 0.02 | 0 | 0 | 0 | 0 | 2.39 | 0 | 0 | 0 |
| 1.75 | 0 | 0 | 0 | 0 | 0 | 0 | 1.39 | 0.02 | 0 | 0 |
| 1.85 | 0 | 0 | 0 | 0 | 0 | 0 | 3.00 | 1.38 | 0 | 0 |
| 1.95 | 0 | 0 | 0 | 0 | 0 | 0 | 5.43 | 7.55 | 0 | 0 |
| 2.05 | 0 | 0 | 0 | 0 | 0 | 0 | 5.60 | 5.31 | 0 | 0 |
| 2.15 | 0 | 0 | 0 | 0 | 0.11 | 0 | 3.63 | 1.17 | 0.05 | 0 |
| 2.25 | 0 | 0 | 0 | 0 | 1.09 | 0 | 1.74 | 0.36 | 0.64 | 0 |
| 2.35 | 0.06 | 0 | 0 | 0 | 3.15 | 0 | 0.80 | 0.62 | 2.01 | 0 |
| 2.45 | 0.50 | 0.01 | 0 | 0 | 2.67 | 0.01 | 0.35 | 0.86 | 3.20 | 0 |
| 2.55 | 1.98 | 0.04 | 0 | 0.02 | 1.80 | 0.03 | 0.13 | 0.90 | 2.37 | 0 |
| 2.65 | 3.89 | 0.05 | 0.01 | 0.10 | 2.26 | 0.10 | 0.06 | 1.06 | 1.02 | 0 |
| 2.75 | 2.15 | 0.19 | 0.01 | 0.80 | 2.68 | 0.25 | 0.03 | 1.05 | 0.35 | 0.01 |
| 2.85 | 0.64 | 0.42 | 0.05 | 2.94 | 2.54 | 0.55 | 0.05 | 0.96 | 0.10 | 0.04 |
| 2.95 | 0.80 | 0.94 | 0.24 | 6.16 | 2.08 | 1.00 | 0.17 | 1.06 | 0.05 | 0.43 |
| 3.05 | 1.18 | 1.54 | 0.55 | 7.10 | 1.56 | 1.60 | 0.33 | 1.16 | 0.05 | 1.48 |
| 3.15 | 1.33 | 1.99 | 0.95 | 4.95 | 1.11 | 2.02 | 0.63 | 1.51 | 0.20 | 3.06 |
| 3.25 | 1.01 | 2.33 | 1.37 | 2.48 | 0.75 | 2.20 | 0.85 | 2.15 | 0.44 | 3.66 |
| 3.35 | 0.63 | 2.43 | 1.40 | 0.95 | 0.51 | 1.92 | 1.11 | 2.58 | 0.93 | 2.90 |
| 3.45 | 0.35 | 2.38 | 1.36 | 0.27 | 0.39 | 1.54 | 1.26 | 2.14 | 1.24 | 2.09 |
| 3.55 | 0.12 | 2.23 | 0.89 | 0.08 | 0.35 | 1.12 | 1.47 | 1.50 | 1.31 | 2.23 |
| 3.65 | 0.15 | 1.54 | 0.71 | 0.02 | 0.34 | 0.87 | 1.68 | 0.93 | 1.16 | 1.83 |
| 3.75 | 0.39 | 1.13 | 0.69 | 0.03 | 0.50 | 0.67 | 1.64 | 0.65 | 0.97 | 0.75 |
| 3.85 | 1.18 | 1.36 | 0.81 | 0.11 | 0.77 | 0.61 | 1.50 | 0.53 | 0.93 | 0.19 |
| 3.95 | 1.93 | 1.44 | 0.98 | 0.41 | 0.98 | 0.58 | 1.40 | 0.54 | 0.98 | 0.03 |
| 4.05 | 2.14 | 1.11 | 1.23 | 0.95 | 1.02 | 0.53 | 1.54 | 0.50 | 0.98 | 0.05 |
| 4.15 | 1.61 | 0.64 | 1.48 | 1.62 | 0.96 | 0.51 | 1.50 | 0.48 | 0.98 | 0.13 |
| 4.25 | 1.08 | 0.35 | 1.82 | 2.20 | 0.95 | 0.56 | 1.28 | 0.40 | 1.11 | 0.38 |
| 4.35 | 0.46 | 0.23 | 1.96 | 2.44 | 1.04 | 0.68 | 1.02 | 0.42 | 1.25 | 0.64 |
| 4.45 | 0.19 | 0.25 | 1.69 | 2.14 | 1.11 | 0.88 | 0.90 | 0.41 | 1.37 | 1.07 |
| 4.55 | 0.05 | 0.39 | 1.47 | 1.52 | 1.33 | 1.02 | 0.94 | 0.53 | 1.37 | 1.33 |
| 4.65 | 0 | 0.55 | 1.08 | 0.83 | 1.32 | 1.08 | 0.95 | 0.72 | 1.15 | 1.11 |
| 4.75 | 0.02 | 0.73 | 0.97 | 0.37 | 1.19 | 1.10 | 0.89 | 0.75 | 0.88 | 0.90 |
| 4.85 | 0.13 | 0.93 | 0.93 | 0.24 | 1.20 | 1.09 | 0.69 | 0.82 | 0.59 | 0.77 |
| 4.95 | 0.40 | 1.04 | 0.96 | 0.30 | 1.20 | 1.12 | 0.46 | 0.84 | 0.75 | 0.91 |
| 5.05 | 0.97 | 0.95 | 1.11 | 0.40 | 1.17 | 1.21 | 0.34 | 0.69 | 0.91 | 0.92 |
| 5.15 | 1.45 | 0.83 | 1.14 | 0.43 | 0.99 | 1.33 | 0.34 | 0.73 | 1.01 | 0.70 |
| 5.25 | 1.43 | 0.73 | 1.30 | 0.45 | 0.83 | 1.40 | 0.50 | 0.65 | 0.91 | 0.44 |
| 5.35 | 1.21 | 0.72 | 1.31 | 0.63 | 0.71 | 1.44 | 0.71 | 0.75 | 0.66 | 0.35 |
| 5.45 | 0.81 | 0.79 | 1.41 | 0.76 | 0.61 | 1.50 | 0.94 | 0.78 | 0.45 | 0.49 |
| 5.55 | 0.86 | 0.86 | 1.27 | 0.80 | 0.55 | 1.46 | 1.12 | 0.82 | 0.35 | 0.59 |
| 5.65 | 0.84 | 1.04 | 1.19 | 0.72 | 0.56 | 1.31 | 1.19 | 0.78 | 0.39 | 0.64 |
| 5.75 | 0.97 | 1.14 | 1.06 | 0.72 | 0.60 | 1.18 | 1.10 | 0.87 | 0.43 | 0.70 |
| 5.85 | 1.37 | 1.29 | 1.00 | 0.74 | 0.72 | 1.07 | 0.97 | 0.94 | 0.59 | 1.04 |
| 5.95 | 1.50 | 1.37 | 1.09 | 0.64 | 0.86 | 1.07 | 0.97 | 0.84 | 0.68 | 1.38 |

At 1200 K:

| r (Å) | B–B | B–O | B–S | B–V | O–O | O–S | O–V | S–S | S–V | V–V |
| --- | --- | --- | --- | --- | --- | --- | --- | --- | --- | --- |
| 1.15 | 0 | 0.01 | 0 | 0 | 0 | 0 | 0 | 0 | 0 | 0 |
| 1.25 | 0 | 3.36 | 0 | 0 | 0 | 0 | 0 | 0 | 0 | 0 |
| 1.35 | 0 | 17.34 | 0 | 0 | 0 | 0 | 0 | 0 | 0 | 0 |
| 1.45 | 0 | 9.61 | 0 | 0 | 0 | 0 | 0.01 | 0 | 0 | 0 |
| 1.55 | 0 | 1.31 | 0 | 0 | 0 | 0 | 0.77 | 0 | 0 | 0 |
| 1.65 | 0 | 0.12 | 0 | 0 | 0 | 0 | 2.20 | 0 | 0 | 0 |
| 1.75 | 0 | 0.01 | 0 | 0 | 0 | 0 | 1.72 | 0.03 | 0 | 0 |
| 1.85 | 0 | 0 | 0 | 0 | 0 | 0 | 3.13 | 1.39 | 0 | 0 |
| 1.95 | 0 | 0 | 0 | 0 | 0 | 0 | 5.00 | 5.95 | 0 | 0 |
| 2.05 | 0 | 0 | 0 | 0 | 0.01 | 0 | 5.06 | 6.00 | 0 | 0 |
| 2.15 | 0 | 0 | 0 | 0 | 0.21 | 0 | 3.50 | 2.44 | 0.12 | 0 |
| 2.25 | 0.01 | 0 | 0 | 0 | 1.19 | 0 | 1.92 | 0.99 | 1.00 | 0 |
| 2.35 | 0.15 | 0.01 | 0 | 0 | 2.91 | 0 | 1.00 | 0.72 | 2.08 | 0 |
| 2.45 | 0.71 | 0.02 | 0 | 0 | 2.75 | 0.02 | 0.48 | 0.83 | 2.41 | 0 |
| 2.55 | 1.96 | 0.04 | 0 | 0.04 | 2.01 | 0.04 | 0.21 | 0.74 | 1.98 | 0 |
| 2.65 | 3.46 | 0.11 | 0.01 | 0.20 | 2.10 | 0.14 | 0.11 | 0.73 | 1.15 | 0.01 |
| 2.75 | 2.17 | 0.25 | 0.05 | 1.10 | 2.45 | 0.31 | 0.07 | 0.65 | 0.53 | 0.01 |
| 2.85 | 0.93 | 0.53 | 0.07 | 2.99 | 2.39 | 0.65 | 0.10 | 0.74 | 0.29 | 0.11 |
| 2.95 | 0.68 | 0.91 | 0.25 | 5.71 | 2.08 | 1.12 | 0.18 | 0.97 | 0.13 | 0.47 |
| 3.05 | 1.06 | 1.39 | 0.42 | 6.28 | 1.59 | 1.49 | 0.37 | 1.10 | 0.14 | 1.47 |
| 3.15 | 1.04 | 1.86 | 0.75 | 4.82 | 1.17 | 1.82 | 0.60 | 1.53 | 0.26 | 2.49 |
| 3.25 | 1.01 | 2.24 | 1.15 | 2.74 | 0.82 | 1.87 | 0.88 | 2.09 | 0.47 | 3.30 |
| 3.35 | 0.73 | 2.29 | 1.23 | 1.29 | 0.59 | 1.76 | 1.11 | 2.29 | 0.87 | 2.76 |
| 3.45 | 0.44 | 2.32 | 1.22 | 0.48 | 0.43 | 1.55 | 1.24 | 2.12 | 1.15 | 2.64 |
| 3.55 | 0.25 | 2.16 | 1.09 | 0.15 | 0.36 | 1.30 | 1.46 | 1.52 | 1.27 | 2.36 |
| 3.65 | 0.30 | 1.69 | 0.98 | 0.06 | 0.39 | 0.99 | 1.55 | 1.10 | 1.19 | 1.79 |
| 3.75 | 0.56 | 1.31 | 0.84 | 0.08 | 0.52 | 0.80 | 1.63 | 0.90 | 0.99 | 0.87 |
| 3.85 | 1.13 | 1.29 | 0.91 | 0.20 | 0.76 | 0.64 | 1.47 | 0.59 | 0.93 | 0.28 |
| 3.95 | 1.61 | 1.35 | 1.13 | 0.40 | 0.92 | 0.58 | 1.42 | 0.49 | 0.93 | 0.09 |
| 4.05 | 1.70 | 1.10 | 1.35 | 0.96 | 1.00 | 0.47 | 1.48 | 0.45 | 0.92 | 0.13 |
| 4.15 | 1.66 | 0.73 | 1.54 | 1.62 | 0.99 | 0.53 | 1.51 | 0.47 | 1.12 | 0.20 |
| 4.25 | 1.09 | 0.47 | 1.76 | 2.06 | 0.93 | 0.57 | 1.33 | 0.49 | 1.20 | 0.47 |
| 4.35 | 0.67 | 0.29 | 1.81 | 2.25 | 1.04 | 0.71 | 1.10 | 0.47 | 1.23 | 0.74 |
| 4.45 | 0.30 | 0.30 | 1.64 | 2.06 | 1.13 | 0.87 | 0.93 | 0.49 | 1.24 | 0.99 |
| 4.55 | 0.13 | 0.36 | 1.44 | 1.51 | 1.27 | 1.02 | 0.89 | 0.56 | 1.13 | 1.17 |
| 4.65 | 0.07 | 0.51 | 1.21 | 0.91 | 1.29 | 1.07 | 0.85 | 0.62 | 0.97 | 1.06 |
| 4.75 | 0.05 | 0.71 | 1.09 | 0.52 | 1.28 | 1.13 | 0.86 | 0.73 | 0.87 | 0.88 |
| 4.85 | 0.14 | 0.89 | 1.05 | 0.30 | 1.17 | 1.12 | 0.72 | 0.80 | 0.76 | 0.91 |
| 4.95 | 0.45 | 0.99 | 0.95 | 0.27 | 1.17 | 1.12 | 0.55 | 0.80 | 0.80 | 0.77 |
| 5.05 | 0.93 | 0.95 | 1.09 | 0.37 | 1.11 | 1.15 | 0.44 | 0.79 | 0.85 | 0.79 |
| 5.15 | 1.37 | 0.86 | 1.12 | 0.42 | 0.99 | 1.19 | 0.44 | 0.80 | 0.96 | 0.74 |
| 5.25 | 1.43 | 0.77 | 1.29 | 0.45 | 0.88 | 1.36 | 0.53 | 0.80 | 0.83 | 0.50 |
| 5.35 | 1.17 | 0.78 | 1.30 | 0.61 | 0.72 | 1.43 | 0.70 | 0.80 | 0.70 | 0.36 |
| 5.45 | 0.95 | 0.78 | 1.24 | 0.74 | 0.64 | 1.52 | 0.90 | 0.84 | 0.54 | 0.46 |
| 5.55 | 0.84 | 0.85 | 1.22 | 0.81 | 0.57 | 1.47 | 1.09 | 0.82 | 0.43 | 0.53 |
| 5.65 | 0.86 | 0.96 | 1.10 | 0.71 | 0.57 | 1.39 | 1.15 | 0.83 | 0.44 | 0.64 |
| 5.75 | 0.88 | 1.10 | 1.06 | 0.70 | 0.62 | 1.25 | 1.09 | 0.81 | 0.50 | 0.79 |
| 5.85 | 1.11 | 1.27 | 1.07 | 0.73 | 0.73 | 1.13 | 0.98 | 0.87 | 0.59 | 1.01 |
| 5.95 | 1.45 | 1.37 | 1.18 | 0.69 | 0.85 | 1.07 | 0.95 | 0.90 | 0.72 | 1.21 |

At 1500 K:

| r (Å) | B–B | B–O | B–S | B–V | O–O | O–S | O–V | S–S | S–V | V–V |
| --- | --- | --- | --- | --- | --- | --- | --- | --- | --- | --- |
| 1.15 | 0 | 0.07 | 0 | 0 | 0 | 0 | 0 | 0 | 0 | 0 |
| 1.25 | 0 | 4.01 | 0 | 0 | 0 | 0 | 0 | 0 | 0 | 0 |
| 1.35 | 0 | 16.08 | 0 | 0 | 0 | 0 | 0 | 0 | 0 | 0 |
| 1.45 | 0 | 9.84 | 0 | 0 | 0 | 0 | 0.01 | 0 | 0 | 0 |
| 1.55 | 0 | 1.74 | 0 | 0 | 0 | 0 | 0.72 | 0 | 0 | 0 |
| 1.65 | 0 | 0.23 | 0 | 0 | 0 | 0 | 2.09 | 0 | 0 | 0 |
| 1.75 | 0 | 0.02 | 0 | 0 | 0 | 0 | 1.91 | 0.05 | 0 | 0 |
| 1.85 | 0 | 0 | 0 | 0 | 0 | 0 | 3.24 | 1.64 | 0 | 0 |
| 1.95 | 0 | 0.01 | 0 | 0 | 0 | 0 | 4.92 | 5.96 | 0 | 0 |
| 2.05 | 0 | 0.01 | 0 | 0 | 0.01 | 0 | 4.76 | 5.36 | 0.01 | 0 |
| 2.15 | 0 | 0.01 | 0 | 0 | 0.26 | 0 | 3.43 | 2.84 | 0.26 | 0 |
| 2.25 | 0.02 | 0.01 | 0 | 0 | 1.38 | 0 | 1.94 | 1.25 | 1.03 | 0 |
| 2.35 | 0.24 | 0.02 | 0.01 | 0 | 2.72 | 0.01 | 1.08 | 0.74 | 1.85 | 0 |
| 2.45 | 0.86 | 0.03 | 0 | 0.02 | 2.74 | 0.04 | 0.53 | 0.68 | 2.37 | 0 |
| 2.55 | 2.19 | 0.07 | 0.02 | 0.08 | 2.24 | 0.08 | 0.31 | 0.63 | 1.74 | 0 |
| 2.65 | 2.98 | 0.14 | 0.01 | 0.32 | 2.12 | 0.19 | 0.19 | 0.70 | 1.17 | 0 |
| 2.75 | 2.27 | 0.29 | 0.13 | 1.16 | 2.34 | 0.37 | 0.12 | 0.78 | 0.70 | 0.03 |
| 2.85 | 1.12 | 0.65 | 0.16 | 3.16 | 2.31 | 0.66 | 0.14 | 0.83 | 0.32 | 0.17 |
| 2.95 | 0.95 | 0.99 | 0.34 | 5.21 | 1.99 | 1.07 | 0.23 | 0.91 | 0.17 | 0.68 |
| 3.05 | 1.02 | 1.41 | 0.53 | 5.82 | 1.57 | 1.39 | 0.41 | 1.16 | 0.21 | 1.49 |
| 3.15 | 1.12 | 1.84 | 0.82 | 4.83 | 1.16 | 1.67 | 0.59 | 1.55 | 0.32 | 2.40 |
| 3.25 | 0.81 | 2.11 | 1.07 | 2.90 | 0.88 | 1.71 | 0.83 | 1.94 | 0.53 | 2.98 |
| 3.35 | 0.64 | 2.28 | 1.00 | 1.49 | 0.63 | 1.67 | 1.07 | 2.19 | 0.76 | 2.62 |
| 3.45 | 0.40 | 2.25 | 1.05 | 0.67 | 0.51 | 1.45 | 1.24 | 2.01 | 0.93 | 2.70 |
| 3.55 | 0.36 | 2.10 | 1.08 | 0.22 | 0.43 | 1.22 | 1.36 | 1.48 | 1.14 | 2.49 |
| 3.65 | 0.39 | 1.75 | 0.89 | 0.10 | 0.44 | 1.01 | 1.46 | 1.22 | 1.22 | 1.69 |
| 3.75 | 0.58 | 1.39 | 0.78 | 0.10 | 0.58 | 0.86 | 1.51 | 0.97 | 1.12 | 0.86 |
| 3.85 | 1.08 | 1.29 | 0.87 | 0.27 | 0.75 | 0.71 | 1.53 | 0.70 | 0.98 | 0.44 |
| 3.95 | 1.46 | 1.28 | 1.00 | 0.53 | 0.87 | 0.63 | 1.55 | 0.56 | 0.97 | 0.21 |
| 4.05 | 1.80 | 1.07 | 1.23 | 1.00 | 0.97 | 0.57 | 1.54 | 0.50 | 1.06 | 0.17 |
| 4.15 | 1.59 | 0.77 | 1.47 | 1.54 | 0.96 | 0.55 | 1.47 | 0.50 | 1.10 | 0.23 |
| 4.25 | 1.07 | 0.51 | 1.63 | 1.95 | 0.98 | 0.65 | 1.33 | 0.47 | 1.13 | 0.48 |
| 4.35 | 0.64 | 0.39 | 1.79 | 2.17 | 1.07 | 0.75 | 1.15 | 0.51 | 1.16 | 0.59 |
| 4.45 | 0.36 | 0.35 | 1.72 | 1.95 | 1.13 | 0.87 | 0.96 | 0.60 | 1.11 | 0.83 |
| 4.55 | 0.17 | 0.41 | 1.52 | 1.50 | 1.23 | 0.98 | 0.92 | 0.63 | 1.11 | 0.99 |
| 4.65 | 0.08 | 0.53 | 1.31 | 1.00 | 1.26 | 1.01 | 0.89 | 0.61 | 1.06 | 1.12 |
| 4.75 | 0.08 | 0.69 | 1.16 | 0.60 | 1.25 | 1.08 | 0.80 | 0.71 | 0.92 | 0.97 |
| 4.85 | 0.20 | 0.84 | 1.11 | 0.39 | 1.20 | 1.10 | 0.69 | 0.77 | 0.80 | 0.87 |
| 4.95 | 0.48 | 0.91 | 1.00 | 0.30 | 1.16 | 1.16 | 0.55 | 0.66 | 0.85 | 0.85 |
| 5.05 | 0.89 | 0.92 | 1.08 | 0.32 | 1.09 | 1.15 | 0.49 | 0.77 | 0.83 | 0.81 |
| 5.15 | 1.24 | 0.83 | 1.15 | 0.45 | 0.97 | 1.21 | 0.46 | 0.79 | 0.81 | 0.73 |
| 5.25 | 1.33 | 0.79 | 1.23 | 0.52 | 0.87 | 1.31 | 0.57 | 0.78 | 0.84 | 0.55 |
| 5.35 | 1.15 | 0.76 | 1.24 | 0.62 | 0.73 | 1.42 | 0.68 | 0.78 | 0.75 | 0.53 |
| 5.45 | 0.97 | 0.81 | 1.20 | 0.74 | 0.64 | 1.45 | 0.87 | 0.76 | 0.65 | 0.46 |
| 5.55 | 0.82 | 0.89 | 1.21 | 0.75 | 0.62 | 1.42 | 1.03 | 0.86 | 0.54 | 0.52 |
| 5.65 | 0.74 | 0.99 | 1.20 | 0.70 | 0.60 | 1.37 | 1.10 | 0.89 | 0.54 | 0.57 |
| 5.75 | 0.91 | 1.14 | 1.12 | 0.71 | 0.63 | 1.31 | 1.06 | 0.87 | 0.56 | 0.76 |
| 5.85 | 1.12 | 1.25 | 1.06 | 0.69 | 0.73 | 1.17 | 1.04 | 0.86 | 0.59 | 0.97 |
| 5.95 | 1.42 | 1.31 | 1.11 | 0.77 | 0.84 | 1.16 | 1.00 | 0.85 | 0.67 | 1.14 |

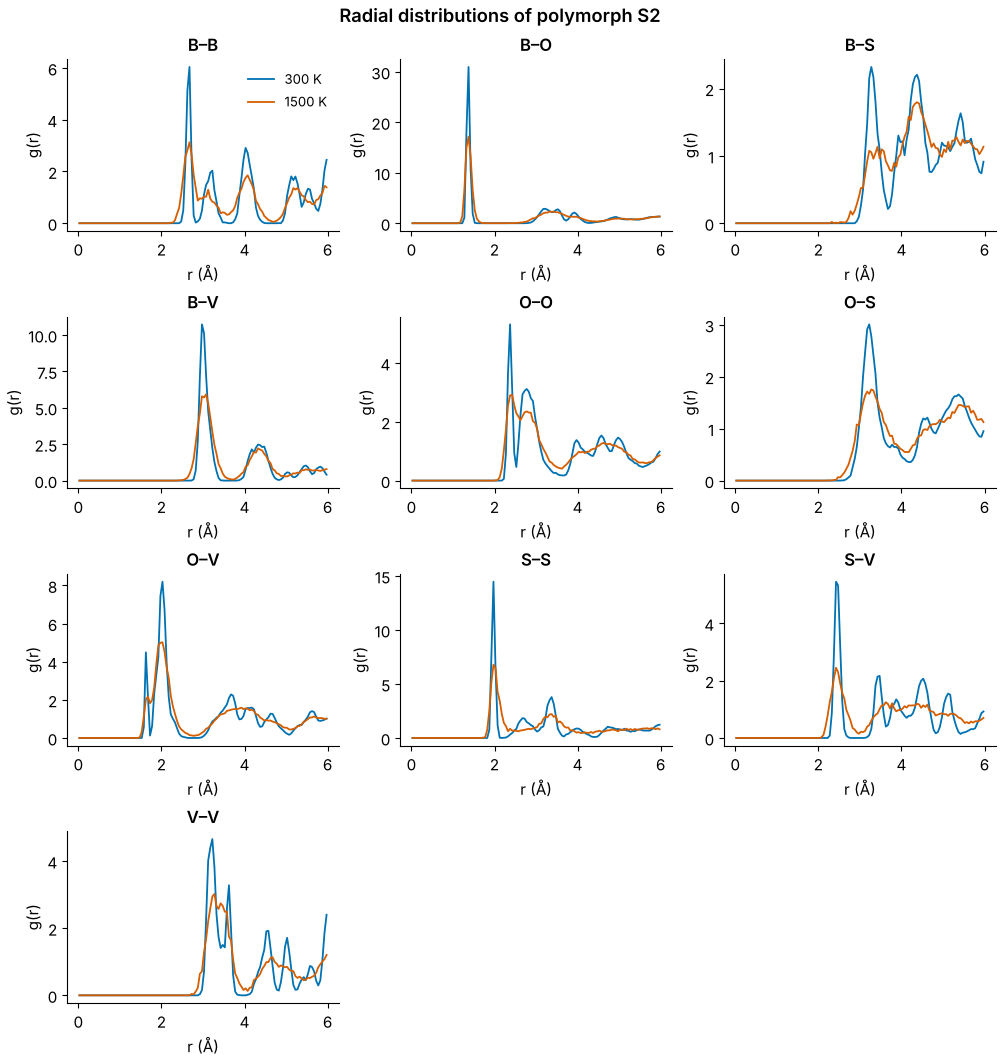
The radial distribution of each pair of elements in polymorph S2, at 300 and 1500 K.

The number of neighbours is the integral of 4πr²ρ g(r) out to the minimum after the first peak, on the finer steps. A peak under 0.8 doesn't count, and a pair is left out unless g(r), smoothed, then falls to under 1 and under 0.6 of the peak within the range gathered.

| T (K) | Pair | Peak (Å) | Height | Minimum (Å) | Of the second round the first | Of the first round the second |
| --- | --- | --- | --- | --- | --- | --- |
| 300 | B–B | 2.68 | 6.0 | 2.90 | 1.01 | 1.01 |
| 600 | B–B | 2.68 | 4.4 | 2.90 | 1.04 | 1.04 |
| 900 | B–B | 2.62 | 3.9 | 2.90 | 1.08 | 1.08 |
| 1200 | B–B | 2.62 | 3.5 | 3.60 | 1.97 | 1.97 |
| 1500 | B–B | 2.68 | 3.1 | 3.60 | 2.00 | 2.00 |
| 300 | B–O | 1.38 | 31.0 | 1.75 | 3.00 | 1.00 |
| 600 | B–O | 1.38 | 24.7 | 1.85 | 3.00 | 1.00 |
| 900 | B–O | 1.38 | 21.8 | 1.95 | 3.00 | 1.00 |
| 1200 | B–O | 1.38 | 19.0 | 2.00 | 3.00 | 1.00 |
| 1500 | B–O | 1.38 | 17.2 | 1.95 | 3.00 | 1.00 |
| 300 | B–S | 3.28 | 2.3 | 3.70 | 1.50 | 1.50 |
| 600 | B–S | 3.23 | 1.7 | 3.75 | 1.52 | 1.52 |
| 900 | B–S | 3.38 | 1.5 | 3.75 | 1.48 | 1.48 |
| 300 | B–V | 2.98 | 10.7 | 3.65 | 4.00 | 4.00 |
| 600 | B–V | 3.03 | 8.7 | 3.70 | 4.00 | 4.00 |
| 900 | B–V | 3.03 | 7.5 | 3.70 | 4.00 | 4.00 |
| 1200 | B–V | 3.03 | 6.4 | 3.70 | 4.00 | 4.00 |
| 1500 | B–V | 3.08 | 5.9 | 3.70 | 4.00 | 4.00 |
| 1500 | O–O | 2.43 | 2.9 | 3.60 | 8.69 | 8.69 |
| 300 | O–S | 3.23 | 3.0 | 4.20 | 3.16 | 9.47 |
| 600 | O–S | 3.23 | 2.5 | 4.20 | 3.12 | 9.37 |
| 900 | O–S | 3.28 | 2.2 | 4.15 | 3.00 | 8.99 |
| 1200 | O–S | 3.23 | 1.9 | 4.10 | 2.91 | 8.72 |
| 1500 | O–S | 3.28 | 1.8 | 4.15 | 2.93 | 8.78 |
| 300 | O–V | 2.02 | 8.2 | 2.80 | 1.67 | 5.00 |
| 600 | O–V | 1.98 | 6.6 | 2.80 | 1.67 | 5.00 |
| 900 | O–V | 2.02 | 6.0 | 2.75 | 1.67 | 5.00 |
| 1200 | O–V | 2.02 | 5.3 | 2.80 | 1.67 | 5.01 |
| 1500 | O–V | 2.02 | 5.0 | 2.80 | 1.67 | 5.02 |
| 300 | S–S | 1.98 | 14.5 | 2.25 | 1.00 | 1.00 |
| 600 | S–S | 1.98 | 11.6 | 2.25 | 1.01 | 1.01 |
| 900 | S–S | 1.98 | 9.0 | 2.30 | 1.05 | 1.05 |
| 1200 | S–S | 1.98 | 7.2 | 2.75 | 1.48 | 1.48 |
| 1500 | S–S | 1.98 | 6.8 | 2.55 | 1.32 | 1.32 |
| 300 | S–V | 2.43 | 5.5 | 2.90 | 1.00 | 1.00 |
| 600 | S–V | 2.48 | 4.0 | 3.00 | 1.00 | 1.00 |
| 900 | S–V | 2.43 | 3.3 | 3.00 | 1.00 | 1.00 |
| 1200 | S–V | 2.43 | 2.5 | 3.00 | 0.99 | 0.99 |
| 1500 | S–V | 2.43 | 2.5 | 3.00 | 0.98 | 0.98 |
| 600 | V–V | 3.18 | 3.9 | 4.00 | 3.50 | 3.50 |
| 900 | V–V | 3.23 | 3.9 | 4.00 | 3.50 | 3.50 |
| 1200 | V–V | 3.28 | 3.5 | 4.00 | 3.50 | 3.50 |
| 1500 | V–V | 3.28 | 3.0 | 4.10 | 3.55 | 3.55 |

### Vibrational spectra

Each element's spectrum is the power of the Fourier transform of its velocities, in overlapping windows of 4 ps, with the frequencies corrected for the time step. For comparison the 864 harmonic modes of the same box were found at 0 K by finite displacements, up to 42.6 THz, and none is imaginary beyond 0.3i THz. The difference between the two is from expansion and anharmonic motion.

The spectrum of B in 1/THz, smoothed by a Gaussian of σ = 0.45 THz, up to 48.4 THz and without the empty rows:

| THz | Harmonic | 300 K | 600 K | 900 K | 1200 K | 1500 K |
| --- | --- | --- | --- | --- | --- | --- |
| 0.38 | 0.001 | 0.000 | 0.000 | 0.000 | 0.000 | 0.001 |
| 1.12 | 0.002 | 0.002 | 0.002 | 0.002 | 0.002 | 0.003 |
| 1.88 | 0.003 | 0.006 | 0.007 | 0.006 | 0.005 | 0.007 |
| 2.62 | 0.011 | 0.012 | 0.011 | 0.010 | 0.010 | 0.011 |
| 3.38 | 0.017 | 0.014 | 0.013 | 0.012 | 0.013 | 0.014 |
| 4.12 | 0.015 | 0.014 | 0.014 | 0.015 | 0.015 | 0.016 |
| 4.88 | 0.014 | 0.015 | 0.016 | 0.018 | 0.016 | 0.018 |
| 5.62 | 0.014 | 0.015 | 0.017 | 0.018 | 0.019 | 0.020 |
| 6.38 | 0.016 | 0.018 | 0.020 | 0.020 | 0.020 | 0.020 |
| 7.12 | 0.020 | 0.020 | 0.019 | 0.019 | 0.019 | 0.019 |
| 7.88 | 0.016 | 0.017 | 0.017 | 0.017 | 0.017 | 0.016 |
| 8.62 | 0.012 | 0.013 | 0.013 | 0.013 | 0.013 | 0.013 |
| 9.38 | 0.009 | 0.010 | 0.011 | 0.012 | 0.012 | 0.012 |
| 10.12 | 0.009 | 0.011 | 0.012 | 0.013 | 0.012 | 0.012 |
| 10.88 | 0.012 | 0.015 | 0.013 | 0.012 | 0.012 | 0.012 |
| 11.62 | 0.015 | 0.014 | 0.011 | 0.012 | 0.012 | 0.012 |
| 12.38 | 0.009 | 0.011 | 0.011 | 0.013 | 0.013 | 0.011 |
| 13.12 | 0.011 | 0.014 | 0.015 | 0.014 | 0.011 | 0.010 |
| 13.88 | 0.019 | 0.020 | 0.015 | 0.012 | 0.011 | 0.010 |
| 14.62 | 0.018 | 0.016 | 0.013 | 0.011 | 0.011 | 0.011 |
| 15.38 | 0.011 | 0.012 | 0.011 | 0.012 | 0.013 | 0.013 |
| 16.12 | 0.007 | 0.012 | 0.014 | 0.017 | 0.016 | 0.016 |
| 16.88 | 0.025 | 0.027 | 0.023 | 0.022 | 0.020 | 0.020 |
| 17.62 | 0.034 | 0.028 | 0.023 | 0.023 | 0.023 | 0.023 |
| 18.38 | 0.007 | 0.011 | 0.016 | 0.021 | 0.023 | 0.026 |
| 19.12 | 0.012 | 0.020 | 0.023 | 0.026 | 0.031 | 0.038 |
| 19.88 | 0.026 | 0.033 | 0.041 | 0.052 | 0.065 | 0.071 |
| 20.62 | 0.072 | 0.084 | 0.092 | 0.101 | 0.101 | 0.095 |
| 21.38 | 0.129 | 0.115 | 0.101 | 0.097 | 0.082 | 0.070 |
| 22.12 | 0.089 | 0.068 | 0.052 | 0.046 | 0.034 | 0.032 |
| 22.88 | 0.015 | 0.014 | 0.015 | 0.017 | 0.016 | 0.017 |
| 23.62 | 0.000 | 0.005 | 0.009 | 0.012 | 0.014 | 0.015 |
| 24.38 | 0.001 | 0.008 | 0.011 | 0.013 | 0.013 | 0.014 |
| 25.12 | 0.013 | 0.017 | 0.014 | 0.013 | 0.012 | 0.013 |
| 25.88 | 0.019 | 0.013 | 0.010 | 0.009 | 0.010 | 0.012 |
| 26.62 | 0.005 | 0.005 | 0.006 | 0.007 | 0.010 | 0.013 |
| 27.38 | 0.002 | 0.003 | 0.006 | 0.010 | 0.013 | 0.014 |
| 28.12 | 0.001 | 0.007 | 0.014 | 0.017 | 0.016 | 0.016 |
| 28.88 | 0.017 | 0.023 | 0.022 | 0.018 | 0.014 | 0.013 |
| 29.62 | 0.027 | 0.019 | 0.012 | 0.010 | 0.009 | 0.011 |
| 30.38 | 0.006 | 0.005 | 0.005 | 0.006 | 0.008 | 0.011 |
| 31.12 | 0.001 | 0.002 | 0.003 | 0.005 | 0.009 | 0.012 |
| 31.88 | 0.000 | 0.002 | 0.004 | 0.006 | 0.011 | 0.016 |
| 32.62 | 0.000 | 0.002 | 0.005 | 0.009 | 0.017 | 0.023 |
| 33.38 | 0.000 | 0.003 | 0.007 | 0.015 | 0.028 | 0.036 |
| 34.12 | 0.000 | 0.004 | 0.018 | 0.034 | 0.049 | 0.048 |
| 34.88 | 0.002 | 0.021 | 0.055 | 0.060 | 0.061 | 0.053 |
| 35.62 | 0.042 | 0.079 | 0.079 | 0.067 | 0.054 | 0.046 |
| 36.38 | 0.115 | 0.084 | 0.067 | 0.048 | 0.040 | 0.036 |
| 37.12 | 0.075 | 0.054 | 0.041 | 0.031 | 0.033 | 0.033 |
| 37.88 | 0.035 | 0.034 | 0.028 | 0.027 | 0.036 | 0.038 |
| 38.62 | 0.032 | 0.020 | 0.025 | 0.034 | 0.044 | 0.044 |
| 39.38 | 0.009 | 0.020 | 0.045 | 0.046 | 0.049 | 0.043 |
| 40.12 | 0.033 | 0.063 | 0.064 | 0.054 | 0.040 | 0.031 |
| 40.88 | 0.103 | 0.082 | 0.057 | 0.040 | 0.023 | 0.018 |
| 41.62 | 0.084 | 0.047 | 0.028 | 0.019 | 0.012 | 0.011 |
| 42.38 | 0.035 | 0.013 | 0.009 | 0.008 | 0.007 | 0.007 |
| 43.12 | 0.004 | 0.004 | 0.004 | 0.005 | 0.005 | 0.005 |
| 43.88 | 0.000 | 0.002 | 0.003 | 0.003 | 0.004 | 0.004 |
| 44.62 | 0.000 | 0.001 | 0.002 | 0.002 | 0.003 | 0.003 |
| 45.38 | 0.000 | 0.001 | 0.001 | 0.002 | 0.002 | 0.002 |
| 46.12 | 0.000 | 0.001 | 0.001 | 0.001 | 0.002 | 0.002 |
| 46.88 | 0.000 | 0.000 | 0.001 | 0.001 | 0.001 | 0.002 |
| 47.62 | 0.000 | 0.000 | 0.001 | 0.001 | 0.001 | 0.001 |
| 48.38 | 0.000 | 0.000 | 0.001 | 0.001 | 0.001 | 0.001 |

The spectrum of O in 1/THz, smoothed by a Gaussian of σ = 0.45 THz, up to 48.4 THz and without the empty rows:

| THz | Harmonic | 300 K | 600 K | 900 K | 1200 K | 1500 K |
| --- | --- | --- | --- | --- | --- | --- |
| 0.38 | 0.002 | 0.001 | 0.001 | 0.001 | 0.001 | 0.001 |
| 1.12 | 0.003 | 0.005 | 0.005 | 0.005 | 0.004 | 0.006 |
| 1.88 | 0.007 | 0.014 | 0.016 | 0.014 | 0.012 | 0.015 |
| 2.62 | 0.025 | 0.030 | 0.027 | 0.026 | 0.025 | 0.028 |
| 3.38 | 0.048 | 0.039 | 0.033 | 0.034 | 0.036 | 0.036 |
| 4.12 | 0.052 | 0.045 | 0.042 | 0.043 | 0.042 | 0.045 |
| 4.88 | 0.051 | 0.050 | 0.052 | 0.054 | 0.050 | 0.053 |
| 5.62 | 0.043 | 0.046 | 0.053 | 0.058 | 0.058 | 0.061 |
| 6.38 | 0.047 | 0.051 | 0.057 | 0.060 | 0.062 | 0.062 |
| 7.12 | 0.056 | 0.057 | 0.060 | 0.058 | 0.062 | 0.062 |
| 7.88 | 0.054 | 0.056 | 0.058 | 0.059 | 0.063 | 0.062 |
| 8.62 | 0.050 | 0.052 | 0.055 | 0.057 | 0.061 | 0.061 |
| 9.38 | 0.051 | 0.049 | 0.053 | 0.056 | 0.058 | 0.059 |
| 10.12 | 0.039 | 0.043 | 0.049 | 0.053 | 0.051 | 0.052 |
| 10.88 | 0.043 | 0.051 | 0.050 | 0.049 | 0.047 | 0.048 |
| 11.62 | 0.055 | 0.052 | 0.047 | 0.044 | 0.045 | 0.043 |
| 12.38 | 0.040 | 0.043 | 0.042 | 0.042 | 0.041 | 0.037 |
| 13.12 | 0.043 | 0.046 | 0.044 | 0.040 | 0.035 | 0.032 |
| 13.88 | 0.049 | 0.046 | 0.038 | 0.034 | 0.031 | 0.030 |
| 14.62 | 0.040 | 0.041 | 0.035 | 0.032 | 0.031 | 0.030 |
| 15.38 | 0.034 | 0.031 | 0.027 | 0.028 | 0.029 | 0.030 |
| 16.12 | 0.014 | 0.021 | 0.026 | 0.031 | 0.031 | 0.032 |
| 16.88 | 0.039 | 0.042 | 0.039 | 0.039 | 0.037 | 0.036 |
| 17.62 | 0.054 | 0.045 | 0.039 | 0.039 | 0.038 | 0.036 |
| 18.38 | 0.011 | 0.016 | 0.022 | 0.028 | 0.031 | 0.032 |
| 19.12 | 0.016 | 0.023 | 0.026 | 0.027 | 0.026 | 0.026 |
| 19.88 | 0.032 | 0.028 | 0.023 | 0.020 | 0.020 | 0.021 |
| 20.62 | 0.019 | 0.018 | 0.019 | 0.020 | 0.020 | 0.021 |
| 21.38 | 0.019 | 0.017 | 0.017 | 0.019 | 0.018 | 0.017 |
| 22.12 | 0.014 | 0.011 | 0.011 | 0.013 | 0.012 | 0.013 |
| 22.88 | 0.003 | 0.004 | 0.006 | 0.009 | 0.011 | 0.012 |
| 23.62 | 0.000 | 0.003 | 0.008 | 0.012 | 0.014 | 0.014 |
| 24.38 | 0.002 | 0.010 | 0.016 | 0.018 | 0.017 | 0.017 |
| 25.12 | 0.021 | 0.028 | 0.025 | 0.022 | 0.018 | 0.017 |
| 25.88 | 0.033 | 0.028 | 0.024 | 0.018 | 0.015 | 0.014 |
| 26.62 | 0.029 | 0.027 | 0.018 | 0.013 | 0.012 | 0.013 |
| 27.38 | 0.030 | 0.013 | 0.011 | 0.012 | 0.012 | 0.013 |
| 28.12 | 0.004 | 0.008 | 0.014 | 0.016 | 0.015 | 0.014 |
| 28.88 | 0.017 | 0.021 | 0.021 | 0.016 | 0.013 | 0.011 |
| 29.62 | 0.028 | 0.018 | 0.012 | 0.009 | 0.008 | 0.007 |
| 30.38 | 0.008 | 0.006 | 0.005 | 0.005 | 0.005 | 0.005 |
| 31.12 | 0.002 | 0.002 | 0.002 | 0.003 | 0.004 | 0.004 |
| 31.88 | 0.000 | 0.001 | 0.002 | 0.002 | 0.003 | 0.004 |
| 32.62 | 0.000 | 0.001 | 0.002 | 0.002 | 0.004 | 0.005 |
| 33.38 | 0.000 | 0.001 | 0.002 | 0.003 | 0.005 | 0.007 |
| 34.12 | 0.000 | 0.001 | 0.003 | 0.006 | 0.008 | 0.008 |
| 34.88 | 0.000 | 0.003 | 0.009 | 0.009 | 0.009 | 0.009 |
| 35.62 | 0.007 | 0.012 | 0.012 | 0.010 | 0.008 | 0.008 |
| 36.38 | 0.017 | 0.012 | 0.009 | 0.007 | 0.007 | 0.007 |
| 37.12 | 0.010 | 0.007 | 0.006 | 0.005 | 0.008 | 0.008 |
| 37.88 | 0.004 | 0.004 | 0.005 | 0.006 | 0.010 | 0.010 |
| 38.62 | 0.004 | 0.003 | 0.006 | 0.009 | 0.011 | 0.009 |
| 39.38 | 0.001 | 0.006 | 0.013 | 0.011 | 0.010 | 0.008 |
| 40.12 | 0.011 | 0.016 | 0.014 | 0.010 | 0.007 | 0.006 |
| 40.88 | 0.026 | 0.016 | 0.010 | 0.007 | 0.004 | 0.004 |
| 41.62 | 0.015 | 0.009 | 0.005 | 0.004 | 0.003 | 0.002 |
| 42.38 | 0.008 | 0.003 | 0.002 | 0.002 | 0.002 | 0.002 |
| 43.12 | 0.001 | 0.001 | 0.001 | 0.001 | 0.001 | 0.001 |
| 43.88 | 0.000 | 0.001 | 0.001 | 0.001 | 0.001 | 0.001 |
| 44.62 | 0.000 | 0.000 | 0.001 | 0.001 | 0.001 | 0.001 |
| 45.38 | 0.000 | 0.000 | 0.000 | 0.000 | 0.001 | 0.001 |

The spectrum of S in 1/THz, smoothed by a Gaussian of σ = 0.45 THz, up to 48.4 THz and without the empty rows:

| THz | Harmonic | 300 K | 600 K | 900 K | 1200 K | 1500 K |
| --- | --- | --- | --- | --- | --- | --- |
| 0.38 | 0.004 | 0.002 | 0.001 | 0.001 | 0.001 | 0.003 |
| 1.12 | 0.011 | 0.018 | 0.014 | 0.014 | 0.011 | 0.015 |
| 1.88 | 0.049 | 0.053 | 0.058 | 0.060 | 0.053 | 0.065 |
| 2.62 | 0.093 | 0.107 | 0.116 | 0.124 | 0.120 | 0.138 |
| 3.38 | 0.144 | 0.132 | 0.145 | 0.136 | 0.138 | 0.135 |
| 4.12 | 0.108 | 0.096 | 0.101 | 0.098 | 0.111 | 0.105 |
| 4.88 | 0.081 | 0.069 | 0.072 | 0.073 | 0.093 | 0.090 |
| 5.62 | 0.049 | 0.046 | 0.057 | 0.066 | 0.087 | 0.085 |
| 6.38 | 0.050 | 0.062 | 0.083 | 0.090 | 0.092 | 0.090 |
| 7.12 | 0.120 | 0.121 | 0.120 | 0.110 | 0.098 | 0.091 |
| 7.88 | 0.125 | 0.122 | 0.109 | 0.107 | 0.087 | 0.089 |
| 8.62 | 0.098 | 0.093 | 0.093 | 0.090 | 0.074 | 0.074 |
| 9.38 | 0.074 | 0.067 | 0.071 | 0.062 | 0.059 | 0.049 |
| 10.12 | 0.052 | 0.051 | 0.047 | 0.033 | 0.037 | 0.029 |
| 10.88 | 0.037 | 0.027 | 0.018 | 0.014 | 0.022 | 0.018 |
| 11.62 | 0.009 | 0.007 | 0.006 | 0.007 | 0.012 | 0.013 |
| 12.38 | 0.001 | 0.002 | 0.004 | 0.005 | 0.009 | 0.011 |
| 13.12 | 0.001 | 0.002 | 0.003 | 0.005 | 0.010 | 0.013 |
| 13.88 | 0.001 | 0.002 | 0.003 | 0.006 | 0.020 | 0.020 |
| 14.62 | 0.001 | 0.002 | 0.003 | 0.010 | 0.035 | 0.031 |
| 15.38 | 0.001 | 0.002 | 0.004 | 0.013 | 0.032 | 0.039 |
| 16.12 | 0.001 | 0.009 | 0.022 | 0.039 | 0.042 | 0.050 |
| 16.88 | 0.026 | 0.064 | 0.075 | 0.085 | 0.050 | 0.044 |
| 17.62 | 0.084 | 0.109 | 0.075 | 0.060 | 0.023 | 0.018 |
| 18.38 | 0.089 | 0.058 | 0.022 | 0.014 | 0.006 | 0.006 |
| 19.12 | 0.020 | 0.007 | 0.004 | 0.003 | 0.002 | 0.003 |
| 19.88 | 0.001 | 0.001 | 0.001 | 0.001 | 0.001 | 0.002 |
| 20.62 | 0.000 | 0.001 | 0.001 | 0.001 | 0.001 | 0.001 |
| 21.38 | 0.000 | 0.000 | 0.001 | 0.001 | 0.001 | 0.001 |
| 22.12 | 0.000 | 0.000 | 0.000 | 0.000 | 0.001 | 0.001 |
| 31.12 | 0.000 | 0.000 | 0.000 | 0.000 | 0.000 | 0.001 |
| 31.88 | 0.000 | 0.000 | 0.000 | 0.000 | 0.000 | 0.001 |
| 33.38 | 0.000 | 0.000 | 0.000 | 0.001 | 0.000 | 0.000 |
| 34.12 | 0.000 | 0.000 | 0.000 | 0.001 | 0.000 | 0.000 |

The spectrum of V in 1/THz, smoothed by a Gaussian of σ = 0.45 THz, up to 48.4 THz and without the empty rows:

| THz | Harmonic | 300 K | 600 K | 900 K | 1200 K | 1500 K |
| --- | --- | --- | --- | --- | --- | --- |
| 0.38 | 0.006 | 0.001 | 0.002 | 0.002 | 0.002 | 0.003 |
| 1.12 | 0.010 | 0.012 | 0.011 | 0.014 | 0.012 | 0.016 |
| 1.88 | 0.016 | 0.020 | 0.022 | 0.026 | 0.028 | 0.036 |
| 2.62 | 0.031 | 0.036 | 0.041 | 0.046 | 0.052 | 0.062 |
| 3.38 | 0.061 | 0.068 | 0.065 | 0.072 | 0.079 | 0.087 |
| 4.12 | 0.081 | 0.084 | 0.085 | 0.093 | 0.095 | 0.106 |
| 4.88 | 0.089 | 0.090 | 0.102 | 0.102 | 0.104 | 0.109 |
| 5.62 | 0.094 | 0.090 | 0.099 | 0.099 | 0.105 | 0.104 |
| 6.38 | 0.088 | 0.088 | 0.089 | 0.088 | 0.093 | 0.091 |
| 7.12 | 0.065 | 0.073 | 0.077 | 0.081 | 0.085 | 0.085 |
| 7.88 | 0.058 | 0.066 | 0.075 | 0.084 | 0.089 | 0.090 |
| 8.62 | 0.061 | 0.079 | 0.090 | 0.099 | 0.102 | 0.098 |
| 9.38 | 0.113 | 0.115 | 0.117 | 0.114 | 0.104 | 0.094 |
| 10.12 | 0.136 | 0.126 | 0.112 | 0.092 | 0.079 | 0.070 |
| 10.88 | 0.117 | 0.092 | 0.069 | 0.059 | 0.056 | 0.052 |
| 11.62 | 0.049 | 0.045 | 0.042 | 0.042 | 0.044 | 0.040 |
| 12.38 | 0.028 | 0.035 | 0.037 | 0.038 | 0.036 | 0.031 |
| 13.12 | 0.035 | 0.039 | 0.036 | 0.032 | 0.026 | 0.023 |
| 13.88 | 0.041 | 0.037 | 0.027 | 0.020 | 0.017 | 0.016 |
| 14.62 | 0.026 | 0.020 | 0.015 | 0.013 | 0.012 | 0.012 |
| 15.38 | 0.010 | 0.009 | 0.009 | 0.010 | 0.010 | 0.010 |
| 16.12 | 0.004 | 0.007 | 0.009 | 0.010 | 0.010 | 0.010 |
| 16.88 | 0.014 | 0.014 | 0.012 | 0.010 | 0.009 | 0.009 |
| 17.62 | 0.018 | 0.013 | 0.010 | 0.009 | 0.009 | 0.008 |
| 18.38 | 0.004 | 0.005 | 0.006 | 0.007 | 0.007 | 0.007 |
| 19.12 | 0.003 | 0.005 | 0.006 | 0.006 | 0.006 | 0.006 |
| 19.88 | 0.007 | 0.006 | 0.005 | 0.005 | 0.005 | 0.005 |
| 20.62 | 0.003 | 0.003 | 0.004 | 0.004 | 0.004 | 0.004 |
| 21.38 | 0.002 | 0.002 | 0.003 | 0.003 | 0.004 | 0.004 |
| 22.12 | 0.001 | 0.001 | 0.002 | 0.003 | 0.003 | 0.003 |
| 22.88 | 0.000 | 0.001 | 0.002 | 0.003 | 0.003 | 0.003 |
| 23.62 | 0.000 | 0.001 | 0.003 | 0.003 | 0.004 | 0.004 |
| 24.38 | 0.000 | 0.002 | 0.004 | 0.005 | 0.005 | 0.005 |
| 25.12 | 0.002 | 0.005 | 0.007 | 0.007 | 0.005 | 0.005 |
| 25.88 | 0.005 | 0.010 | 0.011 | 0.008 | 0.006 | 0.005 |
| 26.62 | 0.019 | 0.018 | 0.012 | 0.007 | 0.005 | 0.004 |
| 27.38 | 0.024 | 0.009 | 0.006 | 0.004 | 0.003 | 0.003 |
| 28.12 | 0.002 | 0.002 | 0.002 | 0.003 | 0.003 | 0.003 |
| 28.88 | 0.001 | 0.001 | 0.002 | 0.002 | 0.002 | 0.002 |
| 29.62 | 0.001 | 0.001 | 0.001 | 0.001 | 0.001 | 0.001 |
| 30.38 | 0.000 | 0.001 | 0.001 | 0.001 | 0.001 | 0.001 |
| 31.12 | 0.000 | 0.000 | 0.001 | 0.001 | 0.001 | 0.001 |
| 31.88 | 0.000 | 0.000 | 0.000 | 0.001 | 0.001 | 0.001 |
| 32.62 | 0.000 | 0.000 | 0.000 | 0.000 | 0.001 | 0.001 |
| 33.38 | 0.000 | 0.000 | 0.000 | 0.000 | 0.001 | 0.001 |
| 34.12 | 0.000 | 0.000 | 0.000 | 0.000 | 0.001 | 0.001 |
| 34.88 | 0.000 | 0.000 | 0.000 | 0.000 | 0.001 | 0.001 |
| 35.62 | 0.000 | 0.000 | 0.001 | 0.000 | 0.000 | 0.000 |
| 36.38 | 0.001 | 0.000 | 0.000 | 0.000 | 0.000 | 0.000 |

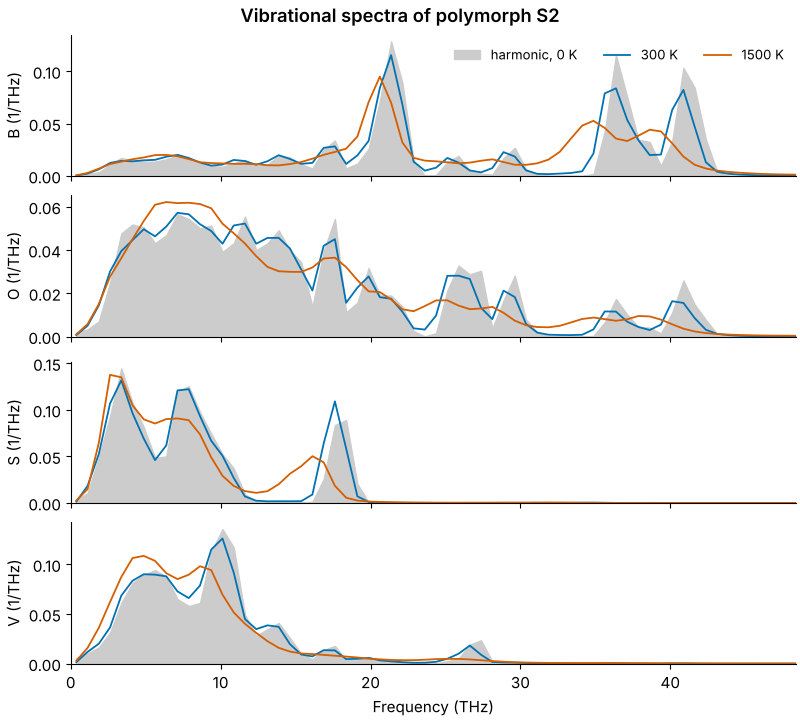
Each element's vibrational spectrum in polymorph S2, from its velocities at 300 and 1500 K, over the harmonic spectrum of the same box at 0 K (grey). Each curve has an area of 1.

Each element's mean frequency is the first moment of its spectrum before smoothing, from 0.2 THz to a quarter above the highest harmonic mode. Broad tails count in it, so it can rise while the peaks fall. The table has it in THz, with the error from the scatter between parts of the run, and its change from the harmonic one.

| Element | Harmonic | 300 K | 600 K | 900 K | 1200 K | 1500 K |
| --- | --- | --- | --- | --- | --- | --- |
| B | 26.67 | 25.88 ± 0.30 (−3.0%) | 25.90 ± 0.41 (−2.9%) | 25.33 ± 0.20 (−5.0%) | 25.35 ± 0.16 (−4.9%) | 25.05 ± 0.11 (−6.1%) |
| O | 15.27 | 14.86 ± 0.12 (−2.7%) | 14.83 ± 0.16 (−2.9%) | 14.55 ± 0.12 (−4.7%) | 14.54 ± 0.06 (−4.8%) | 14.31 ± 0.08 (−6.3%) |
| S | 8.05 | 8.22 ± 0.14 (+2.1%) | 7.69 ± 0.04 (−4.4%) | 7.76 ± 0.21 (−3.6%) | 7.55 ± 0.19 (−6.2%) | 7.44 ± 0.11 (−7.6%) |
| V | 9.30 | 9.12 ± 0.03 (−1.8%) | 8.95 ± 0.04 (−3.7%) | 8.67 ± 0.05 (−6.7%) | 8.46 ± 0.04 (−9.0%) | 8.18 ± 0.06 (−12.0%) |

In the heating the potential warned, for 16% of the configurations, that its answers are less reliable.

In the runs at fixed temperatures the potential warned, for 16% of the configurations, that its answers are less reliable.

## Field gradients and hyperfine fields at the nuclei of VBSO3, polymorph S2

A nucleus with a spin above 1/2 isn't spherical, so its energy depends on its direction in the gradient of the electric field at its site. That gradient is a traceless tensor, zero at a cubic site, and comes mostly from the atom's own p and d electrons close to the nucleus. It is therefore a sensitive mark of how a site is bonded. Its principal values are ordered so that |Vxx| ≤ |Vyy| ≤ |Vzz|, and it is described by Vzz and the asymmetry η = |Vxx − Vyy|/|Vzz|. The sign of Vzz means little where η is near 1.

VASP finds the tensor from the all-electron density that the PAW method rebuilds inside each atom. The structures are held as they were relaxed in r²SCAN+rVV10, and the dispersion term, which hardly touches the density, is left out here. Each run is made in r²SCAN+U and again in LAK, a meta-GGA of another design, and the difference is the error bar. Each functional has its own zero of total energy, so the two energies can't be compared. The bar shows how far a value hangs on the functional, and leaves out the error of the structure, vibrations and spin–orbit coupling. Like atoms' values are averaged. A gradient under 0.005×10²¹ V/m² is within the numerical noise, and gets no η or coupling.

The coupling C_Q = eQVzz/h sets the levels of H = h C_Q [3Iz² − I(I + 1) + η(Ix² − Iy²)]/(4I(2I − 1)), whose transitions in no magnetic field are the lines of quadrupole resonance. Nuclear constants, which are inputs: ¹¹B, spin 3/2, Q = 40.59 mb; ¹⁷O, spin 5/2, Q = -25.6 mb; ³³S, spin 3/2, Q = -69.4 mb; ⁵¹V, spin 7/2, Q = -52 mb.

In a magnet, the spin density at and around a nucleus gives it a field. The contact part has a share from the valence electrons and one from the core, which their exchange polarises. VASP estimates the core's share afterwards, and in PBE whatever the valence's functional. The field at an ion with a large moment also hangs strongly on how exchange is treated, so it is far less sure than the change between two meta-GGAs says. The core here is only what the PAW file freezes, so a semicore s shell that the file treats as valence counts in the valence share. The two shares have opposite signs at an ion with a large moment. The dipolar part, from the spin density round the nucleus, is a traceless tensor, of which the principal value of largest size is given. The orbital part is left out.

Polymorph S2 has the space group P-1 and 24 atoms in its cell.

Spins in S2 are collinear and opposed, the lowest order found in this cell; in VBO3 are parallel (ferromagnetic), as relaxed, which need not be the lowest order. The atoms of S2 stay where they were relaxed with parallel spins, and ± leaves out relaxing them again. U − J is 1.9 eV on V (set by HSE06's moment), in r²SCAN and LAK alike. The orbitals' filling isn't controlled, so a shell that can be filled in several ways need not be in the lowest, or in the same one in every run.

For reference, VBO3 and S are relaxed in the same way and put through the same calculation. They made up the lowest mixture of competing phases at 0 K in the learned potential of the structure search. DFT may favour another mixture, so a sample that split could hold other phases, with other spectra.

### VBSO3, polymorph S2

Within 0.02 Å its space group is P-1, and its cell of 24 atoms has these vectors in Å, which fix x, y and z: a₁ = (5.9795, 0.0101, 0.0225); a₂ = (-2.1337, 5.9819, -0.0365); a₃ = (-1.6878, -0.6687, 8.2071). Each atom's number in VASP's tables for this cell (a supercell has its own), its site and its fractional coordinates are:

```
  1 B1    0.98027 0.75300 0.14787
  2 B2    0.14196 0.68404 0.81837
  3 B1    0.01973 0.24700 0.85213
  4 B2    0.85804 0.31596 0.18163
  5 O1    0.78195 0.10952 0.82582
  6 O2    0.38434 0.81957 0.88593
  7 O1    0.21805 0.89048 0.17418
  8 O3    0.58739 0.46540 0.83703
  9 O2    0.61566 0.18043 0.11407
 10 O4    0.92058 0.54234 0.19728
 11 O5    0.79819 0.82360 0.06682
 12 O6    0.02535 0.22083 0.23272
 13 O5    0.20181 0.17640 0.93318
 14 O3    0.41261 0.53460 0.16297
 15 O6    0.97464 0.77917 0.76728
 16 O4    0.07943 0.45766 0.80272
 17 S1    0.54311 0.27242 0.46234
 18 S2    0.70272 0.91616 0.42585
 19 S1    0.45689 0.72758 0.53766
 20 S2    0.29728 0.08383 0.57415
 21 V1    0.31442 0.23347 0.18180
 22 V2    0.49242 0.18409 0.85894
 23 V1    0.68558 0.76653 0.81820
 24 V2    0.50758 0.81591 0.14106
```

| Site | Atoms in the cell | Neighbours (within 1.2 times either atom's nearest, as they are or scaled by covalent radii, with no atom but hydrogen between; a cation among anions lists only those) |
| --- | --- | --- |
| B1 | 2 | 3 O at 1.36–1.38 Å |
| B2 | 2 | 3 O at 1.34–1.41 Å |
| O1 | 2 | 1 B at 1.37 Å; 2 V at 2.01–2.06 Å |
| O2 | 2 | 1 B at 1.41 Å; 3 V at 2.12–2.21 Å |
| O3 | 2 | 2 V at 1.71–1.82 Å |
| O4 | 2 | 2 B at 1.36 Å |
| O5 | 2 | 1 B at 1.38 Å; 2 V at 1.95–2.05 Å |
| O6 | 2 | 1 B at 1.34 Å; 1 V at 1.84 Å |
| S1 | 2 | 1 S at 1.97 Å; 1 V at 2.45 Å |
| S2 | 2 | 1 S at 1.97 Å; 1 V at 2.42 Å |
| V1 | 2 | 5 O at 1.82–2.12 Å; 1 S at 2.45 Å |
| V2 | 2 | 5 O at 1.71–2.21 Å; 1 S at 2.42 Å |

The main run is in r²SCAN+U, on a 4×4×3 mesh of k-points. Its settings, its last cycles and its gradients are:

```
ENCUT = 600
LASPH = True
EDIFF = 4.8e-06
ISMEAR = 0
SIGMA = 0.03
ISPIN = 2
LDAU = True
LDAUL = -1 -1 -1 2
LDAUU = 0.0 0.0 0.0 1.9
METAGGA = R2SCAN
LEFG = True

       N       E                     dE             d eps       ncg     rms          rms(c)
DAV:  36    -0.243593292070E+03   -0.38419E-05   -0.53540E-05 12960   0.105E-01    0.564E-03
DAV:  37    -0.243593297094E+03   -0.50239E-05   -0.19035E-05 10832   0.695E-02    0.528E-03
DAV:  38    -0.243593298193E+03   -0.10988E-05   -0.65920E-06  9256   0.282E-02
   1 F= -.24359330E+03 E0= -.24359330E+03  d E =-.119899E-13  mag=     0.0000

Electric field gradients (V/A^2)
---------------------------------------------------------------------
 ion       V_xx      V_yy      V_zz      V_xy      V_xz      V_yz
---------------------------------------------------------------------
   1     -10.306    -9.371    19.677    -5.014   -15.515     8.573
   2     -11.004   -10.482    21.486     4.341   -14.936    -2.480
   3     -10.306    -9.371    19.677    -5.014   -15.515     8.573
   4     -11.004   -10.482    21.486     4.341   -14.936    -2.480
   5      39.597     5.624   -45.221    35.096   -12.013    31.591
   6       9.463   -16.268     6.806    43.536    14.571    14.341
   7      39.597     5.624   -45.221    35.096   -12.013    31.591
   8     -16.328    -5.741    22.069     1.261    21.114     6.363
   9       9.463   -16.268     6.806    43.536    14.571    14.341
  10    -101.379   113.034   -11.655   -11.476   -47.622   -13.275
  11      45.106   -79.644    34.539   -40.120     9.492    -3.743
  12      50.461   -41.993    -8.468   -28.590    -5.578   -21.431
  13      45.106   -79.644    34.539   -40.120     9.492    -3.743
  14     -16.328    -5.741    22.069     1.261    21.114     6.363
  15      50.461   -41.993    -8.468   -28.590    -5.578   -21.431
  16    -101.379   113.034   -11.655   -11.476   -47.622   -13.275
  17      28.186    35.635   -63.821    19.261  -118.130   -89.771
  18      -1.073    48.922   -47.849    46.592  -109.939   -85.587
  19      28.186    35.635   -63.821    19.261  -118.130   -89.771
  20      -1.073    48.922   -47.849    46.592  -109.939   -85.587
  21       0.823    28.507   -29.329     3.959   -15.864    22.584
  22     -18.218    31.528   -13.310     6.077    -3.074    -4.383
  23       0.823    28.507   -29.329     3.959   -15.864    22.584
  24     -18.218    31.528   -13.310     6.077    -3.074    -4.383
```

For an error bar it is repeated in LAK+U, on a 4×4×3 mesh of k-points. Its settings, its last cycles and its gradients are:

```
ENCUT = 600
LASPH = True
EDIFF = 4.8e-06
ISMEAR = 0
SIGMA = 0.03
ISPIN = 2
LDAU = True
LDAUL = -1 -1 -1 2
LDAUU = 0.0 0.0 0.0 1.9
METAGGA = LAK
LEFG = True

       N       E                     dE             d eps       ncg     rms          rms(c)
DAV:  36    -0.152223056756E+03   -0.30317E-04   -0.10255E-04 12288   0.185E-01    0.220E-02
DAV:  37    -0.152223064826E+03   -0.80700E-05   -0.36879E-05 13008   0.105E-01    0.151E-02
DAV:  38    -0.152223063484E+03    0.13421E-05   -0.22283E-05 11336   0.876E-02
   1 F= -.15222306E+03 E0= -.15222306E+03  d E =-.736855E-23  mag=    -0.0000

Electric field gradients (V/A^2)
---------------------------------------------------------------------
 ion       V_xx      V_yy      V_zz      V_xy      V_xz      V_yz
---------------------------------------------------------------------
   1     -10.615    -9.491    20.106    -5.090   -15.847     8.676
   2     -11.208   -10.592    21.800     4.362   -15.265    -2.473
   3     -10.615    -9.491    20.106    -5.090   -15.847     8.676
   4     -11.208   -10.592    21.800     4.362   -15.265    -2.473
   5      39.587     5.065   -44.652    36.204   -11.313    31.244
   6       9.649   -15.017     5.368    44.244    15.555    14.890
   7      39.587     5.065   -44.652    36.204   -11.313    31.244
   8     -18.418    -6.032    24.451     1.392    22.514     7.261
   9       9.649   -15.017     5.368    44.244    15.555    14.890
  10    -101.214   112.786   -11.571   -11.224   -47.132   -13.057
  11      45.973   -77.970    31.998   -40.292    11.034    -4.541
  12      50.153   -42.544    -7.609   -30.032    -4.223   -23.905
  13      45.973   -77.970    31.998   -40.292    11.034    -4.541
  14     -18.418    -6.032    24.451     1.392    22.514     7.261
  15      50.153   -42.544    -7.609   -30.032    -4.223   -23.905
  16    -101.214   112.786   -11.571   -11.224   -47.132   -13.057
  17      30.687    36.131   -66.817    20.622  -118.955   -90.346
  18      -0.887    50.328   -49.441    46.250  -110.101   -85.649
  19      30.687    36.131   -66.817    20.622  -118.955   -90.346
  20      -0.887    50.328   -49.441    46.250  -110.101   -85.649
  21       3.039    28.882   -31.921     4.061   -16.302    17.080
  22     -18.925    33.012   -14.088     6.236    -1.464    -3.869
  23       3.039    28.882   -31.921     4.061   -16.302    17.080
  24     -18.925    33.012   -14.088     6.236    -1.464    -3.869
```

VASP's hyperfine couplings need a net moment, so for those the cell is run in r²SCAN with its spins parallel, as a strong field would leave them.

```
       N       E                     dE             d eps       ncg     rms          rms(c)
DAV:  33    -0.243586981698E+03   -0.18155E-04   -0.21542E-04 13704   0.111E-01    0.773E-03
DAV:  34    -0.243586986556E+03   -0.48578E-05   -0.43125E-05 10632   0.592E-02    0.491E-03
DAV:  35    -0.243586987600E+03   -0.10444E-05   -0.12773E-05  9592   0.366E-02
   1 F= -.24358699E+03 E0= -.24358699E+03  d E =-.658713E-27  mag=     6.0000
```

In r²SCAN, every nucleus was given a gyromagnetic ratio of 1 MHz/T, so a coupling in MHz, times half of the cell's moment of 6.000 μB, is a field in tesla.

```
Fermi contact (isotropic) hyperfine coupling parameter (MHz)
 -------------------------------------------------------------
  ion      A_pw      A_1PS     A_1AE     A_1c      A_tot
 -------------------------------------------------------------
   1       0.007     0.007     0.171    -0.014     0.171
   2       0.008     0.008     0.168    -0.019     0.168
   3       0.007     0.007     0.171    -0.014     0.171
   4       0.008     0.008     0.168    -0.019     0.168
   5      -0.000    -0.000    -0.088    -0.004    -0.088
   6      -0.027    -0.026    -0.038     0.028    -0.039
   7      -0.000    -0.000    -0.088    -0.004    -0.088
   8      -1.050    -1.050    -2.526     1.013    -2.526
   9      -0.027    -0.026    -0.038     0.028    -0.039
  10      -0.035    -0.035    -0.115     0.032    -0.115
  11       0.010     0.010     0.029    -0.008     0.029
  12      -0.048    -0.048    -0.149     0.046    -0.149
  13       0.010     0.010     0.029    -0.008     0.029
  14      -1.050    -1.050    -2.526     1.013    -2.526
  15      -0.048    -0.048    -0.149     0.046    -0.149
  16      -0.035    -0.035    -0.115     0.032    -0.115
  17       0.001     0.001     0.633     0.013     0.633
  18       0.005     0.005     0.525     0.021     0.525
  19       0.001     0.001     0.633     0.013     0.633
  20       0.005     0.005     0.525     0.021     0.525
  21       5.910     5.905     5.847    -9.048     5.851
  22       5.238     5.234     5.353    -8.023     5.357
  23       5.910     5.905     5.847    -9.048     5.851
  24       5.238     5.234     5.353    -8.023     5.357

Dipolar hyperfine coupling parameters (MHz)
 ---------------------------------------------------------------------
  ion      A_xx      A_yy      A_zz      A_xy      A_xz      A_yz
 ---------------------------------------------------------------------
   1       0.050    -0.012    -0.038     0.004     0.010    -0.004
   2       0.058    -0.019    -0.038     0.006    -0.008     0.019
   3       0.050    -0.012    -0.038     0.004     0.010    -0.004
   4       0.058    -0.019    -0.038     0.006    -0.008     0.019
   5      -0.076    -0.145     0.221     0.017     0.018     0.023
   6       0.036    -0.057     0.020    -0.002    -0.005    -0.014
   7      -0.076    -0.145     0.221     0.017     0.018     0.023
   8       0.094     0.937    -1.031    -0.120    -0.486    -0.308
   9       0.036    -0.057     0.020    -0.002    -0.005    -0.014
  10      -0.023     0.032    -0.009     0.013    -0.038     0.004
  11       0.021    -0.070     0.049     0.063     0.135     0.084
  12       0.023    -0.403     0.380    -0.060     0.045    -0.129
  13       0.021    -0.070     0.049     0.063     0.135     0.084
  14       0.094     0.937    -1.031    -0.120    -0.486    -0.308
  15       0.023    -0.403     0.380    -0.060     0.045    -0.129
  16      -0.023     0.032    -0.009     0.013    -0.038     0.004
  17       0.097     0.150    -0.247    -0.128    -0.182    -0.057
  18       0.123     0.222    -0.345    -0.190    -0.230    -0.222
  19       0.097     0.150    -0.247    -0.128    -0.182    -0.057
  20       0.123     0.222    -0.345    -0.190    -0.230    -0.222
  21      -0.271    -1.980     2.251     0.050     0.935    -0.631
  22       0.517    -2.505     1.989     0.172     0.658     0.526
  23      -0.271    -1.980     2.251     0.050     0.935    -0.631
  24       0.517    -2.505     1.989     0.172     0.658     0.526
```

VASP's hyperfine couplings need a net moment, so for those the cell is run in LAK with its spins parallel, as a strong field would leave them.

```
       N       E                     dE             d eps       ncg     rms          rms(c)
DAV:  35    -0.152219475579E+03    0.13316E-05   -0.11452E-04 12456   0.762E-02    0.114E-02
DAV:  36    -0.152219474237E+03    0.13424E-05   -0.63852E-05 10304   0.753E-02    0.651E-03
DAV:  37    -0.152219469936E+03    0.43009E-05   -0.21770E-05  9880   0.461E-02
   1 F= -.15221947E+03 E0= -.15221947E+03  d E =-.316778E-13  mag=     6.0000
```

In LAK, every nucleus was given a gyromagnetic ratio of 1 MHz/T, so a coupling in MHz, times half of the cell's moment of 6.000 μB, is a field in tesla.

```
Fermi contact (isotropic) hyperfine coupling parameter (MHz)
 -------------------------------------------------------------
  ion      A_pw      A_1PS     A_1AE     A_1c      A_tot
 -------------------------------------------------------------
   1       0.007     0.007     0.184    -0.014     0.184
   2       0.008     0.008     0.180    -0.018     0.180
   3       0.007     0.007     0.184    -0.014     0.184
   4       0.008     0.008     0.180    -0.018     0.180
   5       0.016     0.017     0.062    -0.014     0.061
   6      -0.010    -0.009     0.092     0.017     0.091
   7       0.016     0.017     0.062    -0.014     0.061
   8      -1.128    -1.124    -3.006     1.071    -3.009
   9      -0.010    -0.009     0.092     0.017     0.091
  10      -0.039    -0.039    -0.127     0.035    -0.127
  11       0.030     0.031     0.223    -0.019     0.222
  12      -0.037    -0.037    -0.055     0.039    -0.056
  13       0.030     0.031     0.223    -0.019     0.222
  14      -1.128    -1.124    -3.006     1.071    -3.009
  15      -0.037    -0.037    -0.055     0.039    -0.056
  16      -0.039    -0.039    -0.127     0.035    -0.127
  17       0.001     0.000     0.562     0.010     0.562
  18       0.006     0.006     0.404     0.021     0.404
  19       0.001     0.000     0.562     0.010     0.562
  20       0.006     0.006     0.404     0.021     0.404
  21       6.018     6.016     7.019    -9.173     7.022
  22       5.258     5.255     6.258    -8.020     6.261
  23       6.018     6.016     7.019    -9.173     7.022
  24       5.258     5.255     6.258    -8.020     6.261

Dipolar hyperfine coupling parameters (MHz)
 ---------------------------------------------------------------------
  ion      A_xx      A_yy      A_zz      A_xy      A_xz      A_yz
 ---------------------------------------------------------------------
   1       0.050    -0.012    -0.038     0.003     0.010    -0.004
   2       0.057    -0.020    -0.037     0.006    -0.009     0.020
   3       0.050    -0.012    -0.038     0.003     0.010    -0.004
   4       0.057    -0.020    -0.037     0.006    -0.009     0.020
   5      -0.075    -0.132     0.207     0.005     0.013     0.026
   6       0.031    -0.055     0.024    -0.011    -0.009    -0.016
   7      -0.075    -0.132     0.207     0.005     0.013     0.026
   8       0.139     0.932    -1.071    -0.128    -0.494    -0.329
   9       0.031    -0.055     0.024    -0.011    -0.009    -0.016
  10      -0.023     0.035    -0.012     0.012    -0.034     0.002
  11       0.014    -0.076     0.062     0.060     0.125     0.084
  12       0.021    -0.390     0.369    -0.056     0.046    -0.078
  13       0.014    -0.076     0.062     0.060     0.125     0.084
  14       0.139     0.932    -1.071    -0.128    -0.494    -0.329
  15       0.021    -0.390     0.369    -0.056     0.046    -0.078
  16      -0.023     0.035    -0.012     0.012    -0.034     0.002
  17       0.074     0.128    -0.202    -0.122    -0.161    -0.051
  18       0.114     0.206    -0.321    -0.171    -0.227    -0.206
  19       0.074     0.128    -0.202    -0.122    -0.161    -0.051
  20       0.114     0.206    -0.321    -0.171    -0.227    -0.206
  21      -0.320    -2.015     2.335     0.051     0.938    -0.455
  22       0.551    -2.545     1.995     0.168     0.604     0.505
  23      -0.320    -2.015     2.335     0.051     0.938    -0.455
  24       0.551    -2.545     1.995     0.168     0.604     0.505
```

At S1, atom 17 of the table, the tensor's principal values are 14.11, 152.02 and -166.13 V/Å². As 1 V/Å² is 10²⁰ V/m², Vzz = -16.613×10²¹ V/m², and η = |1.411 − (15.202)|/16.613 = 0.83. Its coupling is C_Q = eQVzz/h = 0.02418 × (-69.4) × (-16.613) = 27.878 MHz.

| Site | Atoms | Vzz (10²¹ V/m²) | η |
| --- | --- | --- | --- |
| B1 | 2 | +2.880 ± 0.057 | 0.19 ± 0.01 |
| B2 | 2 | +2.771 ± 0.046 | 0.31 ± <0.01 |
| O1 | 2 | -6.719 ± 0.057 | 0.85 ± 0.04 |
| O2 | 2 | +5.124 ± 0.165 | 0.91 ± 0.07 |
| O3 | 2 | +3.246 ± 0.291 | 0.59 ± 0.01 |
| O4 | 2 | -12.300 ± 0.055 | 0.86 ± <0.01 |
| O5 | 2 | -9.144 ± 0.151 | 0.33 ± 0.06 |
| O6 | 2 | -5.969 ± 0.242 | 0.96 ± 0.06 |
| S1 | 2 | -16.613 ± 0.198 | 0.83 ± <0.01 |
| S2 | 2 | +16.244 ± 0.006 | 0.79 ± 0.01 |
| V1 | 2 | -4.314 ± 0.056 | 0.68 ± 0.12 |
| V2 | 2 | +3.274 ± 0.134 | 0.22 ± 0.06 |

| Site | Nucleus | C_Q (MHz) | Lines with no applied or hyperfine field (MHz) |
| --- | --- | --- | --- |
| B1 | ¹¹B | +2.83 ± 0.06 | 1.42 |
| B2 | ¹¹B | +2.72 ± 0.05 | 1.38 |
| O1 | ¹⁷O | +4.16 ± 0.04 | 0.99, 1.13 |
| O2 | ¹⁷O | -3.17 ± 0.10 | 0.79, 0.85 |
| O3 | ¹⁷O | -2.01 ± 0.18 | 0.40, 0.57 |
| O4 | ¹⁷O | +7.61 ± 0.03 | 1.84, 2.06 |
| O5 | ¹⁷O | +5.66 ± 0.09 | 0.94, 1.66 |
| O6 | ¹⁷O | +3.69 ± 0.15 | 0.95, 0.98 |
| S1 | ³³S | +27.88 ± 0.33 | 15.46 |
| S2 | ³³S | -27.26 ± 0.01 | 14.99 |
| V1 | ⁵¹V | +5.42 ± 0.07 | 0.79, 0.70, 1.10 |
| V2 | ⁵¹V | -4.12 ± 0.17 | 0.34, 0.57, 0.88 |

A contact field is the valence coupling A_tot and the core's A_1c together. The table's values are r²SCAN's, but for its last column. At V1 the field is (5.851 + (-9.048)) × 3.000 = -9.59 T. A negative field opposes the cell's net magnetic moment. Moments are those inside a sphere round each atom.

| Site | Moment (μB) | Valence part (T) | Core part (T) | Contact field (T) | Largest dipolar part (T) | Contact field in LAK (T) |
| --- | --- | --- | --- | --- | --- | --- |
| B1 | +0.004 | +0.51 | -0.04 | +0.47 ± 0.04 | +0.15 | +0.51 |
| B2 | +0.005 | +0.50 | -0.06 | +0.45 ± 0.04 | +0.18 | +0.49 |
| O1 | -0.001 | -0.26 | -0.01 | -0.28 ± 0.42 | +0.67 | +0.14 |
| O2 | -0.005 | -0.12 | +0.08 | -0.03 ± 0.36 | -0.18 | +0.32 |
| O3 | -0.165 | -7.58 | +3.04 | -4.54 ± 1.27 | -3.78 | -5.81 |
| O4 | -0.005 | -0.35 | +0.10 | -0.25 ± 0.03 | -0.17 | -0.28 |
| O5 | +0.001 | +0.09 | -0.02 | +0.06 ± 0.55 | +0.63 | +0.61 |
| O6 | -0.008 | -0.45 | +0.14 | -0.31 ± 0.26 | -1.29 | -0.05 |
| S1 | +0.002 | +1.90 | +0.04 | +1.94 ± 0.22 | -1.04 | +1.72 |
| S2 | -0.004 | +1.58 | +0.06 | +1.64 ± 0.36 | -1.62 | +1.27 |
| V1 | +1.167 | +17.55 | -27.14 | -9.59 ± 3.14 | +7.90 | -6.45 |
| V2 | +1.037 | +16.07 | -24.07 | -8.00 ± 2.72 | -7.71 | -5.28 |

### VBO3, a competing phase

Within 0.02 Å its space group is R-3c, and its cell of 10 atoms has these vectors in Å, which fix x, y and z: a₁ = (-2.3074, 3.9965, 0.0000); a₂ = (2.3074, 3.9965, 0.0000); a₃ = (-2.3074, -1.3322, -4.8118). Each atom's number in VASP's tables for this cell (a supercell has its own), its site and its fractional coordinates are:

```
  1 B1    0.25000 0.50000 0.25000
  2 B1    0.75000 0.50000 0.75000
  3 O1    0.54838 0.20162 0.25000
  4 O1    0.95162 0.50000 0.25000
  5 O1    0.75000 0.20162 0.75000
  6 O1    0.45162 0.79838 0.75000
  7 O1    0.04838 0.50000 0.75000
  8 O1    0.25000 0.79838 0.25000
  9 V1    0.00000 0.00000 0.00000
 10 V1    0.50000 0.00000 0.50000
```

| Site | Atoms in the cell | Neighbours (within 1.2 times either atom's nearest, as they are or scaled by covalent radii, with no atom but hydrogen between; a cation among anions lists only those) |
| --- | --- | --- |
| B1 | 2 | 3 O at 1.38 Å |
| O1 | 6 | 1 B at 1.38 Å; 2 V at 2.02 Å |
| V1 | 2 | 6 O at 2.02 Å |

The main run is in r²SCAN+U, on a 6×7×5 mesh of k-points. Its settings, its last cycles and its gradients are:

```
ENCUT = 600
LASPH = True
EDIFF = 2e-06
ISMEAR = 0
SIGMA = 0.03
ISPIN = 2
LDAU = True
LDAUL = -1 -1 2
LDAUU = 0.0 0.0 1.9
METAGGA = R2SCAN
LEFG = True
LHYPERFINE = True
NGYROMAG = 1 1 1

       N       E                     dE             d eps       ncg     rms          rms(c)
DAV:  16    -0.107758576230E+03   -0.55480E-04   -0.11506E-04 35024   0.212E-01    0.297E-02
DAV:  17    -0.107758592918E+03   -0.16688E-04   -0.26177E-05 22952   0.754E-02    0.105E-02
DAV:  18    -0.107758594878E+03   -0.19599E-05   -0.11052E-05 22192   0.384E-02
   1 F= -.10775859E+03 E0= -.10775859E+03  d E =-.251219E-49  mag=     4.0000

Electric field gradients (V/A^2)
---------------------------------------------------------------------
 ion       V_xx      V_yy      V_zz      V_xy      V_xz      V_yz
---------------------------------------------------------------------
   1     -15.286   -15.282    30.568     0.004    -0.003     0.001
   2     -15.286   -15.282    30.568     0.004    -0.003     0.001
   3      50.416   -48.317    -2.099     0.005    -0.011    32.667
   4     -23.658    25.754    -2.096   -42.754   -28.289   -16.334
   5     -23.660    25.752    -2.092    42.763    28.291   -16.335
   6      50.416   -48.317    -2.099     0.005    -0.011    32.667
   7     -23.658    25.754    -2.096   -42.754   -28.289   -16.334
   8     -23.660    25.752    -2.092    42.763    28.291   -16.335
   9     -34.480   -34.512    68.992    -0.002    -0.004     0.000
  10     -34.481   -34.511    68.992    -0.002    -0.006    -0.000
```

For an error bar it is repeated in LAK+U, on a 6×7×5 mesh of k-points. Its settings, its last cycles and its gradients are:

```
ENCUT = 600
LASPH = True
EDIFF = 2e-06
ISMEAR = 0
SIGMA = 0.03
ISPIN = 2
LDAU = True
LDAUL = -1 -1 2
LDAUU = 0.0 0.0 1.9
METAGGA = LAK
LEFG = True
LHYPERFINE = True
NGYROMAG = 1 1 1

       N       E                     dE             d eps       ncg     rms          rms(c)
DAV:  16    -0.741157673177E+02   -0.15353E-03   -0.52999E-04 34064   0.498E-01    0.474E-02
DAV:  17    -0.741158056367E+02   -0.38319E-04   -0.15333E-04 36152   0.212E-01    0.187E-02
DAV:  18    -0.741158053815E+02    0.25519E-06   -0.15204E-05 24464   0.803E-02
   1 F= -.74115805E+02 E0= -.74115805E+02  d E =-.305918E-45  mag=     3.9998

Electric field gradients (V/A^2)
---------------------------------------------------------------------
 ion       V_xx      V_yy      V_zz      V_xy      V_xz      V_yz
---------------------------------------------------------------------
   1     -15.609   -15.603    31.212     0.004    -0.003     0.001
   2     -15.609   -15.603    31.212     0.004    -0.003     0.001
   3      52.814   -49.004    -3.811     0.004    -0.010    31.555
   4     -23.570    27.378    -3.807   -44.089   -27.327   -15.778
   5     -23.572    27.376    -3.804    44.096    27.329   -15.779
   6      52.814   -49.004    -3.811     0.004    -0.010    31.555
   7     -23.570    27.378    -3.807   -44.089   -27.327   -15.778
   8     -23.572    27.376    -3.804    44.096    27.329   -15.779
   9     -33.075   -33.111    66.186    -0.003    -0.005    -0.000
  10     -33.076   -33.110    66.186    -0.004    -0.006    -0.000
```

In r²SCAN, every nucleus was given a gyromagnetic ratio of 1 MHz/T, so a coupling in MHz, times half of the cell's moment of 4.000 μB, is a field in tesla.

```
Fermi contact (isotropic) hyperfine coupling parameter (MHz)
 -------------------------------------------------------------
  ion      A_pw      A_1PS     A_1AE     A_1c      A_tot
 -------------------------------------------------------------
   1       0.020     0.020     0.655    -0.030     0.655
   2       0.020     0.020     0.655    -0.030     0.655
   3      -0.070    -0.070    -0.342     0.058    -0.342
   4      -0.070    -0.070    -0.342     0.058    -0.342
   5      -0.070    -0.070    -0.342     0.058    -0.342
   6      -0.070    -0.070    -0.342     0.058    -0.342
   7      -0.070    -0.070    -0.342     0.058    -0.342
   8      -0.070    -0.070    -0.342     0.058    -0.342
   9      10.547    10.541    10.177   -16.147    10.184
  10      10.547    10.541    10.177   -16.147    10.184

Dipolar hyperfine coupling parameters (MHz)
 ---------------------------------------------------------------------
  ion      A_xx      A_yy      A_zz      A_xy      A_xz      A_yz
 ---------------------------------------------------------------------
   1       0.028     0.028    -0.055    -0.000    -0.000    -0.000
   2       0.028     0.028    -0.055    -0.000    -0.000    -0.000
   3       0.054     0.115    -0.170     0.000     0.000    -0.011
   4       0.100     0.069    -0.170     0.026     0.009     0.005
   5       0.100     0.069    -0.170    -0.026    -0.009     0.005
   6       0.054     0.115    -0.170     0.000     0.000    -0.011
   7       0.100     0.069    -0.170     0.026     0.009     0.005
   8       0.100     0.069    -0.170    -0.026    -0.009     0.005
   9       1.873     1.872    -3.745    -0.000    -0.000     0.000
  10       1.873     1.873    -3.745     0.000     0.000     0.000
```

In LAK, every nucleus was given a gyromagnetic ratio of 1 MHz/T, so a coupling in MHz, times half of the cell's moment of 4.000 μB, is a field in tesla.

```
Fermi contact (isotropic) hyperfine coupling parameter (MHz)
 -------------------------------------------------------------
  ion      A_pw      A_1PS     A_1AE     A_1c      A_tot
 -------------------------------------------------------------
   1       0.021     0.020     0.685    -0.029     0.686
   2       0.021     0.020     0.685    -0.029     0.686
   3      -0.041    -0.039    -0.039     0.043    -0.041
   4      -0.041    -0.039    -0.039     0.043    -0.041
   5      -0.041    -0.039    -0.039     0.043    -0.041
   6      -0.041    -0.039    -0.039     0.043    -0.041
   7      -0.041    -0.039    -0.039     0.043    -0.041
   8      -0.041    -0.039    -0.039     0.043    -0.041
   9      10.594    10.590    12.171   -16.164    12.175
  10      10.594    10.590    12.171   -16.164    12.175

Dipolar hyperfine coupling parameters (MHz)
 ---------------------------------------------------------------------
  ion      A_xx      A_yy      A_zz      A_xy      A_xz      A_yz
 ---------------------------------------------------------------------
   1       0.028     0.028    -0.055    -0.000    -0.000    -0.000
   2       0.028     0.028    -0.055    -0.000    -0.000    -0.000
   3       0.042     0.120    -0.162     0.000     0.000     0.017
   4       0.101     0.062    -0.162     0.034    -0.015    -0.008
   5       0.101     0.062    -0.162    -0.034     0.015    -0.008
   6       0.042     0.120    -0.162     0.000     0.000     0.017
   7       0.101     0.062    -0.162     0.034    -0.015    -0.008
   8       0.101     0.062    -0.162    -0.034     0.015    -0.008
   9       1.790     1.790    -3.580    -0.000     0.000     0.000
  10       1.790     1.790    -3.580     0.000     0.000     0.000
```

At V1, atom 9 of the table, the tensor's principal values are -34.48, -34.51 and 68.99 V/Å². As 1 V/Å² is 10²⁰ V/m², Vzz = 6.899×10²¹ V/m², and η = |-3.448 − (-3.451)|/6.899 = 0.00. Its coupling is C_Q = eQVzz/h = 0.02418 × (-52) × (6.899) = -8.675 MHz.

| Site | Atoms | Vzz (10²¹ V/m²) | η |
| --- | --- | --- | --- |
| B1 | 2 | +3.057 ± 0.064 | 0.00 ± <0.01 |
| O1 | 6 | -6.523 ± 0.001 | 0.55 ± 0.07 |
| V1 | 2 | +6.899 ± 0.281 | 0.00 ± <0.01 |

| Site | Nucleus | C_Q (MHz) | Lines with no applied or hyperfine field (MHz) |
| --- | --- | --- | --- |
| B1 | ¹¹B | +3.00 ± 0.06 | 1.50 |
| O1 | ¹⁷O | +4.04 ± <0.01 | 0.78, 1.15 |
| V1 | ⁵¹V | -8.67 ± 0.35 | 0.62, 1.24, 1.86 |

A contact field is the valence coupling A_tot and the core's A_1c together. The table's values are r²SCAN's, but for its last column. At V1 the field is (10.184 + (-16.147)) × 2.000 = -11.93 T. A negative field opposes the cell's net magnetic moment. Moments are those inside a sphere round each atom.

| Site | Moment (μB) | Valence part (T) | Core part (T) | Contact field (T) | Largest dipolar part (T) | Contact field in LAK (T) |
| --- | --- | --- | --- | --- | --- | --- |
| B1 | +0.009 | +1.31 | -0.06 | +1.25 ± 0.06 | -0.11 | +1.31 |
| O1 | -0.008 | -0.68 | +0.12 | -0.57 ± 0.57 | -0.34 | +0.00 |
| V1 | +1.605 | +20.37 | -32.29 | -11.93 ± 3.95 | -7.49 | -7.98 |

### S, a competing phase

Within 0.02 Å its space group is Fddd, and its cell of 32 atoms has these vectors in Å, which fix x, y and z: a₁ = (5.1720, 6.3596, 0.0000); a₂ = (-5.1720, 6.3596, 0.0000); a₃ = (5.1720, 0.0000, 12.1861). Each atom's number in VASP's tables for this cell (a supercell has its own), its site and its fractional coordinates are:

```
  1 S1    0.57673 0.76542 0.64919
  2 S1    0.88377 0.77408 0.35081
  3 S1    0.76543 0.57673 0.35081
  4 S1    0.77408 0.88376 0.64919
  5 S1    0.67327 0.48457 0.85081
  6 S1    0.36624 0.47592 0.14919
  7 S1    0.48458 0.67327 0.14919
  8 S1    0.47592 0.36623 0.85081
  9 S2    0.34426 0.93894 0.75613
 10 S2    0.81719 0.89961 0.24387
 11 S2    0.93894 0.34425 0.24387
 12 S2    0.89961 0.81719 0.75613
 13 S2    0.90575 0.31106 0.74387
 14 S2    0.43281 0.35039 0.25613
 15 S2    0.31106 0.90574 0.25613
 16 S2    0.35039 0.43281 0.74387
 17 S3    0.29894 0.88423 0.90218
 18 S3    0.01795 0.79888 0.09782
 19 S3    0.88423 0.29894 0.09782
 20 S3    0.79888 0.01795 0.90218
 21 S3    0.95106 0.36577 0.59782
 22 S3    0.23205 0.45112 0.40218
 23 S3    0.36577 0.95106 0.40218
 24 S3    0.45112 0.23205 0.59782
 25 S4    0.36991 0.05982 0.01094
 26 S4    0.95112 0.61915 0.98906
 27 S4    0.05982 0.36991 0.98906
 28 S4    0.61915 0.95112 0.01094
 29 S4    0.88009 0.19018 0.48906
 30 S4    0.29888 0.63085 0.51094
 31 S4    0.19018 0.88009 0.51094
 32 S4    0.63085 0.29888 0.48906
```

| Site | Atoms in the cell | Neighbours (within 1.2 times either atom's nearest, as they are or scaled by covalent radii, with no atom but hydrogen between; a cation among anions lists only those) |
| --- | --- | --- |
| S1 | 8 | 2 S at 2.05–2.06 Å |
| S2 | 8 | 2 S at 2.05 Å |
| S3 | 8 | 2 S at 2.05 Å |
| S4 | 8 | 2 S at 2.05 Å |

The main run is in r²SCAN, on a 3×3×2 mesh of k-points. Its settings, its last cycles and its gradients are:

```
ENCUT = 600
LASPH = True
EDIFF = 6.4e-06
ISMEAR = 0
SIGMA = 0.03
METAGGA = R2SCAN
LEFG = True

       N       E                     dE             d eps       ncg     rms          rms(c)
DAV:   6    -0.255790692151E+03   -0.36574E-05   -0.12806E-04  2432   0.303E-02    0.377E-02
DAV:   7    -0.255790709053E+03   -0.16902E-04   -0.32416E-05  2152   0.162E-02    0.147E-02
DAV:   8    -0.255790706599E+03    0.24538E-05   -0.41023E-06  1376   0.641E-03
   1 F= -.25579071E+03 E0= -.25579071E+03  d E =-.585350E-18

Electric field gradients (V/A^2)
---------------------------------------------------------------------
 ion       V_xx      V_yy      V_zz      V_xy      V_xz      V_yz
---------------------------------------------------------------------
   1     -48.737   108.701   -59.964   108.685  -182.089     7.823
   2     -48.737   108.702   -59.965  -108.685   182.091     7.824
   3     -48.737   108.701   -59.964  -108.685  -182.089    -7.823
   4     -48.737   108.702   -59.965   108.685   182.090    -7.824
   5     -48.737   108.702   -59.964   108.685  -182.089     7.824
   6     -48.737   108.702   -59.965  -108.685   182.090     7.824
   7     -48.737   108.701   -59.964  -108.685  -182.089    -7.823
   8     -48.737   108.702   -59.965   108.685   182.091    -7.824
   9      59.373  -211.997   152.624    34.332   -17.399  -127.312
  10      59.372  -211.997   152.624   -34.332    17.400  -127.312
  11      59.373  -211.997   152.624   -34.332   -17.399   127.312
  12      59.372  -211.997   152.624    34.332    17.400   127.312
  13      59.373  -211.997   152.624    34.332   -17.399  -127.312
  14      59.372  -211.997   152.624   -34.332    17.400  -127.312
  15      59.373  -211.997   152.624   -34.332   -17.399   127.312
  16      59.372  -211.996   152.624    34.332    17.400   127.312
  17    -213.191    63.730   149.462   -28.966   120.507    49.538
  18    -213.192    63.729   149.463    28.967  -120.506    49.538
  19    -213.191    63.730   149.462    28.966   120.507   -49.538
  20    -213.192    63.729   149.463   -28.967  -120.505   -49.538
  21    -213.191    63.730   149.462   -28.966   120.507    49.538
  22    -213.192    63.729   149.462    28.967  -120.505    49.538
  23    -213.191    63.730   149.462    28.966   120.507   -49.538
  24    -213.192    63.729   149.463   -28.967  -120.506   -49.538
  25      51.682     3.286   -54.968   135.508   -49.751   172.406
  26      51.682     3.286   -54.968  -135.509    49.753   172.407
  27      51.683     3.285   -54.968  -135.509   -49.751  -172.406
  28      51.682     3.286   -54.968   135.509    49.753  -172.407
  29      51.683     3.285   -54.968   135.509   -49.751   172.406
  30      51.682     3.286   -54.968  -135.509    49.753   172.407
  31      51.682     3.286   -54.968  -135.509   -49.751  -172.406
  32      51.682     3.286   -54.968   135.509    49.753  -172.407
```

For an error bar it is repeated in LAK, on a 3×3×2 mesh of k-points. Its settings, its last cycles and its gradients are:

```
ENCUT = 600
LASPH = True
EDIFF = 6.4e-06
ISMEAR = 0
SIGMA = 0.03
METAGGA = LAK
LEFG = True

       N       E                     dE             d eps       ncg     rms          rms(c)
DAV:   7    -0.671258881480E+02   -0.59834E-04   -0.18297E-04  2339   0.404E-02    0.249E-02
DAV:   8    -0.671258816817E+02    0.64663E-05   -0.14921E-05  1616   0.122E-02    0.714E-03
DAV:   9    -0.671258853772E+02   -0.36955E-05   -0.92887E-06  1360   0.972E-03
   1 F= -.67125885E+02 E0= -.67125885E+02  d E =-.662551E-13

Electric field gradients (V/A^2)
---------------------------------------------------------------------
 ion       V_xx      V_yy      V_zz      V_xy      V_xz      V_yz
---------------------------------------------------------------------
   1     -47.592   110.593   -63.001   110.140  -184.431     5.440
   2     -47.592   110.594   -63.001  -110.140   184.431     5.440
   3     -47.593   110.593   -63.001  -110.140  -184.430    -5.440
   4     -47.593   110.594   -63.001   110.140   184.431    -5.440
   5     -47.593   110.594   -63.001   110.140  -184.431     5.440
   6     -47.593   110.594   -63.001  -110.140   184.431     5.440
   7     -47.593   110.593   -63.001  -110.140  -184.431    -5.440
   8     -47.592   110.594   -63.001   110.140   184.431    -5.440
   9      59.068  -214.565   155.497    33.006   -19.356  -129.859
  10      59.068  -214.564   155.497   -33.006    19.357  -129.859
  11      59.068  -214.565   155.497   -33.006   -19.356   129.859
  12      59.068  -214.565   155.497    33.007    19.357   129.859
  13      59.068  -214.565   155.497    33.007   -19.356  -129.859
  14      59.068  -214.565   155.497   -33.006    19.357  -129.859
  15      59.068  -214.565   155.497   -33.006   -19.356   129.859
  16      59.068  -214.564   155.497    33.006    19.357   129.859
  17    -214.497    61.977   152.520   -30.502   122.955    51.891
  18    -214.497    61.976   152.521    30.502  -122.954    51.891
  19    -214.497    61.977   152.520    30.502   122.955   -51.891
  20    -214.497    61.976   152.521   -30.502  -122.954   -51.891
  21    -214.497    61.977   152.520   -30.502   122.955    51.891
  22    -214.497    61.976   152.521    30.502  -122.954    51.891
  23    -214.497    61.977   152.520    30.502   122.955   -51.891
  24    -214.497    61.976   152.521   -30.502  -122.954   -51.891
  25      52.079     5.127   -57.206   138.064   -48.531   175.108
  26      52.079     5.128   -57.206  -138.064    48.532   175.109
  27      52.079     5.127   -57.206  -138.064   -48.531  -175.108
  28      52.079     5.128   -57.206   138.064    48.532  -175.109
  29      52.079     5.127   -57.207   138.064   -48.530   175.108
  30      52.079     5.128   -57.206  -138.065    48.532   175.109
  31      52.079     5.127   -57.206  -138.064   -48.530  -175.108
  32      52.079     5.128   -57.206   138.064    48.532  -175.109
```

At S1, atom 1 of the table, the tensor's principal values are 56.92, 198.46 and -255.38 V/Å². As 1 V/Å² is 10²⁰ V/m², Vzz = -25.538×10²¹ V/m², and η = |5.692 − (19.846)|/25.538 = 0.55. Its coupling is C_Q = eQVzz/h = 0.02418 × (-69.4) × (-25.538) = 42.855 MHz.

| Site | Atoms | Vzz (10²¹ V/m²) | η |
| --- | --- | --- | --- |
| S1 | 8 | -25.538 ± 0.267 | 0.55 ± 0.02 |
| S2 | 8 | -25.448 ± 0.320 | 0.56 ± 0.01 |
| S3 | 8 | -25.519 ± 0.289 | 0.55 ± 0.02 |
| S4 | 8 | -25.435 ± 0.309 | 0.55 ± 0.02 |

| Site | Nucleus | C_Q (MHz) | Lines with no applied or hyperfine field (MHz) |
| --- | --- | --- | --- |
| S1 | ³³S | +42.9 ± 0.4 | 22.5 |
| S2 | ³³S | +42.7 ± 0.5 | 22.4 |
| S3 | ³³S | +42.8 ± 0.5 | 22.5 |
| S4 | ³³S | +42.7 ± 0.5 | 22.4 |

### Pictures

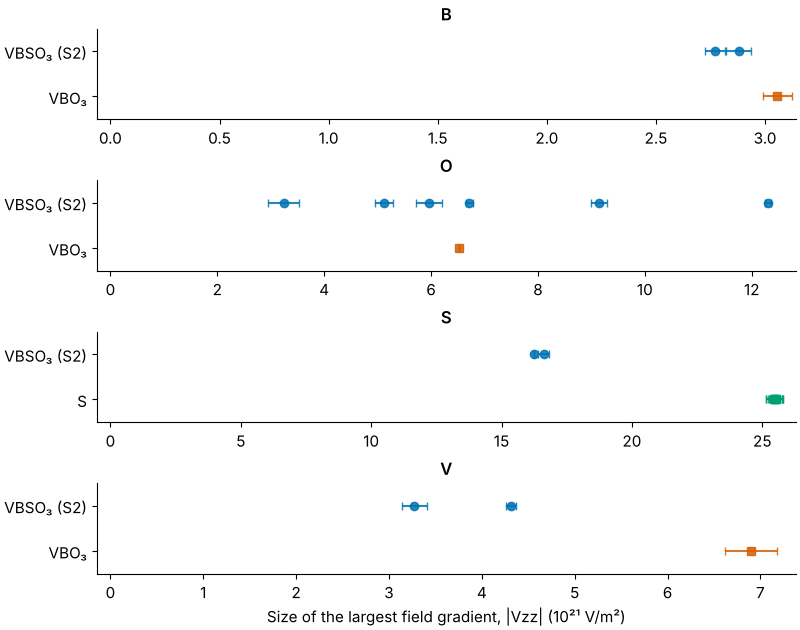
The size of the largest principal field gradient, |Vzz|, at each site of VBSO3 (S2), as circles, and of its competing phases, as squares, in VASP's r²SCAN+U. A bar is the change to LAK. Each element has its own scale.

### Wall times

Each is the whole time from the start to the converged result. Like runs can differ several times over from one machine to another.

```
VASP, r²SCAN+U, field gradients, VBSO3 (S2), 24 atoms, 600 eV, 4×4×3 k-points: 10.9 min on 16 virtual CPU cores (AMD EPYC)
VASP, LAK+U, field gradients, VBSO3 (S2), 24 atoms, 600 eV, 4×4×3 k-points: 20.7 min on 16 virtual CPU cores (AMD EPYC)
VASP, r²SCAN+U, field gradients and hyperfine couplings with parallel spins, VBSO3 (S2), 24 atoms, 600 eV, 4×4×3 k-points: 17.7 min on 16 virtual CPU cores (Intel(R) Xeon(R) Processor)
VASP, LAK+U, field gradients and hyperfine couplings with parallel spins, VBSO3 (S2), 24 atoms, 600 eV, 4×4×3 k-points: 20.0 min on 16 virtual CPU cores (AMD EPYC)
VASP, r²SCAN+U, field gradients and hyperfine couplings with parallel spins, VBO3, 10 atoms, 600 eV, 6×7×5 k-points: 2.1 min on 16 virtual CPU cores (AMD EPYC)
VASP, LAK+U, field gradients and hyperfine couplings with parallel spins, VBO3, 10 atoms, 600 eV, 6×7×5 k-points: 3.7 min on 16 virtual CPU cores (Intel(R) Xeon(R) Processor)
VASP, r²SCAN, field gradients, S, 32 atoms, 600 eV, 3×3×2 k-points: 3.1 min on 16 virtual CPU cores (AMD EPYC)
VASP, LAK, field gradients, S, 32 atoms, 600 eV, 3×3×2 k-points: 4.0 min on 16 virtual CPU cores (Intel(R) Xeon(R) Processor)
```

Further known sources of error: the PAW files or their frozen cores.

## Valence photoemission of VBSO3, polymorph S2

An X-ray ejects a valence electron from close to a nucleus, where its orbital is much as in the free atom. So the spectrum is the density of filled states, with each element's s, p, d and f parts weighted by that atomic shell's cross-section: I(E) = Σ (σ/s) × D(E), with s the share that is explained below. The weights fall at different rates as the photons harden, so two photon energies tell the orbitals apart.

The states are from r²SCAN+U, at a cutoff of 500 eV, on the structure that r²SCAN+rVV10 relaxed, and are repeated in LAK, a meta-GGA of another design, for an error bar. Their energies are Kohn–Sham levels, which put localised bands at too small a binding energy. Spin–orbit splitting, satellites, lifetimes and the angle of emission are left out. Spectra are broadened to 0.6 eV at half height.

A cross-section is for a whole electron, while D(E) counts only the part of each state that lies inside the atoms' spheres. So each cross-section is divided by the share of the free atom's orbital that lies inside the same sphere. That is rough where the share is small, as for a cation's empty outer shells.

Nothing bound by more than 34 eV is shown.

Polymorph S2 has the space group P-1 and 24 atoms in its cell.

Spins in S2 are collinear and opposed, the lowest order found in this cell; in VBO3 are parallel (ferromagnetic), as relaxed, which need not be the lowest order. The atoms of S2 stay where they were relaxed with parallel spins, and ± leaves out relaxing them again. U − J is 1.9 eV on V (set by HSE06's moment), in r²SCAN and LAK alike. The orbitals' filling isn't controlled, so a shell that can be filled in several ways need not be in the lowest, or in the same one in every run.

For reference, VBO3 and S are relaxed in the same way and put through the same calculation. They made up the lowest mixture of competing phases at 0 K in the learned potential of the structure search. DFT may favour another mixture, so a sample that split could hold other phases, with other spectra.

The cross-sections are calculated for free atoms in their ground configurations, in the Hartree–Fock–Slater model, without relativity. For each electron of a shell l they are σ = (4π²αω/3)[l R(l − 1)² + (l + 1) R(l + 1)²]/(2l + 1), with R the radial dipole integral to the continuum. Each orbital is given the cross-section of the element's outermost shell of that kind. Where the filled s or p shell beneath is in the valence too, states within 6 eV of that deep band's peak are given the deep shell's cross-section instead. A d or f part with no such shell in the valence is mostly the neighbours' tails, and gets no weight.

| Shell | Level in the free atom (eV) | Barns per electron at 1.5 keV | Barns per electron at 6 keV | Radius set for the sphere (Å) | Share inside it |
| --- | --- | --- | --- | --- | --- |
| B 2s | -12.6 | 146 | 2.13 | 0.85 | 0.422 |
| B 2p | -6.7 | 2.68 | 0.00998 | 0.85 | 0.358 |
| O 2s | -29.2 | 934 | 18.3 | 0.85 | 0.85 |
| O 2p | -14.2 | 63.5 | 0.31 | 0.85 | 0.778 |
| S 3s | -20.8 | 975 | 33.4 | 1.1 | 0.783 |
| S 3p | -10.3 | 255 | 2.46 | 1.1 | 0.62 |
| V 4s | -6.6 | 262 | 11.9 | 1.45 | 0.361 |
| V 4p | -3.5 | 66.4 | 1 | 1.45 | 0.122 |
| V 3d | -9.8 | 137 | 0.454 | 1.45 | 0.957 |

### VBSO3, polymorph S2

In r²SCAN+U, on a 5×5×4 mesh, the highest filled level is at 4.3254 eV. The settings and the last cycles are below, and then, as a sample of VASP's projections, those of the highest filled band of spin up at the first k-point. The atoms are 4 B, 12 O, 4 S, 4 V, in that order.

```
ENCUT = 500
ISMEAR = 0
SIGMA = 0.03
ISPIN = 2
LDAU = True
LDAUL = -1 -1 -1 2
LDAUU = 0.0 0.0 0.0 1.9
METAGGA = R2SCAN
LORBIT = 1
RWIGS = 0.85 0.85 1.1 1.45

       N       E                     dE             d eps       ncg     rms          rms(c)
DAV:  32    -0.243470190433E+03   -0.60246E-04   -0.41035E-04 30312   0.200E-01    0.269E-02
DAV:  33    -0.243470200016E+03   -0.95826E-05   -0.84742E-05 19016   0.165E-01
   1 F= -.24347020E+03 E0= -.24347020E+03  d E =-.533822E-29  mag=     0.0000

band    80 # energy    4.27841427 # occ.  1.00000000
ion      s     py     pz     px    dxy    dyz    dz2    dxz  x2-y2  fy3x2   fxyz   fyz2    fz3   fxz2   fzx2    fx3    tot
    1  0.000  0.000  0.000  0.000  0.000  0.000  0.000  0.000  0.000  0.000  0.000  0.000  0.000  0.000  0.000  0.000  0.000
    2  0.000  0.000  0.000  0.000  0.000  0.000  0.000  0.000  0.000  0.000  0.000  0.000  0.000  0.000  0.000  0.000  0.001
    3  0.000  0.000  0.000  0.001  0.000  0.000  0.000  0.000  0.000  0.000  0.000  0.000  0.000  0.000  0.000  0.000  0.001
    4  0.000  0.000  0.000  0.000  0.000  0.000  0.000  0.000  0.000  0.000  0.000  0.000  0.000  0.000  0.000  0.000  0.001
    5  0.000  0.000  0.000  0.000  0.000  0.000  0.000  0.000  0.000  0.000  0.000  0.000  0.000  0.000  0.000  0.000  0.000
    6  0.001  0.000  0.002  0.000  0.000  0.000  0.000  0.000  0.000  0.000  0.000  0.000  0.000  0.000  0.000  0.000  0.003
    7  0.000  0.000  0.001  0.000  0.000  0.000  0.000  0.000  0.000  0.000  0.000  0.000  0.000  0.000  0.000  0.000  0.001
    8  0.000  0.000  0.000  0.000  0.000  0.000  0.000  0.000  0.000  0.000  0.000  0.000  0.000  0.000  0.000  0.000  0.001
    9  0.000  0.002  0.001  0.000  0.000  0.000  0.000  0.000  0.000  0.000  0.000  0.000  0.000  0.000  0.000  0.000  0.003
   10  0.000  0.000  0.000  0.001  0.000  0.000  0.000  0.000  0.000  0.000  0.000  0.000  0.000  0.000  0.000  0.000  0.001
   11  0.000  0.001  0.000  0.000  0.000  0.000  0.000  0.000  0.000  0.000  0.000  0.000  0.000  0.000  0.000  0.000  0.002
   12  0.000  0.000  0.012  0.000  0.000  0.000  0.000  0.000  0.000  0.000  0.000  0.000  0.000  0.000  0.000  0.000  0.013
   13  0.000  0.001  0.002  0.000  0.000  0.000  0.000  0.000  0.000  0.000  0.000  0.000  0.000  0.000  0.000  0.000  0.004
   14  0.000  0.001  0.001  0.000  0.000  0.001  0.000  0.000  0.000  0.000  0.000  0.000  0.000  0.000  0.000  0.000  0.003
   15  0.000  0.000  0.000  0.000  0.000  0.000  0.000  0.000  0.000  0.000  0.000  0.000  0.000  0.000  0.000  0.000  0.001
   16  0.000  0.000  0.001  0.000  0.000  0.000  0.000  0.000  0.000  0.000  0.000  0.000  0.000  0.000  0.000  0.000  0.001
   17  0.003  0.077  0.038  0.000  0.000  0.001  0.000  0.000  0.001  0.000  0.000  0.000  0.000  0.000  0.000  0.000  0.121
   18  0.001  0.003  0.026  0.027  0.000  0.000  0.001  0.000  0.002  0.000  0.000  0.000  0.000  0.000  0.000  0.000  0.062
   19  0.001  0.117  0.033  0.008  0.000  0.000  0.001  0.000  0.000  0.000  0.000  0.000  0.000  0.000  0.000  0.000  0.160
   20  0.000  0.005  0.022  0.058  0.000  0.000  0.002  0.000  0.002  0.000  0.000  0.000  0.000  0.000  0.000  0.000  0.090
   21  0.003  0.000  0.004  0.000  0.020  0.029  0.027  0.044  0.003  0.000  0.000  0.000  0.000  0.001  0.000  0.000  0.131
   22  0.003  0.000  0.004  0.000  0.000  0.006  0.012  0.001  0.000  0.000  0.000  0.000  0.000  0.000  0.000  0.000  0.027
   23  0.002  0.000  0.002  0.000  0.000  0.004  0.002  0.008  0.000  0.000  0.000  0.000  0.000  0.000  0.000  0.000  0.019
   24  0.004  0.000  0.004  0.000  0.009  0.031  0.029  0.003  0.001  0.000  0.000  0.000  0.001  0.000  0.000  0.000  0.083
tot    0.019  0.208  0.154  0.098  0.031  0.072  0.074  0.057  0.009  0.000  0.000  0.001  0.001  0.001  0.001  0.001  0.729
```

In LAK+U, on a 5×5×4 mesh, the highest filled level is at 4.3864 eV. The settings and the last cycles are below, and then, as a sample of VASP's projections, those of the highest filled band of spin up at the first k-point. The atoms are 4 B, 12 O, 4 S, 4 V, in that order.

```
ENCUT = 500
ISMEAR = 0
SIGMA = 0.03
ISPIN = 2
LDAU = True
LDAUL = -1 -1 -1 2
LDAUU = 0.0 0.0 0.0 1.9
METAGGA = LAK
LORBIT = 1
RWIGS = 0.85 0.85 1.1 1.45

       N       E                     dE             d eps       ncg     rms          rms(c)
DAV:  42    -0.152005978615E+03   -0.26558E-04   -0.41345E-05 17920   0.125E-01    0.183E-02
DAV:  43    -0.152005974344E+03    0.42715E-05   -0.26358E-05 17032   0.113E-01
   1 F= -.15200597E+03 E0= -.15200597E+03  d E =-.332375E-12  mag=     0.0000

band    80 # energy    4.34234443 # occ.  1.00000000
ion      s     py     pz     px    dxy    dyz    dz2    dxz  x2-y2  fy3x2   fxyz   fyz2    fz3   fxz2   fzx2    fx3    tot
    1  0.000  0.000  0.000  0.000  0.000  0.000  0.000  0.000  0.000  0.000  0.000  0.000  0.000  0.000  0.000  0.000  0.000
    2  0.000  0.000  0.000  0.000  0.000  0.000  0.000  0.000  0.000  0.000  0.000  0.000  0.000  0.000  0.000  0.000  0.001
    3  0.000  0.000  0.000  0.001  0.000  0.000  0.000  0.000  0.000  0.000  0.000  0.000  0.000  0.000  0.000  0.000  0.001
    4  0.000  0.000  0.000  0.000  0.000  0.000  0.000  0.000  0.000  0.000  0.000  0.000  0.000  0.000  0.000  0.000  0.001
    5  0.000  0.000  0.000  0.000  0.000  0.000  0.000  0.000  0.000  0.000  0.000  0.000  0.000  0.000  0.000  0.000  0.000
    6  0.001  0.000  0.002  0.000  0.000  0.000  0.000  0.000  0.000  0.000  0.000  0.000  0.000  0.000  0.000  0.000  0.003
    7  0.000  0.000  0.001  0.000  0.000  0.000  0.000  0.000  0.000  0.000  0.000  0.000  0.000  0.000  0.000  0.000  0.001
    8  0.000  0.000  0.000  0.000  0.000  0.000  0.000  0.000  0.000  0.000  0.000  0.000  0.000  0.000  0.000  0.000  0.001
    9  0.000  0.001  0.001  0.000  0.000  0.000  0.000  0.000  0.000  0.000  0.000  0.000  0.000  0.000  0.000  0.000  0.003
   10  0.000  0.000  0.000  0.001  0.000  0.000  0.000  0.000  0.000  0.000  0.000  0.000  0.000  0.000  0.000  0.000  0.001
   11  0.000  0.001  0.000  0.000  0.000  0.000  0.000  0.000  0.000  0.000  0.000  0.000  0.000  0.000  0.000  0.000  0.002
   12  0.000  0.000  0.011  0.000  0.000  0.000  0.000  0.000  0.000  0.000  0.000  0.000  0.000  0.000  0.000  0.000  0.012
   13  0.000  0.001  0.002  0.000  0.000  0.000  0.000  0.000  0.000  0.000  0.000  0.000  0.000  0.000  0.000  0.000  0.004
   14  0.000  0.001  0.001  0.000  0.000  0.001  0.000  0.000  0.000  0.000  0.000  0.000  0.000  0.000  0.000  0.000  0.002
   15  0.000  0.000  0.000  0.000  0.000  0.000  0.000  0.000  0.000  0.000  0.000  0.000  0.000  0.000  0.000  0.000  0.001
   16  0.000  0.000  0.001  0.000  0.000  0.000  0.000  0.000  0.000  0.000  0.000  0.000  0.000  0.000  0.000  0.000  0.001
   17  0.003  0.081  0.041  0.000  0.000  0.001  0.000  0.000  0.001  0.000  0.000  0.000  0.000  0.000  0.000  0.000  0.127
   18  0.001  0.003  0.027  0.028  0.000  0.000  0.001  0.000  0.002  0.000  0.000  0.000  0.000  0.000  0.000  0.000  0.064
   19  0.001  0.119  0.034  0.008  0.000  0.000  0.001  0.000  0.000  0.000  0.000  0.000  0.000  0.000  0.000  0.000  0.164
   20  0.000  0.005  0.023  0.057  0.000  0.000  0.002  0.000  0.002  0.000  0.000  0.000  0.000  0.000  0.000  0.000  0.090
   21  0.003  0.000  0.004  0.000  0.017  0.034  0.024  0.038  0.003  0.000  0.000  0.000  0.000  0.001  0.000  0.000  0.125
   22  0.003  0.000  0.004  0.000  0.000  0.006  0.012  0.001  0.000  0.000  0.000  0.000  0.000  0.000  0.000  0.000  0.026
   23  0.002  0.000  0.002  0.000  0.000  0.004  0.002  0.007  0.000  0.000  0.000  0.000  0.000  0.000  0.000  0.000  0.018
   24  0.004  0.000  0.004  0.000  0.007  0.030  0.027  0.003  0.001  0.000  0.000  0.000  0.001  0.000  0.000  0.000  0.077
tot    0.019  0.213  0.158  0.098  0.025  0.075  0.070  0.051  0.009  0.000  0.000  0.001  0.001  0.001  0.001  0.001  0.723
```

The filled states of r²SCAN+U, per eV and atom, summed from VASP's projections with a Gaussian of standard deviation 0.15 eV, and the two spectra in barns per eV and atom, are below. Rows with next to no filled states are left out.

| Binding energy (eV) | B s | B p | B d | O s | O p | S s | S p | V s | V p | V d | V f | At 1.5 keV | At 6 keV |
| --- | --- | --- | --- | --- | --- | --- | --- | --- | --- | --- | --- | --- | --- |
| -0.2 | 0.000 | 0.000 | 0.000 | 0.000 | 0.000 | 0.000 | 0.005 | 0.000 | 0.000 | 0.004 | 0.000 | 10.8 | 0.114 |
| 0.0 | 0.000 | 0.000 | 0.000 | 0.000 | 0.005 | 0.001 | 0.036 | 0.001 | 0.002 | 0.038 | 0.000 | 28.4 | 0.292 |
| 0.2 | 0.000 | 0.001 | 0.000 | 0.000 | 0.018 | 0.003 | 0.074 | 0.002 | 0.004 | 0.131 | 0.001 | 48.5 | 0.484 |
| 0.4 | 0.000 | 0.002 | 0.000 | 0.001 | 0.032 | 0.003 | 0.069 | 0.002 | 0.004 | 0.190 | 0.002 | 59.7 | 0.579 |
| 0.6 | 0.000 | 0.002 | 0.000 | 0.000 | 0.032 | 0.003 | 0.061 | 0.002 | 0.004 | 0.165 | 0.001 | 62 | 0.601 |
| 0.8 | 0.000 | 0.002 | 0.000 | 0.000 | 0.027 | 0.003 | 0.080 | 0.002 | 0.004 | 0.134 | 0.001 | 63.4 | 0.627 |
| 1.0 | 0.000 | 0.001 | 0.000 | 0.000 | 0.031 | 0.003 | 0.096 | 0.002 | 0.004 | 0.140 | 0.002 | 65.1 | 0.654 |
| 1.2 | 0.000 | 0.001 | 0.000 | 0.000 | 0.032 | 0.002 | 0.094 | 0.002 | 0.004 | 0.104 | 0.002 | 63.6 | 0.648 |
| 1.4 | 0.000 | 0.001 | 0.000 | 0.000 | 0.046 | 0.002 | 0.101 | 0.002 | 0.004 | 0.070 | 0.002 | 59.1 | 0.603 |
| 1.6 | 0.000 | 0.001 | 0.001 | 0.000 | 0.090 | 0.001 | 0.077 | 0.001 | 0.003 | 0.051 | 0.002 | 52.8 | 0.521 |
| 1.8 | 0.000 | 0.001 | 0.002 | 0.001 | 0.197 | 0.001 | 0.050 | 0.001 | 0.003 | 0.038 | 0.004 | 45.6 | 0.424 |
| 2.0 | 0.000 | 0.001 | 0.002 | 0.001 | 0.214 | 0.001 | 0.033 | 0.001 | 0.003 | 0.030 | 0.004 | 36.7 | 0.325 |
| 2.2 | 0.000 | 0.001 | 0.002 | 0.001 | 0.132 | 0.000 | 0.012 | 0.001 | 0.001 | 0.015 | 0.003 | 29.2 | 0.253 |
| 2.4 | 0.000 | 0.001 | 0.002 | 0.001 | 0.169 | 0.000 | 0.011 | 0.001 | 0.003 | 0.016 | 0.005 | 30.5 | 0.27 |
| 2.6 | 0.000 | 0.001 | 0.004 | 0.002 | 0.229 | 0.001 | 0.026 | 0.001 | 0.005 | 0.024 | 0.007 | 41.5 | 0.379 |
| 2.8 | 0.000 | 0.003 | 0.005 | 0.002 | 0.289 | 0.001 | 0.052 | 0.002 | 0.007 | 0.036 | 0.009 | 55.9 | 0.526 |
| 3.0 | 0.001 | 0.003 | 0.006 | 0.002 | 0.336 | 0.002 | 0.060 | 0.002 | 0.009 | 0.047 | 0.010 | 67.1 | 0.649 |
| 3.2 | 0.001 | 0.004 | 0.006 | 0.002 | 0.355 | 0.003 | 0.059 | 0.003 | 0.011 | 0.056 | 0.010 | 72.2 | 0.721 |
| 3.4 | 0.001 | 0.004 | 0.005 | 0.002 | 0.330 | 0.003 | 0.054 | 0.003 | 0.012 | 0.057 | 0.010 | 73.3 | 0.757 |
| 3.6 | 0.001 | 0.004 | 0.005 | 0.002 | 0.313 | 0.003 | 0.052 | 0.003 | 0.013 | 0.055 | 0.010 | 75.2 | 0.8 |
| 3.8 | 0.001 | 0.006 | 0.005 | 0.002 | 0.345 | 0.004 | 0.058 | 0.003 | 0.017 | 0.059 | 0.010 | 80.8 | 0.879 |
| 4.0 | 0.001 | 0.007 | 0.005 | 0.003 | 0.381 | 0.004 | 0.067 | 0.004 | 0.020 | 0.067 | 0.010 | 87 | 0.969 |
| 4.2 | 0.001 | 0.007 | 0.005 | 0.003 | 0.346 | 0.005 | 0.073 | 0.005 | 0.018 | 0.068 | 0.009 | 90.5 | 1.04 |
| 4.4 | 0.001 | 0.007 | 0.004 | 0.002 | 0.291 | 0.005 | 0.084 | 0.006 | 0.018 | 0.063 | 0.007 | 93.3 | 1.11 |
| 4.6 | 0.001 | 0.008 | 0.004 | 0.003 | 0.280 | 0.005 | 0.103 | 0.007 | 0.020 | 0.063 | 0.006 | 95.8 | 1.18 |
| 4.8 | 0.001 | 0.008 | 0.004 | 0.003 | 0.271 | 0.005 | 0.101 | 0.009 | 0.020 | 0.063 | 0.006 | 92.7 | 1.16 |
| 5.0 | 0.001 | 0.007 | 0.003 | 0.004 | 0.242 | 0.003 | 0.074 | 0.008 | 0.020 | 0.055 | 0.005 | 81.5 | 1.02 |
| 5.2 | 0.001 | 0.008 | 0.003 | 0.003 | 0.210 | 0.002 | 0.049 | 0.006 | 0.019 | 0.048 | 0.005 | 68.1 | 0.855 |
| 5.4 | 0.001 | 0.011 | 0.002 | 0.003 | 0.192 | 0.001 | 0.031 | 0.006 | 0.017 | 0.046 | 0.005 | 60.4 | 0.788 |
| 5.6 | 0.001 | 0.015 | 0.002 | 0.003 | 0.212 | 0.001 | 0.023 | 0.010 | 0.020 | 0.058 | 0.006 | 61.7 | 0.877 |
| 5.8 | 0.001 | 0.019 | 0.001 | 0.003 | 0.260 | 0.001 | 0.016 | 0.018 | 0.026 | 0.085 | 0.009 | 65.5 | 1.01 |
| 6.0 | 0.001 | 0.021 | 0.001 | 0.003 | 0.247 | 0.002 | 0.014 | 0.018 | 0.021 | 0.076 | 0.008 | 61.9 | 0.985 |
| 6.2 | 0.002 | 0.023 | 0.001 | 0.003 | 0.190 | 0.002 | 0.015 | 0.011 | 0.011 | 0.044 | 0.004 | 51.8 | 0.818 |
| 6.4 | 0.002 | 0.025 | 0.001 | 0.003 | 0.165 | 0.001 | 0.011 | 0.008 | 0.008 | 0.035 | 0.003 | 44.3 | 0.68 |
| 6.6 | 0.002 | 0.030 | 0.001 | 0.005 | 0.183 | 0.001 | 0.005 | 0.009 | 0.009 | 0.040 | 0.003 | 44.4 | 0.672 |
| 6.8 | 0.005 | 0.040 | 0.001 | 0.007 | 0.226 | 0.001 | 0.005 | 0.010 | 0.010 | 0.043 | 0.004 | 49.4 | 0.751 |
| 7.0 | 0.008 | 0.046 | 0.001 | 0.010 | 0.252 | 0.001 | 0.005 | 0.010 | 0.010 | 0.040 | 0.005 | 52.7 | 0.81 |
| 7.2 | 0.009 | 0.044 | 0.001 | 0.010 | 0.238 | 0.001 | 0.004 | 0.010 | 0.009 | 0.038 | 0.004 | 49.8 | 0.77 |
| 7.4 | 0.008 | 0.030 | 0.000 | 0.007 | 0.170 | 0.001 | 0.002 | 0.008 | 0.007 | 0.029 | 0.003 | 41.4 | 0.639 |
| 7.6 | 0.010 | 0.019 | 0.000 | 0.006 | 0.117 | 0.000 | 0.001 | 0.004 | 0.005 | 0.021 | 0.002 | 33.3 | 0.515 |
| 7.8 | 0.011 | 0.016 | 0.000 | 0.005 | 0.105 | 0.000 | 0.001 | 0.004 | 0.005 | 0.017 | 0.002 | 29.7 | 0.475 |
| 8.0 | 0.010 | 0.020 | 0.001 | 0.005 | 0.118 | 0.000 | 0.000 | 0.007 | 0.006 | 0.016 | 0.001 | 29.9 | 0.506 |
| 8.2 | 0.009 | 0.026 | 0.001 | 0.004 | 0.137 | 0.000 | 0.000 | 0.010 | 0.008 | 0.016 | 0.001 | 30.7 | 0.543 |
| 8.4 | 0.010 | 0.023 | 0.001 | 0.004 | 0.129 | 0.000 | 0.000 | 0.010 | 0.008 | 0.014 | 0.001 | 28.5 | 0.518 |
| 8.6 | 0.009 | 0.013 | 0.000 | 0.003 | 0.087 | 0.000 | 0.000 | 0.007 | 0.005 | 0.010 | 0.001 | 21.9 | 0.406 |
| 8.8 | 0.006 | 0.006 | 0.000 | 0.002 | 0.042 | 0.000 | 0.000 | 0.004 | 0.002 | 0.005 | 0.000 | 13 | 0.247 |
| 9.0 | 0.001 | 0.001 | 0.000 | 0.000 | 0.009 | 0.000 | 0.000 | 0.001 | 0.000 | 0.001 | 0.000 | 5.59 | 0.108 |
| 9.2 | 0.000 | 0.000 | 0.000 | 0.000 | 0.000 | 0.000 | 0.000 | 0.000 | 0.000 | 0.000 | 0.000 | 2.13 | 0.0498 |
| 9.6 | 0.000 | 0.000 | 0.000 | 0.000 | 0.000 | 0.003 | 0.000 | 0.000 | 0.000 | 0.000 | 0.000 | 23.3 | 0.773 |
| 9.8 | 0.000 | 0.000 | 0.000 | 0.000 | 0.002 | 0.039 | 0.003 | 0.001 | 0.001 | 0.001 | 0.000 | 63.6 | 2.09 |
| 10.0 | 0.003 | 0.002 | 0.000 | 0.001 | 0.011 | 0.110 | 0.008 | 0.002 | 0.002 | 0.003 | 0.000 | 104 | 3.31 |
| 10.2 | 0.020 | 0.014 | 0.001 | 0.004 | 0.068 | 0.082 | 0.006 | 0.002 | 0.002 | 0.003 | 0.001 | 108 | 3.2 |
| 10.4 | 0.057 | 0.039 | 0.003 | 0.010 | 0.196 | 0.024 | 0.002 | 0.002 | 0.002 | 0.004 | 0.001 | 83 | 2.12 |
| 10.6 | 0.040 | 0.026 | 0.002 | 0.007 | 0.136 | 0.008 | 0.001 | 0.002 | 0.002 | 0.003 | 0.000 | 58.2 | 1.38 |
| 10.8 | 0.008 | 0.004 | 0.000 | 0.001 | 0.025 | 0.015 | 0.001 | 0.001 | 0.001 | 0.001 | 0.000 | 60.3 | 1.74 |
| 11.0 | 0.001 | 0.000 | 0.000 | 0.000 | 0.002 | 0.080 | 0.005 | 0.001 | 0.002 | 0.002 | 0.000 | 87.7 | 2.86 |
| 11.2 | 0.000 | 0.000 | 0.000 | 0.000 | 0.002 | 0.111 | 0.007 | 0.002 | 0.002 | 0.002 | 0.000 | 95.1 | 3.18 |
| 11.4 | 0.000 | 0.000 | 0.000 | 0.000 | 0.001 | 0.038 | 0.002 | 0.001 | 0.001 | 0.001 | 0.000 | 61.2 | 2.05 |
| 11.6 | 0.000 | 0.000 | 0.000 | 0.000 | 0.000 | 0.003 | 0.000 | 0.000 | 0.000 | 0.000 | 0.000 | 22.4 | 0.753 |
| 14.6 | 0.000 | 0.000 | 0.000 | 0.000 | 0.000 | 0.000 | 0.000 | 0.000 | 0.000 | 0.000 | 0.000 | 12.6 | 0.418 |
| 14.8 | 0.000 | 0.000 | 0.000 | 0.000 | 0.000 | 0.014 | 0.002 | 0.000 | 0.000 | 0.000 | 0.000 | 45.4 | 1.51 |
| 15.0 | 0.000 | 0.000 | 0.000 | 0.000 | 0.000 | 0.090 | 0.011 | 0.000 | 0.001 | 0.001 | 0.000 | 91.5 | 3.04 |
| 15.2 | 0.000 | 0.000 | 0.000 | 0.000 | 0.000 | 0.122 | 0.014 | 0.001 | 0.001 | 0.001 | 0.000 | 104 | 3.45 |
| 15.4 | 0.000 | 0.000 | 0.000 | 0.000 | 0.000 | 0.037 | 0.004 | 0.000 | 0.000 | 0.000 | 0.000 | 72.2 | 2.4 |
| 15.6 | 0.000 | 0.000 | 0.000 | 0.000 | 0.000 | 0.008 | 0.001 | 0.000 | 0.000 | 0.000 | 0.000 | 55.2 | 1.84 |
| 15.8 | 0.000 | 0.000 | 0.000 | 0.000 | 0.000 | 0.061 | 0.007 | 0.000 | 0.000 | 0.000 | 0.000 | 82.2 | 2.74 |
| 16.0 | 0.000 | 0.000 | 0.000 | 0.000 | 0.000 | 0.130 | 0.014 | 0.000 | 0.001 | 0.001 | 0.000 | 103 | 3.43 |
| 16.2 | 0.000 | 0.000 | 0.000 | 0.000 | 0.000 | 0.054 | 0.006 | 0.000 | 0.000 | 0.000 | 0.000 | 74.4 | 2.48 |
| 16.4 | 0.000 | 0.000 | 0.000 | 0.000 | 0.000 | 0.004 | 0.000 | 0.000 | 0.000 | 0.000 | 0.000 | 29.7 | 0.989 |
| 18.8 | 0.000 | 0.000 | 0.000 | 0.001 | 0.000 | 0.000 | 0.000 | 0.000 | 0.000 | 0.000 | 0.000 | 22.2 | 0.44 |
| 19.0 | 0.000 | 0.000 | 0.000 | 0.034 | 0.000 | 0.000 | 0.000 | 0.002 | 0.003 | 0.004 | 0.001 | 71.1 | 1.41 |
| 19.2 | 0.000 | 0.000 | 0.000 | 0.149 | 0.000 | 0.000 | 0.000 | 0.007 | 0.015 | 0.017 | 0.006 | 135 | 2.66 |
| 19.4 | 0.000 | 0.001 | 0.000 | 0.144 | 0.000 | 0.000 | 0.000 | 0.006 | 0.014 | 0.016 | 0.006 | 177 | 3.5 |
| 19.6 | 0.000 | 0.001 | 0.000 | 0.168 | 0.000 | 0.000 | 0.000 | 0.006 | 0.016 | 0.017 | 0.007 | 210 | 4.14 |
| 19.8 | 0.001 | 0.009 | 0.001 | 0.197 | 0.002 | 0.000 | 0.000 | 0.005 | 0.013 | 0.014 | 0.005 | 267 | 5.25 |
| 20.0 | 0.004 | 0.028 | 0.004 | 0.330 | 0.007 | 0.000 | 0.000 | 0.005 | 0.011 | 0.010 | 0.004 | 341 | 6.69 |
| 20.2 | 0.003 | 0.032 | 0.004 | 0.374 | 0.007 | 0.000 | 0.000 | 0.005 | 0.011 | 0.010 | 0.004 | 385 | 7.55 |
| 20.4 | 0.001 | 0.028 | 0.003 | 0.340 | 0.005 | 0.000 | 0.000 | 0.005 | 0.008 | 0.010 | 0.003 | 374 | 7.35 |
| 20.6 | 0.002 | 0.026 | 0.003 | 0.298 | 0.004 | 0.000 | 0.000 | 0.004 | 0.005 | 0.007 | 0.002 | 332 | 6.52 |
| 20.8 | 0.003 | 0.022 | 0.003 | 0.259 | 0.003 | 0.000 | 0.000 | 0.004 | 0.004 | 0.005 | 0.001 | 274 | 5.39 |
| 21.0 | 0.005 | 0.010 | 0.002 | 0.144 | 0.002 | 0.000 | 0.000 | 0.003 | 0.002 | 0.002 | 0.001 | 227 | 4.45 |
| 21.2 | 0.017 | 0.006 | 0.002 | 0.203 | 0.005 | 0.000 | 0.000 | 0.003 | 0.004 | 0.005 | 0.001 | 211 | 4.13 |
| 21.4 | 0.017 | 0.005 | 0.002 | 0.195 | 0.005 | 0.000 | 0.000 | 0.003 | 0.004 | 0.004 | 0.001 | 185 | 3.62 |
| 21.6 | 0.008 | 0.003 | 0.001 | 0.094 | 0.002 | 0.000 | 0.000 | 0.003 | 0.002 | 0.001 | 0.000 | 124 | 2.43 |
| 21.8 | 0.003 | 0.001 | 0.000 | 0.031 | 0.001 | 0.000 | 0.000 | 0.001 | 0.001 | 0.000 | 0.000 | 75.1 | 1.48 |
| 22.0 | 0.004 | 0.001 | 0.000 | 0.025 | 0.000 | 0.000 | 0.000 | 0.000 | 0.000 | 0.000 | 0.000 | 92.1 | 1.79 |
| 22.2 | 0.025 | 0.004 | 0.002 | 0.164 | 0.003 | 0.000 | 0.000 | 0.001 | 0.001 | 0.001 | 0.000 | 163 | 3.16 |
| 22.4 | 0.039 | 0.006 | 0.003 | 0.259 | 0.005 | 0.000 | 0.000 | 0.002 | 0.002 | 0.001 | 0.001 | 192 | 3.72 |
| 22.6 | 0.015 | 0.002 | 0.001 | 0.095 | 0.002 | 0.000 | 0.000 | 0.001 | 0.001 | 0.000 | 0.000 | 130 | 2.52 |
| 22.8 | 0.001 | 0.000 | 0.000 | 0.009 | 0.000 | 0.000 | 0.000 | 0.000 | 0.000 | 0.000 | 0.000 | 49.7 | 0.967 |

The peaks at 1.5 keV are below. A peak's place in LAK is the energy that has the same share of the electrons above it.

| Phase | Binding energy (eV) | In LAK (eV) | Height (b/eV per atom) | Made of |
| --- | --- | --- | --- | --- |
| S2 | 1.0 ± <0.1 | 1.0 | 65.1 | S p 57%, V d 28% |
| S2 | 4.6 ± <0.1 | 4.6 | 95.8 | S p 40%, O p 24%, V p 11% |
| S2 | 7.0 ± <0.1 | 7.0 | 52.7 | O p 36%, O s 18%, V s 14%, V d 11% |
| S2 | 10.1 ± 0.1 | 10.2 | 111 | S s 83% |
| S2 | 11.1 ± 0.1 | 11.2 | 96.9 | S s 94% |
| S2 | 15.1 ± 0.2 | 15.3 | 105 | S s 96% |
| S2 | 16.0 ± 0.2 | 16.2 | 103 | S s 96% |
| S2 | 20.3 ± 0.5 | 20.8 | 385 | O s 97% |
| S2 | 22.4 ± 0.5 | 22.9 | 192 | O s 95% |

### VBO3, a competing phase

In r²SCAN+U, on a 7×8×6 mesh, the highest filled level is at 6.0849 eV. The settings and the last cycles are below, and then, as a sample of VASP's projections, those of the highest filled band of spin up at the first k-point. The atoms are 2 B, 6 O, 2 V, in that order.

```
ENCUT = 500
ISMEAR = 0
SIGMA = 0.03
ISPIN = 2
LDAU = True
LDAUL = -1 -1 2
LDAUU = 0.0 0.0 1.9
METAGGA = R2SCAN
LORBIT = 1
RWIGS = 0.85 0.85 1.45

       N       E                     dE             d eps       ncg     rms          rms(c)
DAV:  17    -0.107707834297E+03   -0.22505E-04   -0.51088E-05 35209   0.886E-02    0.996E-03
DAV:  18    -0.107707837191E+03   -0.28940E-05   -0.77172E-06 21096   0.522E-02
   1 F= -.10770784E+03 E0= -.10770784E+03  d E =-.964557E-14  mag=     3.9999

band    36 # energy    5.99359209 # occ.  1.00000000
ion      s     py     pz     px    dxy    dyz    dz2    dxz  x2-y2  fy3x2   fxyz   fyz2    fz3   fxz2   fzx2    fx3    tot
    1  0.000  0.006  0.000  0.002  0.000  0.000  0.000  0.000  0.000  0.000  0.000  0.000  0.000  0.000  0.000  0.000  0.008
    2  0.000  0.006  0.000  0.002  0.000  0.000  0.000  0.000  0.000  0.000  0.000  0.000  0.000  0.000  0.000  0.000  0.008
    3  0.000  0.018  0.008  0.001  0.000  0.000  0.000  0.000  0.000  0.000  0.000  0.000  0.000  0.000  0.000  0.000  0.028
    4  0.000  0.003  0.000  0.001  0.001  0.000  0.000  0.000  0.000  0.000  0.000  0.000  0.000  0.000  0.000  0.000  0.005
    5  0.000  0.002  0.009  0.018  0.000  0.000  0.000  0.000  0.000  0.000  0.000  0.000  0.000  0.000  0.000  0.000  0.030
    6  0.000  0.018  0.008  0.001  0.000  0.000  0.000  0.000  0.000  0.000  0.000  0.000  0.000  0.000  0.000  0.000  0.028
    7  0.000  0.003  0.000  0.001  0.001  0.000  0.000  0.000  0.000  0.000  0.000  0.000  0.000  0.000  0.000  0.000  0.005
    8  0.000  0.002  0.009  0.018  0.000  0.000  0.000  0.000  0.000  0.000  0.000  0.000  0.000  0.000  0.000  0.000  0.030
    9  0.000  0.000  0.000  0.000  0.000  0.004  0.000  0.122  0.273  0.000  0.000  0.000  0.000  0.000  0.000  0.000  0.399
   10  0.000  0.000  0.000  0.000  0.219  0.079  0.000  0.047  0.054  0.000  0.000  0.000  0.000  0.000  0.000  0.000  0.399
tot    0.001  0.057  0.034  0.043  0.222  0.083  0.001  0.169  0.328  0.000  0.000  0.000  0.000  0.000  0.000  0.000  0.939
```

In LAK+U, on a 7×8×6 mesh, the highest filled level is at 6.1441 eV. The settings and the last cycles are below, and then, as a sample of VASP's projections, those of the highest filled band of spin up at the first k-point. The atoms are 2 B, 6 O, 2 V, in that order.

```
ENCUT = 500
ISMEAR = 0
SIGMA = 0.03
ISPIN = 2
LDAU = True
LDAUL = -1 -1 2
LDAUU = 0.0 0.0 1.9
METAGGA = LAK
LORBIT = 1
RWIGS = 0.85 0.85 1.45

       N       E                     dE             d eps       ncg     rms          rms(c)
DAV:  17    -0.740239243256E+02   -0.43764E-04   -0.10496E-04 44943   0.127E-01    0.163E-02
DAV:  18    -0.740239255868E+02   -0.12613E-05   -0.20012E-05 23400   0.601E-02
   1 F= -.74023926E+02 E0= -.74023926E+02  d E =-.563602E-17  mag=     3.9997

band    36 # energy    6.04140671 # occ.  1.00000000
ion      s     py     pz     px    dxy    dyz    dz2    dxz  x2-y2  fy3x2   fxyz   fyz2    fz3   fxz2   fzx2    fx3    tot
    1  0.000  0.006  0.000  0.002  0.000  0.000  0.000  0.000  0.000  0.000  0.000  0.000  0.000  0.000  0.000  0.000  0.008
    2  0.000  0.006  0.000  0.002  0.000  0.000  0.000  0.000  0.000  0.000  0.000  0.000  0.000  0.000  0.000  0.000  0.008
    3  0.000  0.019  0.008  0.001  0.000  0.000  0.000  0.000  0.000  0.000  0.000  0.000  0.000  0.000  0.000  0.000  0.029
    4  0.000  0.003  0.000  0.001  0.000  0.000  0.000  0.000  0.000  0.000  0.000  0.000  0.000  0.000  0.000  0.000  0.005
    5  0.000  0.002  0.008  0.018  0.000  0.000  0.000  0.000  0.000  0.000  0.000  0.000  0.000  0.000  0.000  0.000  0.030
    6  0.000  0.019  0.008  0.001  0.000  0.000  0.000  0.000  0.000  0.000  0.000  0.000  0.000  0.000  0.000  0.000  0.029
    7  0.000  0.003  0.000  0.001  0.000  0.000  0.000  0.000  0.000  0.000  0.000  0.000  0.000  0.000  0.000  0.000  0.005
    8  0.000  0.002  0.008  0.018  0.000  0.000  0.000  0.000  0.000  0.000  0.000  0.000  0.000  0.000  0.000  0.000  0.030
    9  0.000  0.000  0.000  0.000  0.000  0.004  0.000  0.125  0.268  0.000  0.000  0.000  0.000  0.000  0.000  0.000  0.398
   10 -0.000  0.000  0.000  0.000  0.214  0.078  0.000  0.052  0.054  0.000  0.000  0.000  0.000  0.000  0.000  0.000  0.398
tot    0.001  0.059  0.033  0.044  0.217  0.083  0.001  0.178  0.322  0.000  0.000  0.000  0.000  0.000  0.000  0.000  0.939
```

The filled states of r²SCAN+U, per eV and atom, summed from VASP's projections with a Gaussian of standard deviation 0.15 eV, and the two spectra in barns per eV and atom, are below. Rows with next to no filled states are left out.

| Binding energy (eV) | B s | B p | B d | O s | O p | V s | V p | V d | V f | At 1.5 keV | At 6 keV |
| --- | --- | --- | --- | --- | --- | --- | --- | --- | --- | --- | --- |
| -0.4 | 0.000 | 0.000 | 0.000 | 0.000 | 0.000 | 0.000 | 0.000 | 0.001 | 0.000 | 3.59 | 0.0148 |
| -0.2 | 0.000 | 0.000 | 0.000 | 0.000 | 0.008 | 0.000 | 0.000 | 0.035 | 0.000 | 13.1 | 0.0537 |
| 0.0 | 0.000 | 0.003 | 0.001 | 0.000 | 0.041 | 0.000 | 0.001 | 0.185 | 0.001 | 29.6 | 0.122 |
| 0.2 | 0.000 | 0.004 | 0.001 | 0.000 | 0.063 | 0.000 | 0.001 | 0.308 | 0.001 | 45.9 | 0.191 |
| 0.4 | 0.001 | 0.003 | 0.001 | 0.001 | 0.056 | 0.001 | 0.002 | 0.363 | 0.001 | 54.9 | 0.231 |
| 0.6 | 0.002 | 0.003 | 0.001 | 0.001 | 0.045 | 0.001 | 0.002 | 0.400 | 0.001 | 51.9 | 0.221 |
| 0.8 | 0.001 | 0.002 | 0.000 | 0.001 | 0.021 | 0.000 | 0.001 | 0.233 | 0.001 | 35.7 | 0.152 |
| 1.0 | 0.000 | 0.000 | 0.000 | 0.000 | 0.004 | 0.000 | 0.000 | 0.054 | 0.000 | 16.5 | 0.0697 |
| 1.2 | 0.000 | 0.000 | 0.000 | 0.000 | 0.000 | 0.000 | 0.000 | 0.004 | 0.000 | 5.05 | 0.0218 |
| 1.4 | 0.000 | 0.000 | 0.000 | 0.000 | 0.001 | 0.000 | 0.000 | 0.000 | 0.000 | 2.52 | 0.0158 |
| 1.6 | 0.000 | 0.000 | 0.000 | 0.000 | 0.023 | 0.000 | 0.000 | 0.001 | 0.001 | 6.91 | 0.0518 |
| 1.8 | 0.000 | 0.001 | 0.001 | 0.000 | 0.146 | 0.001 | 0.002 | 0.007 | 0.003 | 17.9 | 0.137 |
| 2.0 | 0.000 | 0.004 | 0.002 | 0.000 | 0.321 | 0.002 | 0.006 | 0.024 | 0.008 | 32.3 | 0.247 |
| 2.2 | 0.000 | 0.006 | 0.003 | 0.001 | 0.400 | 0.003 | 0.009 | 0.051 | 0.009 | 44.3 | 0.34 |
| 2.4 | 0.000 | 0.007 | 0.004 | 0.001 | 0.422 | 0.003 | 0.010 | 0.061 | 0.009 | 51.6 | 0.398 |
| 2.6 | 0.001 | 0.007 | 0.005 | 0.003 | 0.467 | 0.002 | 0.011 | 0.054 | 0.011 | 55.6 | 0.438 |
| 2.8 | 0.001 | 0.007 | 0.006 | 0.003 | 0.486 | 0.002 | 0.013 | 0.051 | 0.012 | 56.9 | 0.467 |
| 3.0 | 0.001 | 0.007 | 0.005 | 0.003 | 0.411 | 0.003 | 0.015 | 0.042 | 0.011 | 56.8 | 0.505 |
| 3.2 | 0.001 | 0.008 | 0.006 | 0.002 | 0.417 | 0.005 | 0.022 | 0.038 | 0.011 | 58.8 | 0.571 |
| 3.4 | 0.002 | 0.009 | 0.007 | 0.002 | 0.443 | 0.006 | 0.025 | 0.039 | 0.012 | 63.2 | 0.651 |
| 3.6 | 0.002 | 0.010 | 0.008 | 0.002 | 0.476 | 0.007 | 0.029 | 0.046 | 0.013 | 67.3 | 0.708 |
| 3.8 | 0.002 | 0.010 | 0.008 | 0.002 | 0.451 | 0.007 | 0.031 | 0.058 | 0.012 | 68.7 | 0.721 |
| 4.0 | 0.001 | 0.010 | 0.008 | 0.002 | 0.413 | 0.006 | 0.033 | 0.073 | 0.011 | 66.8 | 0.704 |
| 4.2 | 0.001 | 0.009 | 0.007 | 0.002 | 0.349 | 0.006 | 0.027 | 0.076 | 0.008 | 63.6 | 0.702 |
| 4.4 | 0.001 | 0.010 | 0.006 | 0.002 | 0.334 | 0.010 | 0.022 | 0.082 | 0.006 | 61 | 0.746 |
| 4.6 | 0.001 | 0.011 | 0.006 | 0.003 | 0.324 | 0.015 | 0.018 | 0.082 | 0.006 | 56.5 | 0.77 |
| 4.8 | 0.001 | 0.009 | 0.004 | 0.003 | 0.243 | 0.015 | 0.011 | 0.064 | 0.004 | 46.3 | 0.673 |
| 5.0 | 0.000 | 0.007 | 0.002 | 0.002 | 0.142 | 0.008 | 0.006 | 0.043 | 0.002 | 34 | 0.486 |
| 5.2 | 0.000 | 0.011 | 0.001 | 0.002 | 0.115 | 0.003 | 0.005 | 0.032 | 0.002 | 28.3 | 0.362 |
| 5.4 | 0.001 | 0.024 | 0.001 | 0.004 | 0.182 | 0.003 | 0.010 | 0.036 | 0.004 | 30.4 | 0.372 |
| 5.6 | 0.001 | 0.029 | 0.001 | 0.005 | 0.200 | 0.005 | 0.011 | 0.029 | 0.005 | 33.5 | 0.441 |
| 5.8 | 0.001 | 0.026 | 0.001 | 0.005 | 0.167 | 0.006 | 0.009 | 0.020 | 0.004 | 35.4 | 0.509 |
| 6.0 | 0.002 | 0.033 | 0.001 | 0.006 | 0.186 | 0.008 | 0.008 | 0.020 | 0.004 | 40.9 | 0.624 |
| 6.2 | 0.003 | 0.056 | 0.001 | 0.009 | 0.284 | 0.012 | 0.011 | 0.027 | 0.006 | 51.4 | 0.805 |
| 6.4 | 0.003 | 0.069 | 0.001 | 0.010 | 0.349 | 0.016 | 0.015 | 0.035 | 0.006 | 61 | 0.971 |
| 6.6 | 0.004 | 0.063 | 0.001 | 0.010 | 0.330 | 0.017 | 0.015 | 0.035 | 0.005 | 66.5 | 1.07 |
| 6.8 | 0.005 | 0.063 | 0.001 | 0.012 | 0.340 | 0.016 | 0.018 | 0.037 | 0.005 | 71 | 1.13 |
| 7.0 | 0.008 | 0.071 | 0.001 | 0.015 | 0.385 | 0.017 | 0.021 | 0.047 | 0.005 | 73 | 1.14 |
| 7.2 | 0.009 | 0.059 | 0.001 | 0.013 | 0.327 | 0.014 | 0.017 | 0.046 | 0.003 | 68 | 1.05 |
| 7.4 | 0.015 | 0.033 | 0.001 | 0.011 | 0.218 | 0.009 | 0.012 | 0.031 | 0.002 | 62.3 | 0.98 |
| 7.6 | 0.036 | 0.013 | 0.001 | 0.016 | 0.191 | 0.009 | 0.010 | 0.021 | 0.003 | 65.2 | 1.07 |
| 7.8 | 0.053 | 0.006 | 0.001 | 0.022 | 0.220 | 0.012 | 0.010 | 0.023 | 0.003 | 73.3 | 1.23 |
| 8.0 | 0.059 | 0.005 | 0.001 | 0.024 | 0.230 | 0.013 | 0.010 | 0.027 | 0.003 | 74.9 | 1.26 |
| 8.2 | 0.051 | 0.004 | 0.001 | 0.021 | 0.198 | 0.011 | 0.008 | 0.027 | 0.002 | 62.1 | 1.04 |
| 8.4 | 0.024 | 0.002 | 0.000 | 0.010 | 0.094 | 0.005 | 0.003 | 0.016 | 0.001 | 38.3 | 0.641 |
| 8.6 | 0.005 | 0.001 | 0.000 | 0.002 | 0.021 | 0.001 | 0.000 | 0.004 | 0.000 | 16.3 | 0.274 |
| 8.8 | 0.000 | 0.000 | 0.000 | 0.000 | 0.002 | 0.000 | 0.000 | 0.000 | 0.000 | 4.58 | 0.0779 |
| 19.2 | 0.000 | 0.000 | 0.000 | 0.000 | 0.000 | 0.000 | 0.000 | 0.000 | 0.000 | 22.5 | 0.438 |
| 19.4 | 0.000 | 0.001 | 0.000 | 0.017 | 0.000 | 0.000 | 0.001 | 0.000 | 0.000 | 116 | 2.27 |
| 19.6 | 0.000 | 0.016 | 0.002 | 0.193 | 0.003 | 0.001 | 0.006 | 0.004 | 0.003 | 366 | 7.14 |
| 19.8 | 0.001 | 0.062 | 0.008 | 0.752 | 0.012 | 0.004 | 0.022 | 0.019 | 0.009 | 708 | 13.8 |
| 20.0 | 0.002 | 0.085 | 0.010 | 1.040 | 0.016 | 0.008 | 0.027 | 0.029 | 0.010 | 859 | 16.8 |
| 20.2 | 0.002 | 0.052 | 0.006 | 0.635 | 0.010 | 0.011 | 0.014 | 0.017 | 0.005 | 672 | 13.2 |
| 20.4 | 0.001 | 0.017 | 0.002 | 0.209 | 0.003 | 0.007 | 0.003 | 0.005 | 0.001 | 350 | 6.91 |
| 20.6 | 0.000 | 0.002 | 0.000 | 0.031 | 0.000 | 0.001 | 0.000 | 0.001 | 0.000 | 134 | 2.65 |
| 20.8 | 0.002 | 0.000 | 0.000 | 0.012 | 0.000 | 0.000 | 0.000 | 0.000 | 0.000 | 92.1 | 1.79 |
| 21.0 | 0.016 | 0.000 | 0.001 | 0.114 | 0.004 | 0.000 | 0.003 | 0.003 | 0.001 | 189 | 3.66 |
| 21.2 | 0.052 | 0.000 | 0.003 | 0.360 | 0.013 | 0.002 | 0.009 | 0.011 | 0.003 | 324 | 6.25 |
| 21.4 | 0.055 | 0.001 | 0.003 | 0.388 | 0.014 | 0.004 | 0.010 | 0.009 | 0.003 | 358 | 6.94 |
| 21.6 | 0.030 | 0.001 | 0.002 | 0.216 | 0.007 | 0.005 | 0.005 | 0.002 | 0.002 | 273 | 5.34 |
| 21.8 | 0.016 | 0.000 | 0.001 | 0.116 | 0.004 | 0.005 | 0.002 | 0.000 | 0.001 | 164 | 3.23 |
| 22.0 | 0.008 | 0.000 | 0.000 | 0.060 | 0.002 | 0.003 | 0.001 | 0.000 | 0.000 | 84.8 | 1.69 |
| 22.2 | 0.003 | 0.000 | 0.000 | 0.019 | 0.001 | 0.001 | 0.000 | 0.000 | 0.000 | 36.4 | 0.734 |
| 22.4 | 0.000 | 0.000 | 0.000 | 0.002 | 0.000 | 0.000 | 0.000 | 0.000 | 0.000 | 11.4 | 0.232 |

The peaks at 1.5 keV are below. A peak's place in LAK is the energy that has the same share of the electrons above it.

| Phase | Binding energy (eV) | In LAK (eV) | Height (b/eV per atom) | Made of |
| --- | --- | --- | --- | --- |
| VBO3 | 0.5 ± <0.1 | 0.5 | 55.2 | V d 88% |
| VBO3 | 3.8 ± 0.1 | 3.7 | 68.7 | O p 52%, V p 24%, V d 12% |
| VBO3 | 7.0 ± 0.1 | 6.9 | 73 | O p 39%, O s 20%, V s 15%, V p 13% |
| VBO3 | 7.9 ± <0.1 | 7.9 | 75.6 | O s 31%, B s 23%, O p 23%, V s 11% |
| VBO3 | 20.0 ± 0.4 | 20.4 | 859 | O s 98% |
| VBO3 | 21.3 ± 0.4 | 21.7 | 359 | O s 93% |

### S, a competing phase

In r²SCAN, on a 4×4×3 mesh, the highest filled level is at 2.4827 eV. The settings and the last cycles are below, and then, as a sample of VASP's projections, those of the highest filled band at the first k-point. The atoms are 32 S, in that order.

```
ENCUT = 500
ISMEAR = 0
SIGMA = 0.03
METAGGA = R2SCAN
LORBIT = 1
RWIGS = 1.1

       N       E                     dE             d eps       ncg     rms          rms(c)
DAV:   5    -0.255742663935E+03   -0.43845E-04   -0.11967E-03  5775   0.854E-02    0.113E-01
DAV:   6    -0.255742666498E+03   -0.25634E-05   -0.11686E-04  4244   0.305E-02
   1 F= -.25574267E+03 E0= -.25574267E+03  d E =-.618426E-17

band    96 # energy    2.48270491 # occ.  2.00000000
ion      s     py     pz     px    dxy    dyz    dz2    dxz  x2-y2    tot
    1  0.001  0.005  0.001  0.013  0.000  0.000  0.000  0.000  0.000  0.020
    2  0.001  0.005  0.001  0.013  0.000  0.000  0.000  0.000  0.000  0.020
    3  0.001  0.005  0.001  0.013  0.000  0.000  0.000  0.000  0.000  0.020
    4  0.001  0.005  0.001  0.013  0.000  0.000  0.000  0.000  0.000  0.020
    5  0.001  0.005  0.001  0.013  0.000  0.000  0.000  0.000  0.000  0.020
    6  0.001  0.005  0.001  0.013  0.000  0.000  0.000  0.000  0.000  0.020
    7  0.001  0.005  0.001  0.013  0.000  0.000  0.000  0.000  0.000  0.020
    8  0.001  0.005  0.001  0.013  0.000  0.000  0.000  0.000  0.000  0.020
    9  0.001  0.004  0.000  0.012  0.000  0.000  0.001  0.000  0.000  0.017
   10  0.001  0.004  0.000  0.012  0.000  0.000  0.001  0.000  0.000  0.017
   11  0.001  0.004  0.000  0.012  0.000  0.000  0.001  0.000  0.000  0.017
   12  0.001  0.004  0.000  0.012  0.000  0.000  0.001  0.000  0.000  0.017
   13  0.001  0.004  0.000  0.012  0.000  0.000  0.001  0.000  0.000  0.017
   14  0.001  0.004  0.000  0.012  0.000  0.000  0.001  0.000  0.000  0.017
   15  0.001  0.004  0.000  0.012  0.000  0.000  0.001  0.000  0.000  0.017
   16  0.001  0.004  0.000  0.012  0.000  0.000  0.001  0.000  0.000  0.017
   17  0.000  0.006  0.000  0.013  0.000  0.000  0.001  0.000  0.000  0.020
   18  0.000  0.006  0.000  0.013  0.000  0.000  0.001  0.000  0.000  0.020
   19  0.000  0.006  0.000  0.013  0.000  0.000  0.001  0.000  0.000  0.020
   20  0.000  0.006  0.000  0.013  0.000  0.000  0.001  0.000  0.000  0.020
   21  0.000  0.006  0.000  0.013  0.000  0.000  0.001  0.000  0.000  0.020
   22  0.000  0.006  0.000  0.013  0.000  0.000  0.001  0.000  0.000  0.020
   23  0.000  0.006  0.000  0.013  0.000  0.000  0.001  0.000  0.000  0.020
   24  0.000  0.006  0.000  0.013  0.000  0.000  0.001  0.000  0.000  0.020
   25  0.001  0.006  0.000  0.014  0.000  0.000  0.000  0.000  0.000  0.022
   26  0.001  0.006  0.000  0.014  0.000  0.000  0.000  0.000  0.000  0.022
   27  0.001  0.006  0.000  0.014  0.000  0.000  0.000  0.000  0.000  0.022
   28  0.001  0.006  0.000  0.014  0.000  0.000  0.000  0.000  0.000  0.022
   29  0.001  0.006  0.000  0.014  0.000  0.000  0.000  0.000  0.000  0.022
   30  0.001  0.006  0.000  0.014  0.000  0.000  0.000  0.000  0.000  0.022
   31  0.001  0.006  0.000  0.014  0.000  0.000  0.000  0.000  0.000  0.022
   32  0.001  0.006  0.000  0.014  0.000  0.000  0.000  0.000  0.000  0.022
tot    0.023  0.171  0.011  0.410  0.005  0.005  0.011  0.004  0.001  0.641
```

In LAK, on a 4×4×3 mesh, the highest filled level is at 2.4244 eV. The settings and the last cycles are below, and then, as a sample of VASP's projections, those of the highest filled band at the first k-point. The atoms are 32 S, in that order.

```
ENCUT = 500
ISMEAR = 0
SIGMA = 0.03
METAGGA = LAK
LORBIT = 1
RWIGS = 1.1

       N       E                     dE             d eps       ncg     rms          rms(c)
DAV:   7    -0.670879452447E+02   -0.61514E-04   -0.16055E-04  4596   0.361E-02    0.196E-02
DAV:   8    -0.670879383284E+02    0.69163E-05   -0.13982E-05  2852   0.123E-02
   1 F= -.67087938E+02 E0= -.67087938E+02  d E =-.267169E-12

band    96 # energy    2.42438502 # occ.  2.00000000
ion      s     py     pz     px    dxy    dyz    dz2    dxz  x2-y2    tot
    1  0.001  0.005  0.001  0.013  0.000  0.000  0.000  0.000  0.000  0.020
    2  0.001  0.005  0.001  0.013  0.000  0.000  0.000  0.000  0.000  0.020
    3  0.001  0.005  0.001  0.013  0.000  0.000  0.000  0.000  0.000  0.020
    4  0.001  0.005  0.001  0.013  0.000  0.000  0.000  0.000  0.000  0.020
    5  0.001  0.005  0.001  0.013  0.000  0.000  0.000  0.000  0.000  0.020
    6  0.001  0.005  0.001  0.013  0.000  0.000  0.000  0.000  0.000  0.020
    7  0.001  0.005  0.001  0.013  0.000  0.000  0.000  0.000  0.000  0.020
    8  0.001  0.005  0.001  0.013  0.000  0.000  0.000  0.000  0.000  0.020
    9  0.001  0.004  0.000  0.011  0.000  0.000  0.001  0.000  0.000  0.017
   10  0.001  0.004  0.000  0.011  0.000  0.000  0.001  0.000  0.000  0.017
   11  0.001  0.004  0.000  0.011  0.000  0.000  0.001  0.000  0.000  0.017
   12  0.001  0.004  0.000  0.011  0.000  0.000  0.001  0.000  0.000  0.017
   13  0.001  0.004  0.000  0.011  0.000  0.000  0.001  0.000  0.000  0.017
   14  0.001  0.004  0.000  0.011  0.000  0.000  0.001  0.000  0.000  0.017
   15  0.001  0.004  0.000  0.011  0.000  0.000  0.001  0.000  0.000  0.017
   16  0.001  0.004  0.000  0.011  0.000  0.000  0.001  0.000  0.000  0.017
   17  0.000  0.006  0.000  0.013  0.000  0.000  0.001  0.000  0.000  0.020
   18  0.000  0.006  0.000  0.013  0.000  0.000  0.001  0.000  0.000  0.020
   19  0.000  0.006  0.000  0.013  0.000  0.000  0.001  0.000  0.000  0.020
   20  0.000  0.006  0.000  0.013  0.000  0.000  0.001  0.000  0.000  0.020
   21  0.000  0.006  0.000  0.013  0.000  0.000  0.001  0.000  0.000  0.020
   22  0.000  0.006  0.000  0.013  0.000  0.000  0.001  0.000  0.000  0.020
   23  0.000  0.006  0.000  0.013  0.000  0.000  0.001  0.000  0.000  0.020
   24  0.000  0.006  0.000  0.013  0.000  0.000  0.001  0.000  0.000  0.020
   25  0.001  0.006  0.000  0.014  0.000  0.000  0.000  0.000  0.000  0.022
   26  0.001  0.006  0.000  0.014  0.000  0.000  0.000  0.000  0.000  0.022
   27  0.001  0.006  0.000  0.014  0.000  0.000  0.000  0.000  0.000  0.022
   28  0.001  0.006  0.000  0.014  0.000  0.000  0.000  0.000  0.000  0.022
   29  0.001  0.006  0.000  0.014  0.000  0.000  0.000  0.000  0.000  0.022
   30  0.001  0.006  0.000  0.014  0.000  0.000  0.000  0.000  0.000  0.022
   31  0.001  0.006  0.000  0.014  0.000  0.000  0.000  0.000  0.000  0.022
   32  0.001  0.006  0.000  0.014  0.000  0.000  0.000  0.000  0.000  0.022
tot    0.023  0.170  0.011  0.409  0.005  0.005  0.011  0.004  0.001  0.639
```

The filled states of r²SCAN, per eV and atom, summed from VASP's projections with a Gaussian of standard deviation 0.15 eV, and the two spectra in barns per eV and atom, are below. Rows with next to no filled states are left out.

| Binding energy (eV) | S s | S p | S d | At 1.5 keV | At 6 keV |
| --- | --- | --- | --- | --- | --- |
| -0.2 | 0.000 | 0.006 | 0.000 | 10.6 | 0.127 |
| 0.0 | 0.002 | 0.050 | 0.002 | 29.6 | 0.355 |
| 0.2 | 0.005 | 0.134 | 0.006 | 58.8 | 0.703 |
| 0.4 | 0.006 | 0.165 | 0.008 | 105 | 1.26 |
| 0.6 | 0.012 | 0.350 | 0.017 | 187 | 2.23 |
| 0.8 | 0.024 | 0.723 | 0.035 | 285 | 3.39 |
| 1.0 | 0.028 | 0.852 | 0.040 | 341 | 4.04 |
| 1.2 | 0.025 | 0.764 | 0.034 | 335 | 3.97 |
| 1.4 | 0.022 | 0.659 | 0.026 | 293 | 3.5 |
| 1.6 | 0.020 | 0.544 | 0.021 | 233 | 2.8 |
| 1.8 | 0.013 | 0.351 | 0.013 | 155 | 1.87 |
| 2.0 | 0.004 | 0.109 | 0.004 | 77 | 0.935 |
| 2.2 | 0.000 | 0.014 | 0.001 | 30.8 | 0.384 |
| 2.4 | 0.002 | 0.021 | 0.002 | 24.1 | 0.34 |
| 2.6 | 0.007 | 0.079 | 0.006 | 42.4 | 0.645 |
| 2.8 | 0.013 | 0.131 | 0.009 | 67.5 | 1.08 |
| 3.0 | 0.023 | 0.170 | 0.012 | 85.8 | 1.41 |
| 3.2 | 0.021 | 0.146 | 0.009 | 99 | 1.61 |
| 3.4 | 0.018 | 0.185 | 0.006 | 131 | 2.06 |
| 3.6 | 0.037 | 0.374 | 0.009 | 187 | 2.92 |
| 3.8 | 0.053 | 0.469 | 0.011 | 237 | 3.75 |
| 4.0 | 0.057 | 0.482 | 0.011 | 257 | 4.11 |
| 4.2 | 0.056 | 0.487 | 0.011 | 242 | 3.85 |
| 4.4 | 0.039 | 0.368 | 0.008 | 193 | 3.04 |
| 4.6 | 0.020 | 0.210 | 0.005 | 139 | 2.11 |
| 4.8 | 0.015 | 0.191 | 0.005 | 106 | 1.56 |
| 5.0 | 0.014 | 0.192 | 0.005 | 91.7 | 1.34 |
| 5.2 | 0.011 | 0.130 | 0.003 | 90.8 | 1.42 |
| 5.4 | 0.025 | 0.167 | 0.004 | 113 | 1.93 |
| 5.6 | 0.045 | 0.263 | 0.006 | 150 | 2.64 |
| 5.8 | 0.049 | 0.314 | 0.007 | 172 | 3 |
| 6.0 | 0.045 | 0.313 | 0.007 | 164 | 2.77 |
| 6.2 | 0.026 | 0.211 | 0.005 | 142 | 2.15 |
| 6.4 | 0.006 | 0.272 | 0.013 | 131 | 1.63 |
| 6.6 | 0.002 | 0.399 | 0.022 | 115 | 1.24 |
| 6.8 | 0.001 | 0.135 | 0.007 | 70.8 | 0.718 |
| 7.0 | 0.000 | 0.009 | 0.001 | 25.6 | 0.256 |
| 8.2 | 0.002 | 0.000 | 0.000 | 27 | 0.904 |
| 8.4 | 0.038 | 0.004 | 0.000 | 89.1 | 2.98 |
| 8.6 | 0.166 | 0.018 | 0.001 | 177 | 5.92 |
| 8.8 | 0.215 | 0.024 | 0.001 | 231 | 7.71 |
| 9.0 | 0.189 | 0.024 | 0.001 | 217 | 7.22 |
| 9.2 | 0.126 | 0.016 | 0.000 | 151 | 5.03 |
| 9.4 | 0.035 | 0.005 | 0.000 | 73.9 | 2.45 |
| 9.6 | 0.003 | 0.000 | 0.000 | 23.3 | 0.775 |
| 10.4 | 0.001 | 0.000 | 0.000 | 47.1 | 1.51 |
| 10.6 | 0.041 | 0.012 | 0.001 | 192 | 6.18 |
| 10.8 | 0.349 | 0.098 | 0.011 | 440 | 14.1 |
| 11.0 | 0.663 | 0.185 | 0.020 | 567 | 18.3 |
| 11.2 | 0.297 | 0.082 | 0.009 | 413 | 13.3 |
| 11.4 | 0.031 | 0.009 | 0.001 | 170 | 5.47 |
| 11.6 | 0.001 | 0.000 | 0.000 | 39.6 | 1.27 |
| 13.6 | 0.016 | 0.003 | 0.000 | 143 | 4.68 |
| 13.8 | 0.236 | 0.044 | 0.006 | 389 | 12.8 |
| 14.0 | 0.711 | 0.132 | 0.018 | 590 | 19.4 |
| 14.2 | 0.454 | 0.084 | 0.012 | 498 | 16.3 |
| 14.4 | 0.061 | 0.011 | 0.002 | 234 | 7.67 |
| 14.6 | 0.002 | 0.000 | 0.000 | 60.9 | 2 |
| 15.8 | 0.007 | 0.001 | 0.000 | 109 | 3.64 |
| 16.0 | 0.159 | 0.016 | 0.003 | 339 | 11.3 |
| 16.2 | 0.677 | 0.067 | 0.011 | 585 | 19.6 |
| 16.4 | 0.605 | 0.060 | 0.009 | 567 | 19 |
| 16.6 | 0.121 | 0.012 | 0.002 | 337 | 11.3 |
| 16.8 | 0.044 | 0.003 | 0.000 | 221 | 7.41 |
| 17.0 | 0.267 | 0.020 | 0.003 | 282 | 9.5 |
| 17.2 | 0.371 | 0.027 | 0.004 | 305 | 10.3 |
| 17.4 | 0.111 | 0.008 | 0.001 | 192 | 6.47 |
| 17.6 | 0.008 | 0.001 | 0.000 | 67.8 | 2.28 |

The peaks at 1.5 keV are below. A peak's place in LAK is the energy that has the same share of the electrons above it.

| Phase | Binding energy (eV) | In LAK (eV) | Height (b/eV per atom) | Made of |
| --- | --- | --- | --- | --- |
| S | 1.1 ± <0.1 | 1.1 | 344 | S p 91% |
| S | 4.0 ± <0.1 | 4.0 | 257 | S p 74%, S s 26% |
| S | 5.8 ± <0.1 | 5.8 | 172 | S p 68%, S s 32% |
| S | 8.9 ± <0.1 | 8.9 | 232 | S s 96% |
| S | 11.0 ± 0.1 | 11.1 | 567 | S s 92% |
| S | 14.0 ± 0.1 | 14.1 | 590 | S s 94% |
| S | 16.3 ± 0.1 | 16.4 | 618 | S s 97% |
| S | 17.1 ± 0.1 | 17.2 | 311 | S s 98% |

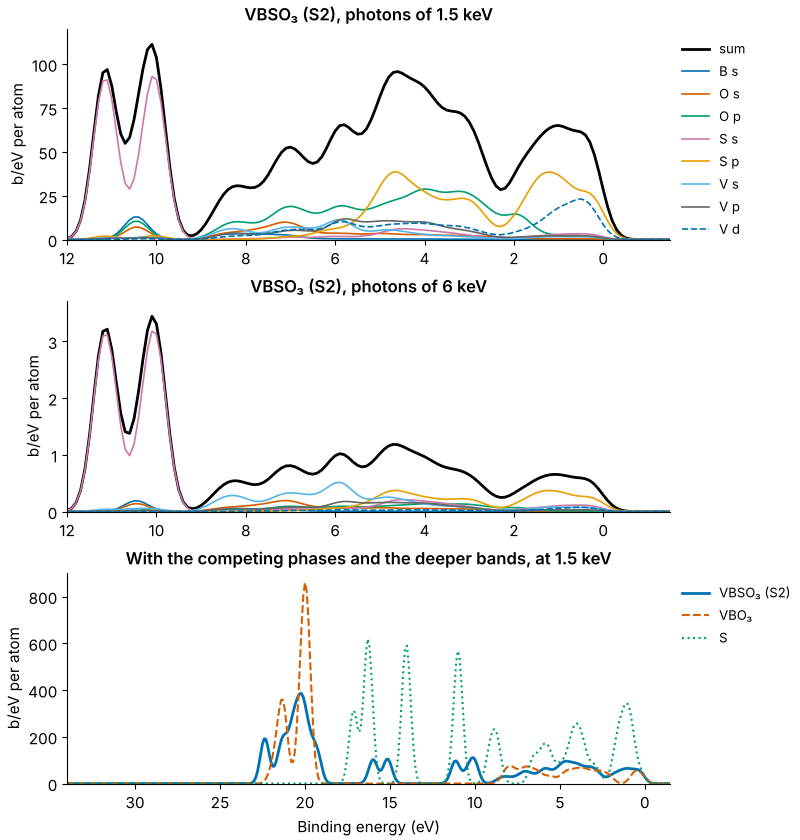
The valence photoemission of VBSO3 (S2) in r²SCAN+U without spin–orbit coupling, by orbital at two photon energies, and beside its competing phases. Each crystal's energies are counted from its own valence top, or Fermi level if it has no gap, and lines are drawn 0.6 eV wide. The first two panels are scaled to the upper band, so a deeper peak may run off them.

### Wall times

Each is the whole time from the start to the converged result. Like runs can differ several times over from one machine to another.

```
VASP, r²SCAN+U, valence states, VBSO3 (S2), 24 atoms, 500 eV, 5×5×4 k-points: 15.1 min on 16 virtual CPU cores (AMD EPYC)
VASP, LAK+U, valence states, VBSO3 (S2), 24 atoms, 500 eV, 5×5×4 k-points: 32.7 min on 16 virtual CPU cores (AMD EPYC)
VASP, r²SCAN+U, valence states, VBO3, 10 atoms, 500 eV, 7×8×6 k-points: 5.0 min on 16 virtual CPU cores (AMD EPYC)
VASP, LAK+U, valence states, VBO3, 10 atoms, 500 eV, 7×8×6 k-points: 3.0 min on 16 virtual CPU cores (AMD EPYC)
VASP, r²SCAN, valence states, S, 32 atoms, 500 eV, 4×4×3 k-points: 4.1 min on 16 virtual CPU cores (Intel(R) Xeon(R) Processor)
VASP, LAK, valence states, S, 32 atoms, 500 eV, 4×4×3 k-points: 5.0 min on 16 virtual CPU cores (AMD EPYC)
```

